# Simulated properties of Li5H2NO2, polymorph S26 (part 3 of 3)

The nominal charges in Li5H2NO2 are Li +1, H +1, N -3 and O -2. A structure search gave the polymorphs and their orderings their names. “The learned potential” is the interatomic potential of that search. PET-MAD and PET-OMat are open learned potentials, and are named wherever they're used. Our DFT code, like VASP, is a plane-wave DFT code. These logs supplement a report on the compound, whose other calculations supply the inputs that aren't derived here.

S26, an ordered state, as relaxed in r²SCAN+rVV10 with no U, in fractional coordinates:
P1; a 4.627, b 7.331, c 14.805, α 78.6, β 81.1, γ 71.9
Li 0.835 0.601 0.689
Li 0.128 0.397 0.315
Li 0.033 0.781 0.156
Li 0.790 0.550 0.845
Li 0.970 0.752 0.312
Li 0.177 0.448 0.158
Li 0.956 0.216 0.848
Li 0.018 0.268 0.688
Li 0.239 0.498 0.002
Li 0.740 0.497 0.001
Li 0.515 0.273 0.689
Li 0.242 0.001 0.494
Li 0.676 0.447 0.157
Li 0.456 0.217 0.846
Li 0.636 0.374 0.312
Li 0.849 0.107 0.181
Li 0.624 0.884 0.844
Li 0.676 0.938 0.687
Li 0.904 0.162 0.010
Li 0.406 0.164 0.003
Li 0.179 0.940 0.679
Li 0.476 0.726 0.315
Li 0.356 0.113 0.158
Li 0.125 0.886 0.841
Li 0.302 0.061 0.318
Li 0.532 0.779 0.158
Li 0.290 0.551 0.844
Li 0.332 0.607 0.686
Li 0.573 0.831 0.002
Li 0.073 0.832 0.999
H 0.910 0.296 0.454
H 0.853 0.842 0.558
H 0.080 0.563 0.440
H 0.813 0.552 0.563
H 0.779 0.898 0.420
H 0.626 0.405 0.562
H 0.756 0.155 0.420
H 0.583 0.120 0.558
H 0.438 0.476 0.441
H 0.240 0.251 0.560
H 0.602 0.734 0.453
H 0.194 0.710 0.559
N 0.703 0.464 0.607
N 0.275 0.535 0.396
N 0.380 0.135 0.599
N 0.945 0.203 0.408
N 0.030 0.799 0.599
N 0.597 0.859 0.408
O 0.381 0.640 0.076
O 0.598 0.359 0.920
O 0.150 0.412 0.763
O 0.828 0.587 0.237
O 0.045 0.309 0.079
O 0.268 0.025 0.920
O 0.821 0.077 0.761
O 0.470 0.265 0.234
O 0.717 0.970 0.078
O 0.932 0.693 0.919
O 0.481 0.748 0.760
O 0.189 0.912 0.234
Li has 4 N/O at 1.89–2.25 Å; H has 1 N at 1.02 Å.
By those neighbours, the Li polyhedra share corners and edges with one another and form a three-dimensional network; the H polyhedra share corners with one another and form isolated groups. All the bonds between cations and anions together form a three-dimensional network.

A calculation below may use another cell or other axes, or relax the structure again.

## Molecular dynamics of Li5H2NO2, polymorph S26

Classical molecular dynamics in a learned interatomic potential, by velocity Verlet with stochastic rescaling of the velocities and of the cell, which sample the constant-temperature, constant-pressure ensemble. It asks whether the structure survives heat, where it melts, and how its atoms move. The nuclei are classical, which overstates the heat capacity and the expansion of light or stiffly bound atoms near room temperature, and understates their motion. The potential has no explicit electrons. The runs last tens of picoseconds in small boxes, so surviving them shows that nothing happens quickly, and says nothing of slow decomposition.

### The box

Relaxed again in the learned potential, the cell has 60 atoms, with a = 4.619, b = 7.320 and c = 14.823 Å, α = 78.7°, β = 81.1° and γ = 71.9°. Its volume is 7.743 Å³ per atom, 0.2% less than in r²SCAN+rVV10. This is the smallest cell with its shortest edges, and all directions below refer to it.

| Atom | Element | x | y | z |
| --- | --- | --- | --- | --- |
| 1 | H | 0.9091 | 0.2984 | 0.4516 |
| 2 | H | 0.8547 | 0.8415 | 0.5591 |
| 3 | H | 0.0812 | 0.5650 | 0.4386 |
| 4 | H | 0.8101 | 0.5516 | 0.5641 |
| 5 | H | 0.7769 | 0.8979 | 0.4195 |
| 6 | H | 0.6277 | 0.4016 | 0.5644 |
| 7 | H | 0.7566 | 0.1548 | 0.4197 |
| 8 | H | 0.5824 | 0.1189 | 0.5591 |
| 9 | H | 0.4385 | 0.4755 | 0.4389 |
| 10 | H | 0.2390 | 0.2492 | 0.5622 |
| 11 | H | 0.6035 | 0.7329 | 0.4515 |
| 12 | H | 0.1959 | 0.7091 | 0.5610 |
| 13 | Li | 0.8364 | 0.5997 | 0.6903 |
| 14 | Li | 0.1282 | 0.3975 | 0.3135 |
| 15 | Li | 0.0336 | 0.7814 | 0.1553 |
| 16 | Li | 0.7912 | 0.5504 | 0.8456 |
| 17 | Li | 0.9692 | 0.7522 | 0.3104 |
| 18 | Li | 0.1761 | 0.4483 | 0.1578 |
| 19 | Li | 0.9568 | 0.2162 | 0.8486 |
| 20 | Li | 0.0175 | 0.2676 | 0.6897 |
| 21 | Li | 0.2391 | 0.4991 | 0.0017 |
| 22 | Li | 0.7397 | 0.4987 | 0.0011 |
| 23 | Li | 0.5150 | 0.2717 | 0.6909 |
| 24 | Li | 0.2420 | 0.0019 | 0.4929 |
| 25 | Li | 0.6754 | 0.4477 | 0.1561 |
| 26 | Li | 0.4564 | 0.2177 | 0.8464 |
| 27 | Li | 0.6363 | 0.3731 | 0.3108 |
| 28 | Li | 0.8461 | 0.1061 | 0.1808 |
| 29 | Li | 0.6248 | 0.8844 | 0.8453 |
| 30 | Li | 0.6760 | 0.9364 | 0.6890 |
| 31 | Li | 0.9032 | 0.1626 | 0.0103 |
| 32 | Li | 0.4056 | 0.1653 | 0.0026 |
| 33 | Li | 0.1793 | 0.9396 | 0.6792 |
| 34 | Li | 0.4755 | 0.7261 | 0.3135 |
| 35 | Li | 0.3537 | 0.1137 | 0.1580 |
| 36 | Li | 0.1261 | 0.8858 | 0.8413 |
| 37 | Li | 0.3008 | 0.0606 | 0.3168 |
| 38 | Li | 0.5316 | 0.7793 | 0.1577 |
| 39 | Li | 0.2903 | 0.5515 | 0.8451 |
| 40 | Li | 0.3347 | 0.6051 | 0.6879 |
| 41 | Li | 0.5720 | 0.8322 | 0.0018 |
| 42 | Li | 0.0725 | 0.8335 | 0.9994 |
| 43 | N | 0.7036 | 0.4625 | 0.6085 |
| 44 | N | 0.2749 | 0.5349 | 0.3944 |
| 45 | N | 0.3808 | 0.1339 | 0.6003 |
| 46 | N | 0.9460 | 0.2025 | 0.4068 |
| 47 | N | 0.0303 | 0.7981 | 0.5999 |
| 48 | N | 0.5958 | 0.8589 | 0.4068 |
| 49 | O | 0.3812 | 0.6411 | 0.0753 |
| 50 | O | 0.5980 | 0.3598 | 0.9203 |
| 51 | O | 0.1512 | 0.4115 | 0.7641 |
| 52 | O | 0.8275 | 0.5874 | 0.2366 |
| 53 | O | 0.0443 | 0.3100 | 0.0780 |
| 54 | O | 0.2681 | 0.0256 | 0.9199 |
| 55 | O | 0.8220 | 0.0771 | 0.7615 |
| 56 | O | 0.4694 | 0.2646 | 0.2332 |
| 57 | O | 0.7164 | 0.9706 | 0.0778 |
| 58 | O | 0.9328 | 0.6934 | 0.9187 |
| 59 | O | 0.4823 | 0.7472 | 0.7609 |
| 60 | O | 0.1880 | 0.9125 | 0.2331 |

It was repeated 3×2×1 times, which gives 360 atoms and a box 13.1 Å wide at its narrowest. The time step was 0.8 fs, set by the lightest atom.

### Heating until it flows

Three independent runs began at 100 K and were heated at 20 K/ps at zero pressure, with the cell free to change size and shape. The first run's table has every element. Each row is a mean over 2 ps. An element's order is the projection of its 20 strongest Bragg amplitudes on those of the crystal at rest, Re Σ F(hkl) F₀(hkl)* / Σ |F₀(hkl)|². Vibration lowers it gently, and melting takes it to 0. Its move is the mean squared shift, in Å², of its atoms' mean positions since two rows before. The order counts as lost from where its mean over the atoms stays under 0.25, which sliding layers or turning groups can bring about too. The box flows from where every element's move stays over 1.5 Å².

| T (K) | Enthalpy (meV/atom) | V (Å³/atom) | H order | Li order | N order | O order | Mean order | H move | Li move | N move | O move |
| --- | --- | --- | --- | --- | --- | --- | --- | --- | --- | --- | --- |
| 120 | 0.0 | 7.837 | 0.88 | 0.97 | 0.99 | 0.99 | 0.96 | 0.00 | 0.00 | 0.00 | 0.00 |
| 159 | 11.0 | 7.864 | 0.86 | 0.97 | 0.98 | 0.99 | 0.95 | 0.06 | 0.00 | 0.00 | 0.00 |
| 199 | 20.5 | 7.854 | 0.84 | 0.96 | 0.98 | 0.99 | 0.94 | 0.18 | 0.00 | 0.00 | 0.00 |
| 239 | 31.3 | 7.883 | 0.84 | 0.95 | 0.98 | 0.98 | 0.94 | 0.09 | 0.00 | 0.00 | 0.00 |
| 278 | 42.3 | 7.951 | 0.83 | 0.94 | 0.97 | 0.98 | 0.93 | 0.05 | 0.00 | 0.00 | 0.00 |
| 318 | 52.2 | 8.012 | 0.83 | 0.94 | 0.97 | 0.98 | 0.93 | 0.06 | 0.00 | 0.00 | 0.00 |
| 358 | 61.7 | 8.024 | 0.79 | 0.92 | 0.97 | 0.97 | 0.91 | 0.05 | 0.00 | 0.00 | 0.00 |
| 397 | 74.2 | 8.053 | 0.79 | 0.91 | 0.96 | 0.97 | 0.90 | 0.04 | 0.00 | 0.00 | 0.00 |
| 437 | 84.7 | 8.041 | 0.78 | 0.90 | 0.96 | 0.97 | 0.89 | 0.03 | 0.00 | 0.00 | 0.00 |
| 477 | 96.2 | 8.129 | 0.75 | 0.89 | 0.95 | 0.96 | 0.88 | 0.21 | 0.06 | 0.01 | 0.00 |
| 516 | 103.5 | 8.121 | 0.73 | 0.87 | 0.95 | 0.96 | 0.87 | 0.32 | 0.09 | 0.01 | 0.00 |
| 556 | 114.3 | 8.188 | 0.72 | 0.87 | 0.94 | 0.96 | 0.86 | 0.38 | 0.06 | 0.01 | 0.00 |
| 596 | 131.4 | 8.219 | 0.70 | 0.84 | 0.93 | 0.95 | 0.85 | 0.49 | 0.09 | 0.01 | 0.00 |
| 636 | 140.5 | 8.327 | 0.69 | 0.83 | 0.93 | 0.94 | 0.83 | 0.13 | 0.16 | 0.01 | 0.00 |
| 675 | 153.0 | 8.368 | 0.67 | 0.81 | 0.93 | 0.94 | 0.82 | 0.37 | 0.15 | 0.02 | 0.01 |
| 715 | 167.9 | 8.419 | 0.64 | 0.79 | 0.91 | 0.94 | 0.80 | 0.45 | 0.24 | 0.01 | 0.01 |
| 755 | 173.9 | 8.453 | 0.62 | 0.78 | 0.90 | 0.94 | 0.79 | 0.57 | 0.73 | 0.02 | 0.01 |
| 794 | 184.5 | 8.384 | 0.58 | 0.78 | 0.91 | 0.93 | 0.79 | 0.72 | 0.64 | 0.02 | 0.01 |
| 834 | 198.3 | 8.453 | 0.59 | 0.74 | 0.90 | 0.92 | 0.76 | 0.37 | 0.32 | 0.01 | 0.01 |
| 874 | 217.5 | 8.511 | 0.55 | 0.72 | 0.88 | 0.92 | 0.74 | 0.47 | 0.63 | 0.01 | 0.01 |
| 913 | 212.0 | 8.509 | 0.55 | 0.73 | 0.89 | 0.92 | 0.75 | 0.38 | 0.77 | 0.02 | 0.01 |
| 953 | 229.7 | 8.613 | 0.56 | 0.72 | 0.89 | 0.92 | 0.74 | 0.27 | 0.37 | 0.01 | 0.01 |
| 993 | 245.2 | 8.709 | 0.57 | 0.68 | 0.85 | 0.90 | 0.72 | 0.57 | 0.71 | 0.02 | 0.01 |
| 1032 | 256.4 | 8.805 | 0.48 | 0.66 | 0.84 | 0.89 | 0.69 | 0.54 | 1.70 | 0.02 | 0.01 |
| 1072 | 276.2 | 8.774 | 0.50 | 0.64 | 0.84 | 0.89 | 0.68 | 0.43 | 1.76 | 0.02 | 0.01 |
| 1112 | 300.8 | 8.874 | 0.48 | 0.58 | 0.81 | 0.88 | 0.65 | 0.38 | 2.41 | 0.02 | 0.01 |
| 1151 | 299.3 | 8.883 | 0.46 | 0.59 | 0.81 | 0.87 | 0.64 | 0.44 | 3.87 | 0.03 | 0.01 |
| 1191 | 310.1 | 8.925 | 0.46 | 0.59 | 0.80 | 0.87 | 0.64 | 0.32 | 3.31 | 0.04 | 0.01 |
| 1231 | 337.0 | 8.941 | 0.50 | 0.55 | 0.81 | 0.86 | 0.63 | 0.26 | 3.05 | 0.02 | 0.01 |
| 1270 | 345.4 | 8.952 | 0.47 | 0.55 | 0.80 | 0.85 | 0.62 | 0.24 | 4.83 | 0.04 | 0.01 |
| 1310 | 361.1 | 9.040 | 0.42 | 0.50 | 0.72 | 0.84 | 0.57 | 0.37 | 6.88 | 0.03 | 0.01 |
| 1350 | 390.8 | 9.340 | 0.41 | 0.44 | 0.75 | 0.83 | 0.54 | 0.27 | 7.43 | 0.03 | 0.01 |
| 1389 | 403.0 | 9.446 | 0.37 | 0.43 | 0.69 | 0.80 | 0.52 | 0.27 | 7.57 | 0.05 | 0.01 |
| 1429 | 417.0 | 9.424 | 0.40 | 0.41 | 0.67 | 0.80 | 0.51 | 0.22 | 11.18 | 0.05 | 0.02 |
| 1469 | 430.1 | 9.367 | 0.38 | 0.39 | 0.68 | 0.79 | 0.49 | 0.27 | 14.22 | 0.06 | 0.02 |
| 1508 | 441.5 | 9.475 | 0.38 | 0.36 | 0.66 | 0.77 | 0.48 | 0.33 | 13.48 | 0.11 | 0.02 |
| 1548 | 466.6 | 9.824 | 0.32 | 0.29 | 0.51 | 0.70 | 0.40 | 1.99 | 15.32 | 1.79 | 0.04 |
| 1588 | 481.5 | 9.798 | 0.35 | 0.30 | 0.61 | 0.70 | 0.42 | 2.48 | 19.34 | 2.52 | 0.04 |
| 1628 | 522.3 | 10.588 | 0.18 | 0.11 | 0.23 | 0.35 | 0.18 | 3.47 | 23.19 | 3.39 | 0.63 |
| 1667 | 553.4 | 11.059 | 0.10 | 0.00 | 0.04 | 0.02 | 0.03 | 13.00 | 28.16 | 12.47 | 5.09 |
| 1707 | 575.8 | 11.533 | 0.09 | 0.01 | 0.04 | 0.02 | 0.03 | 30.55 | 33.32 | 30.54 | 10.94 |
| 1747 | 585.2 | 11.594 | 0.08 | 0.01 | 0.04 | 0.01 | 0.03 | 32.91 | 37.31 | 31.95 | 13.62 |
| 1786 | 614.8 | 12.105 | 0.06 | 0.01 | 0.03 | 0.01 | 0.02 | 34.07 | 43.04 | 34.04 | 19.35 |
| 1826 | 629.2 | 11.797 | 0.03 | 0.00 | 0.01 | 0.01 | 0.01 | 39.64 | 44.17 | 40.47 | 18.26 |

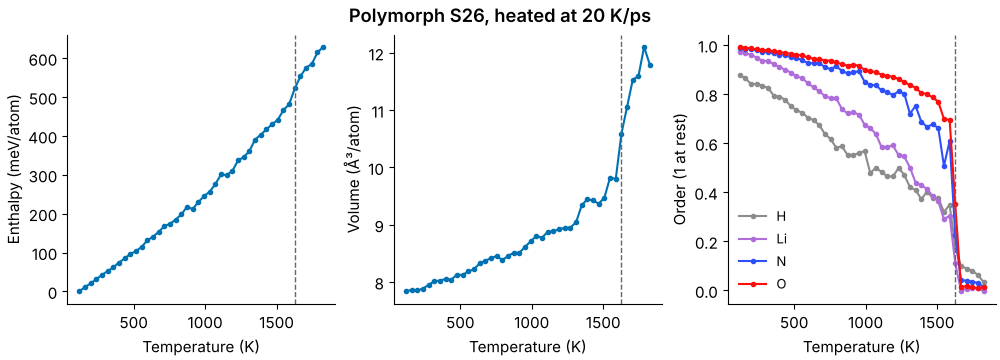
The enthalpy (from the first point), volume and each element's order as polymorph S26 is heated at 20 K/ps in the learned potential. The dashed line, at 1628 K, is where the order's mean over the atoms falls under 0.25 for good.

Heated at 20 K/ps, the crystal lost its order at about 1628 K, and all its atoms flowed from about 1667 K. A perfect crystal with no surface superheats at this rate, so it would melt below where it flowed.

Another run, with the order's mean over the atoms, and the least move among the elements:

| T (K) | Enthalpy (meV/atom) | V (Å³/atom) | Mean order | Move |
| --- | --- | --- | --- | --- |
| 120 | 0.0 | 7.807 | 0.96 | 0.00 |
| 159 | 10.5 | 7.839 | 0.95 | 0.00 |
| 199 | 22.4 | 7.859 | 0.95 | 0.00 |
| 239 | 31.5 | 7.889 | 0.93 | 0.00 |
| 278 | 42.8 | 7.949 | 0.93 | 0.00 |
| 318 | 51.8 | 7.952 | 0.92 | 0.00 |
| 358 | 64.7 | 7.992 | 0.91 | 0.00 |
| 397 | 73.7 | 8.023 | 0.90 | 0.00 |
| 437 | 82.9 | 8.051 | 0.90 | 0.00 |
| 477 | 95.9 | 8.066 | 0.88 | 0.00 |
| 516 | 109.1 | 8.208 | 0.88 | 0.00 |
| 556 | 118.8 | 8.192 | 0.86 | 0.00 |
| 596 | 135.3 | 8.224 | 0.85 | 0.00 |
| 636 | 146.1 | 8.330 | 0.83 | 0.00 |
| 675 | 152.9 | 8.317 | 0.84 | 0.00 |
| 715 | 168.1 | 8.313 | 0.82 | 0.00 |
| 755 | 174.4 | 8.397 | 0.80 | 0.00 |
| 794 | 184.9 | 8.386 | 0.80 | 0.01 |
| 834 | 190.6 | 8.356 | 0.79 | 0.00 |
| 874 | 213.6 | 8.521 | 0.75 | 0.01 |
| 913 | 225.2 | 8.620 | 0.74 | 0.01 |
| 953 | 238.5 | 8.625 | 0.72 | 0.01 |
| 993 | 240.9 | 8.603 | 0.71 | 0.01 |
| 1032 | 259.2 | 8.634 | 0.71 | 0.01 |
| 1072 | 266.0 | 8.680 | 0.69 | 0.01 |
| 1112 | 281.6 | 8.694 | 0.69 | 0.01 |
| 1151 | 296.3 | 8.980 | 0.65 | 0.01 |
| 1191 | 324.8 | 9.046 | 0.63 | 0.01 |
| 1231 | 334.4 | 9.013 | 0.61 | 0.02 |
| 1270 | 339.1 | 9.128 | 0.59 | 0.02 |
| 1310 | 363.7 | 9.316 | 0.56 | 0.01 |
| 1350 | 374.4 | 9.264 | 0.55 | 0.01 |
| 1389 | 404.0 | 9.385 | 0.54 | 0.02 |
| 1429 | 401.3 | 9.259 | 0.54 | 0.02 |
| 1469 | 422.5 | 9.348 | 0.51 | 0.03 |
| 1508 | 450.2 | 9.606 | 0.43 | 0.06 |
| 1548 | 470.5 | 9.859 | 0.31 | 0.14 |
| 1588 | 508.6 | 10.337 | 0.24 | 0.32 |
| 1628 | 527.4 | 10.709 | 0.10 | 2.09 |
| 1667 | 560.1 | 11.485 | 0.02 | 9.29 |
| 1707 | 569.9 | 11.260 | 0.04 | 14.36 |
| 1747 | 579.5 | 11.484 | 0.02 | 16.50 |
| 1786 | 611.2 | 11.774 | 0.03 | 14.52 |

Another run, with the order's mean over the atoms, and the least move among the elements:

| T (K) | Enthalpy (meV/atom) | V (Å³/atom) | Mean order | Move |
| --- | --- | --- | --- | --- |
| 120 | 0.0 | 7.846 | 0.96 | 0.00 |
| 159 | 12.7 | 7.868 | 0.95 | 0.00 |
| 199 | 23.1 | 7.872 | 0.94 | 0.00 |
| 239 | 30.5 | 7.888 | 0.94 | 0.00 |
| 278 | 42.7 | 7.960 | 0.93 | 0.00 |
| 318 | 54.7 | 8.008 | 0.91 | 0.00 |
| 358 | 64.1 | 8.052 | 0.91 | 0.00 |
| 397 | 75.2 | 8.020 | 0.91 | 0.00 |
| 437 | 85.3 | 8.044 | 0.89 | 0.00 |
| 477 | 97.7 | 8.123 | 0.88 | 0.00 |
| 516 | 105.9 | 8.150 | 0.87 | 0.00 |
| 556 | 121.3 | 8.189 | 0.86 | 0.00 |
| 596 | 133.2 | 8.211 | 0.85 | 0.00 |
| 636 | 140.6 | 8.212 | 0.85 | 0.00 |
| 675 | 151.9 | 8.262 | 0.83 | 0.00 |
| 715 | 162.1 | 8.273 | 0.83 | 0.00 |
| 755 | 177.9 | 8.402 | 0.81 | 0.01 |
| 794 | 186.6 | 8.476 | 0.78 | 0.01 |
| 834 | 198.2 | 8.416 | 0.75 | 0.01 |
| 874 | 207.7 | 8.537 | 0.73 | 0.01 |
| 913 | 222.4 | 8.591 | 0.74 | 0.01 |
| 953 | 236.8 | 8.667 | 0.72 | 0.01 |
| 993 | 240.9 | 8.648 | 0.72 | 0.01 |
| 1032 | 268.1 | 8.821 | 0.69 | 0.01 |
| 1072 | 274.1 | 8.647 | 0.69 | 0.01 |
| 1112 | 284.0 | 8.721 | 0.68 | 0.01 |
| 1151 | 304.5 | 8.885 | 0.64 | 0.01 |
| 1191 | 323.2 | 8.933 | 0.63 | 0.01 |
| 1231 | 332.2 | 8.990 | 0.62 | 0.01 |
| 1270 | 327.1 | 8.900 | 0.64 | 0.01 |
| 1310 | 371.0 | 9.200 | 0.58 | 0.01 |
| 1350 | 370.1 | 9.101 | 0.57 | 0.01 |
| 1389 | 376.2 | 9.100 | 0.57 | 0.01 |
| 1429 | 400.0 | 9.359 | 0.53 | 0.01 |
| 1469 | 411.9 | 9.279 | 0.52 | 0.01 |
| 1508 | 426.5 | 9.325 | 0.50 | 0.01 |
| 1548 | 465.7 | 9.669 | 0.42 | 0.04 |
| 1588 | 491.7 | 9.878 | 0.36 | 0.09 |
| 1628 | 491.8 | 9.851 | 0.37 | 0.06 |
| 1667 | 504.8 | 10.007 | 0.33 | 0.13 |
| 1707 | 560.5 | 10.617 | 0.12 | 1.35 |
| 1747 | 586.5 | 11.141 | 0.03 | 7.36 |
| 1786 | 611.3 | 11.302 | 0.02 | 11.98 |
| 1826 | 636.1 | 12.047 | 0.02 | 17.18 |
| 1866 | 641.8 | 12.268 | 0.01 | 23.12 |
| 1905 | 672.7 | 11.996 | 0.01 | 23.14 |

Read in the same way, the runs give:

| Run | Order lost (K) | Flows (K) |
| --- | --- | --- |
| 1 | 1628 | 1667 |
| 2 | 1588 | 1628 |
| 3 | 1707 | 1747 |

Over 3 independent heating runs the order was lost at 1641 ± 35 K. That error is the runs' scatter, and leaves out the potential's own. It is the standard error of the mean, or half the step between rows if that is larger.

### The crystal beside its own melt

A second copy of the box was melted, and cooled to 1150 K. That melt and the crystal were each followed there for 4 ps at zero pressure. The enthalpy is from the crystal at rest. Errors are from five blocks, and are doubled, since blocks so short are correlated.

|  | Enthalpy (meV/atom) | V (Å³/atom) |
| --- | --- | --- |
| Crystal | 330.0 ± 4.6 | 8.840 ± 0.038 |
| Melt | 439.9 ± 5.1 | 10.616 ± 0.084 |

So the heat of melting at that temperature is 439.9 − 330.0 = 110 ± 7 meV per atom, and the volume changes by 10.616/8.840 − 1 = 20%. A melt that is thick at that temperature may not have had time to settle, which those errors leave out.

A surface takes away the barrier to melting, so such a melt was stacked on a slab of the crystal 28.3 Å thick, cut across the b axis where that leaves the least dipole. That gave 1080 atoms, 47.1 Å long, with two interfaces of 226 Å². Copies settled for 2 ps at each temperature and then ran for 20 ps at zero pressure. Melting takes up heat and freezing gives it out, so the enthalpy shows which side grows. The table has it in meV per atom, from the mean of each run's first three values.

| Time (ps) | 930 K | 1050 K | 1170 K | 1280 K | 1400 K | 1520 K |
| --- | --- | --- | --- | --- | --- | --- |
| 0.5 | 2.0 | 1.4 | -3.0 | 0.0 | -2.0 | 3.6 |
| 1.5 | -4.4 | 3.1 | -1.0 | -4.8 | -10.1 | -4.5 |
| 2.5 | 2.4 | -4.5 | 4.0 | 4.7 | 12.1 | 0.9 |
| 3.5 | -5.8 | -3.1 | 3.0 | 6.0 | 0.2 | -1.6 |
| 4.5 | -9.4 | -2.6 | 0.7 | 6.8 | -2.5 | 0.6 |
| 5.5 | -10.7 | -10.9 | -2.8 | 9.9 | -16.6 | 17.3 |
| 6.5 | -7.5 | -3.0 | -1.5 | 11.5 | -14.8 | 30.5 |
| 7.5 | -9.9 | 2.5 | -9.1 | 7.3 | -12.2 | 36.9 |
| 8.5 | -9.1 | -2.9 | -8.4 | 5.6 | 2.4 | 43.2 |
| 9.5 | -10.6 | -3.0 | -10.8 | 8.9 | -2.4 | 43.0 |
| 10.5 | -5.7 | -10.8 | -13.5 | 10.0 | 14.4 | 48.1 |
| 11.5 | -6.8 | -5.2 | -4.2 | 16.8 | 14.9 | 50.5 |
| 12.5 | -10.8 | -2.7 | -10.7 | 3.8 | 5.2 | 47.0 |
| 13.5 | -7.4 | -8.7 | -7.8 | 9.9 | 9.5 | 45.3 |
| 14.5 | -7.5 | -10.5 | -9.8 | 22.2 | 15.9 | 52.1 |
| 15.5 | -9.6 | -10.6 | -14.3 | 12.9 | 23.3 | 45.9 |
| 16.5 | -10.4 | -14.3 | -5.3 | 12.5 | 23.6 | 49.2 |
| 17.5 | -15.3 | -7.7 | -3.4 | 15.9 | 25.9 | 50.1 |
| 18.5 | -11.2 | -10.6 | 1.0 | 18.7 | 27.8 | 53.6 |
| 19.5 | -7.7 | -16.1 | -2.9 | 13.6 | 31.3 | 48.9 |

The mean of the last three values, over the heat of melting of 110 meV per atom, is the run's rise, which is about the share of the box that melted between those times. It misses what melted sooner, so it can be small in a hot run whose slab has gone. Its error is from the scatter between successive values, taken 1.6 times since they are correlated. The table also gives the share of each element's atoms in the slab that ended within 1.5 Å of where they began, and the share of the melt's atoms within 0.7 Å of the crystal's lattice, carried on beyond its faces, at the start and at the end. A run melts if its rise is over 6% and over twice its error. If instead no element kept 30% of its places, its slab counts as gone, by melting while it settled, provided that a colder run melted. Otherwise it has only left its places, as sliding would do too. It grows if half the melt ends on the lattice, or if the enthalpy fell by 6% and the share on the lattice rose by 10 points, since a cold melt also gives out heat by relaxing.

| T (K) | Rise (%) | H kept (%) | Li kept (%) | N kept (%) | O kept (%) | Melt on the lattice (%) | Verdict |
| --- | --- | --- | --- | --- | --- | --- | --- |
| 930 | -10 ± 3 | 85 | 52 | 92 | 99 | 12 to 24 | grows |
| 1050 | -10 ± 4 | 80 | 43 | 86 | 99 | 8 to 44 | grows |
| 1170 | -2 ± 4 | 67 | 25 | 72 | 97 | 11 to 24 | steady |
| 1280 | 15 ± 5 | 33 | 7 | 38 | 80 | 10 to 11 | melts |
| 1400 | 26 ± 8 | 3 | 1 | 1 | 26 | 6 to 6 | melts |
| 1520 | 46 ± 5 | 0 | 0 | 0 | 1 | 5 to 6 | melts |

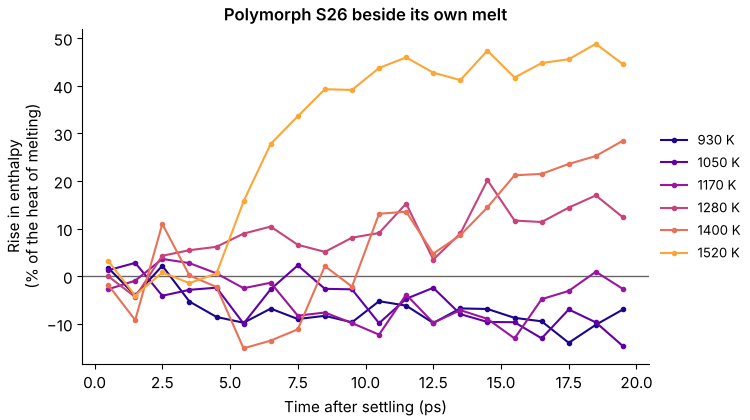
The enthalpy of a box of polymorph S26 and its melt against time, at 6 temperatures, from each run's start and as a share of the heat of melting. A rising line is melting, and a falling one is growth or a relaxing melt. A level line is a slab that neither melts nor grows, or one that has already gone.

Beside its own melt it grew at 1050 K and melted from 1280 K, so the potential's melting point lies between the two. A complex crystal grows far more slowly than it melts, and a slab this thin can melt a little below the bulk. This is melting to a liquid of the same composition, and a real sample may first split into other compounds, which takes longer than any of these runs.

### Runs at fixed temperatures

Independent runs began from the crystal at rest. Each settled for 5 ps and was measured for 10 ps at zero pressure, and then ran for 10 ps in its mean cell with a weak thermostat, so that the vibrations are undisturbed. The temperatures were chosen from the runs above. The enthalpy is measured from the crystal at rest, and errors are from five blocks, taken 1.5 times since blocks so short are correlated.

| T set (K) | T found (K) | Enthalpy (meV/atom) | V (Å³/atom) | a (Å) | b (Å) | c (Å) | α (°) | β (°) | γ (°) |
| --- | --- | --- | --- | --- | --- | --- | --- | --- | --- |
| 300 | 294 | 77.5 ± 1.4 | 7.949 ± 0.020 | 4.667 ± 0.003 | 7.379 ± 0.009 | 14.948 ± 0.021 | 78.63 ± 0.27 | 80.89 ± 0.19 | 71.88 ± 0.08 |
| 525 | 512 | 137.6 ± 1.4 | 8.137 ± 0.010 | 4.710 ± 0.008 | 7.443 ± 0.010 | 15.031 ± 0.013 | 78.51 ± 0.42 | 81.10 ± 0.17 | 71.85 ± 0.21 |
| 750 | 749 | 205.6 ± 3.2 | 8.405 ± 0.013 | 4.734 ± 0.013 | 7.480 ± 0.015 | 15.373 ± 0.015 | 78.96 ± 0.26 | 81.41 ± 0.57 | 71.49 ± 0.08 |
| 950 | 959 | 272.6 ± 1.9 | 8.696 ± 0.025 | 4.792 ± 0.005 | 7.546 ± 0.031 | 15.595 ± 0.062 | 78.22 ± 0.40 | 80.95 ± 0.35 | 71.85 ± 0.31 |
| 1175 | 1152 | 336.6 ± 5.8 | 8.939 ± 0.039 | 4.834 ± 0.016 | 7.581 ± 0.026 | 15.760 ± 0.066 | 79.12 ± 0.55 | 81.85 ± 0.23 | 71.74 ± 0.50 |

A run that is still changing shows a drift. These are successive tenths of each measured stretch, as the enthalpy in meV per atom and V in Å³ per atom.

| Tenth | 300 K | 525 K | 750 K | 950 K | 1175 K |
| --- | --- | --- | --- | --- | --- |
| 1 | 76.3, 7.978 | 139.2, 8.129 | 210.9, 8.426 | 275.2, 8.684 | 341.6, 8.852 |
| 2 | 73.3, 7.948 | 135.2, 8.187 | 204.5, 8.386 | 277.9, 8.818 | 343.0, 9.120 |
| 3 | 76.8, 7.949 | 134.6, 8.130 | 194.3, 8.414 | 273.4, 8.716 | 351.2, 9.010 |
| 4 | 76.4, 7.943 | 133.7, 8.120 | 200.7, 8.450 | 269.1, 8.634 | 343.3, 9.010 |
| 5 | 76.5, 7.899 | 137.8, 8.127 | 209.5, 8.381 | 272.7, 8.748 | 333.6, 9.002 |
| 6 | 78.2, 7.916 | 138.7, 8.164 | 209.6, 8.383 | 273.2, 8.620 | 328.5, 8.849 |
| 7 | 77.6, 7.992 | 138.5, 8.136 | 209.3, 8.425 | 268.0, 8.628 | 322.3, 8.964 |
| 8 | 82.3, 7.985 | 138.5, 8.132 | 206.2, 8.362 | 278.1, 8.684 | 328.9, 8.841 |
| 9 | 79.3, 7.949 | 141.4, 8.093 | 204.0, 8.466 | 269.5, 8.736 | 339.5, 8.856 |
| 10 | 78.8, 7.935 | 138.5, 8.148 | 207.4, 8.353 | 268.6, 8.691 | 334.1, 8.882 |

Straight lines were put through the runs at 300, 525 and 750 K. They take the two coldest runs, and further ones for as long as the framework stands, no element diffuses and the relaxed frame stays within 3 meV per atom of the coldest's (below). A line's slope is Σ (T − T̄) y / Σ (T − T̄)², where T is the temperature found and Σ (T − T̄)² = 103573 K². With y = ln V, the volume's expansion is 12.698/103573 = 123 ± 9 × 10⁻⁶/K. The same for a, b and c gives 31 ± 6, 30 ± 5 and 62 ± 20 × 10⁻⁶/K. With y the enthalpy in meV, the heat capacity is 29167/103573 = 0.2816 meV/K per atom, or 3.27 ± 0.09 k. The errors are from the blocks' errors, or from the points' scatter about the line where that is larger. These are means over that range with classical nuclei, and a classical harmonic crystal has exactly 3 k.

### Whether it survives

The last frame of each run was relaxed at 0 K, cell and all. A crystal that only vibrated returns to its starting energy, one that gathered defects ends above it, and an end below it is a lower structure or distortion that this box can hold. The framework counts as standing if the order's mean over the atoms is over 0.2 and some element's is over 0.3.

| T (K) | H order | Li order | N order | O order | Mean order | Relaxed energy (meV/atom) | Relaxed V (Å³/atom) | Atoms off their sites |
| --- | --- | --- | --- | --- | --- | --- | --- | --- |
| 300 | 0.81 | 0.93 | 0.97 | 0.98 | 0.92 | -0.2 | 7.744 | 6 H |
| 525 | 0.74 | 0.87 | 0.95 | 0.96 | 0.87 | -1.8 | 7.732 | 5 H, 4 Li |
| 750 | 0.60 | 0.77 | 0.90 | 0.93 | 0.78 | 0.0 | 7.742 | 34 H, 11 Li |
| 950 | 0.54 | 0.69 | 0.86 | 0.90 | 0.72 | -0.5 | 7.756 | 35 H, 12 Li |
| 1175 | 0.49 | 0.59 | 0.81 | 0.87 | 0.65 | 0.7 | 7.748 | 30 H, 13 Li |

The framework stood for 25 ps at 300, 525, 750, 950 and 1175 K. That from 525 K ended 1.8 meV per atom below the starting structure, with 9 atoms more than 0.7 Å from any starting site of their element. That from 1175 K ended 0.7 meV per atom above the starting structure, with 43 atoms more than 0.7 Å from any starting site of their element. That from 750 K ended level with the starting structure, with 45 atoms more than 0.7 Å from any starting site of their element, and 300 and 950 K gave such a state too. Most H atoms were at some time over 1 Å from their first site at 525, 750, 950 and 1175 K, though no D was resolved. Wide swings, groups that turn or tilt, and a few hops can each do that. Li diffused through the standing framework at 950 and 1175 K, with D = 1.2 × 10⁻⁵ cm²/s at 1175 K. Li changed place at 750 K without travelling far, whether by hops, by groups that turn or by a part that slid.

### Thermal motion

The atoms' paths were followed over the last 20 ps of each run.

The mean squared displacement of H, in Å²:

| Time (ps) | 300 K | 525 K | 750 K | 950 K | 1175 K |
| --- | --- | --- | --- | --- | --- |
| 0.05 | 0.250 | 0.432 | 0.627 | 0.809 | 0.952 |
| 0.10 | 0.326 | 0.568 | 0.848 | 1.134 | 1.368 |
| 0.15 | 0.342 | 0.577 | 0.906 | 1.226 | 1.513 |
| 0.20 | 0.349 | 0.565 | 0.925 | 1.256 | 1.564 |
| 0.30 | 0.369 | 0.578 | 0.979 | 1.326 | 1.642 |
| 0.50 | 0.412 | 0.622 | 1.097 | 1.487 | 1.797 |
| 0.79 | 0.428 | 0.656 | 1.221 | 1.626 | 1.943 |
| 1.24 | 0.428 | 0.694 | 1.345 | 1.746 | 2.034 |
| 1.98 | 0.427 | 0.725 | 1.483 | 1.862 | 2.053 |
| 3.03 | 0.426 | 0.793 | 1.611 | 1.928 | 2.065 |
| 4.02 | 0.446 | 0.832 | 1.722 | 1.932 | 2.082 |
| 5.01 | 0.443 | 0.864 | 1.739 | 1.978 | 2.075 |
| 6.00 | 0.449 | 0.920 | 1.733 | 1.902 | 2.109 |
| 6.99 | 0.482 | 0.961 | 1.662 | 1.916 | 2.065 |
| 8.04 | 0.492 | 1.005 | 1.748 | 1.976 | 2.144 |

The mean squared displacement of Li, in Å²:

| Time (ps) | 300 K | 525 K | 750 K | 950 K | 1175 K |
| --- | --- | --- | --- | --- | --- |
| 0.05 | 0.071 | 0.132 | 0.207 | 0.284 | 0.355 |
| 0.10 | 0.070 | 0.141 | 0.247 | 0.385 | 0.528 |
| 0.15 | 0.061 | 0.127 | 0.243 | 0.406 | 0.595 |
| 0.20 | 0.061 | 0.123 | 0.247 | 0.425 | 0.647 |
| 0.30 | 0.058 | 0.122 | 0.256 | 0.466 | 0.748 |
| 0.50 | 0.061 | 0.127 | 0.296 | 0.559 | 0.950 |
| 0.79 | 0.060 | 0.130 | 0.340 | 0.698 | 1.239 |
| 1.24 | 0.060 | 0.135 | 0.400 | 0.881 | 1.637 |
| 1.98 | 0.060 | 0.146 | 0.485 | 1.185 | 2.296 |
| 3.03 | 0.060 | 0.164 | 0.606 | 1.627 | 3.173 |
| 4.02 | 0.061 | 0.175 | 0.715 | 2.006 | 3.936 |
| 5.01 | 0.061 | 0.196 | 0.829 | 2.454 | 4.677 |
| 6.00 | 0.062 | 0.215 | 0.924 | 2.909 | 5.373 |
| 6.99 | 0.062 | 0.240 | 1.045 | 3.328 | 6.033 |
| 8.04 | 0.061 | 0.266 | 1.190 | 3.868 | 6.807 |

The mean squared displacement of N, in Å²:

| Time (ps) | 300 K | 525 K | 750 K | 950 K | 1175 K |
| --- | --- | --- | --- | --- | --- |
| 0.05 | 0.064 | 0.111 | 0.171 | 0.233 | 0.278 |
| 0.10 | 0.069 | 0.128 | 0.226 | 0.351 | 0.458 |
| 0.15 | 0.061 | 0.112 | 0.204 | 0.331 | 0.465 |
| 0.20 | 0.055 | 0.100 | 0.190 | 0.313 | 0.446 |
| 0.30 | 0.052 | 0.098 | 0.179 | 0.287 | 0.409 |
| 0.50 | 0.055 | 0.101 | 0.190 | 0.299 | 0.418 |
| 0.79 | 0.054 | 0.104 | 0.194 | 0.307 | 0.436 |
| 1.24 | 0.054 | 0.104 | 0.195 | 0.316 | 0.437 |
| 1.98 | 0.056 | 0.107 | 0.203 | 0.316 | 0.430 |
| 3.03 | 0.056 | 0.107 | 0.205 | 0.318 | 0.437 |
| 4.02 | 0.056 | 0.111 | 0.205 | 0.327 | 0.438 |
| 5.01 | 0.053 | 0.105 | 0.212 | 0.331 | 0.451 |
| 6.00 | 0.059 | 0.109 | 0.201 | 0.308 | 0.451 |
| 6.99 | 0.057 | 0.102 | 0.212 | 0.333 | 0.452 |
| 8.04 | 0.062 | 0.106 | 0.208 | 0.328 | 0.444 |

The mean squared displacement of O, in Å²:

| Time (ps) | 300 K | 525 K | 750 K | 950 K | 1175 K |
| --- | --- | --- | --- | --- | --- |
| 0.05 | 0.042 | 0.075 | 0.113 | 0.149 | 0.185 |
| 0.10 | 0.032 | 0.059 | 0.094 | 0.145 | 0.197 |
| 0.15 | 0.032 | 0.061 | 0.099 | 0.146 | 0.197 |
| 0.20 | 0.033 | 0.060 | 0.098 | 0.147 | 0.197 |
| 0.30 | 0.030 | 0.056 | 0.090 | 0.135 | 0.190 |
| 0.50 | 0.031 | 0.058 | 0.095 | 0.139 | 0.189 |
| 0.79 | 0.030 | 0.059 | 0.096 | 0.142 | 0.196 |
| 1.24 | 0.030 | 0.057 | 0.097 | 0.146 | 0.197 |
| 1.98 | 0.031 | 0.058 | 0.099 | 0.145 | 0.201 |
| 3.03 | 0.031 | 0.058 | 0.098 | 0.148 | 0.195 |
| 4.02 | 0.031 | 0.058 | 0.099 | 0.144 | 0.199 |
| 5.01 | 0.031 | 0.059 | 0.104 | 0.147 | 0.196 |
| 6.00 | 0.031 | 0.060 | 0.097 | 0.152 | 0.196 |
| 6.99 | 0.032 | 0.060 | 0.106 | 0.154 | 0.197 |
| 8.04 | 0.032 | 0.061 | 0.100 | 0.150 | 0.204 |

U is the variance of an atom's position along one direction, for the atoms that kept to one site, with their mean position over each picosecond within 1 Å of it, and B = 8π²U is the thermal factor that diffraction would measure. Their errors are from the scatter among copies of one site, and from how far the run was off its temperature, and are doubled, since the copies don't move independently. The counts and the furthest move compare an atom's mean position in the last picosecond with that in the first, so they leave out vibration and fast turning. D is a sixth of the slope of the mean squared displacement, between a tenth and four tenths of the run. It is resolved if it's over three times its error, from resampling the atoms, and ten atoms went beyond 2 Å, or if it's over twice its error and five went beyond 6 Å. The element then diffuses if two went beyond 6 Å, and otherwise D is an upper limit. Short of that, it changes place if any atom went beyond 2 Å, and strays if over a quarter of its atoms didn't keep to one site. Otherwise it vibrates, off its site if half its atoms ended over 0.5 Å from any.

| T (K) | Element | Atoms | Kept one site | Median from a site (Å) | U (Å²) | B (Å²) | Over 2 Å | Over 6 Å | Furthest (Å) | D (cm²/s) | Verdict |
| --- | --- | --- | --- | --- | --- | --- | --- | --- | --- | --- | --- |
| 300 | H | 72 | 58 | 0.09 | 0.0407 ± 0.0018 | 3.21 ± 0.14 | 0 | 0 | 1.5 | not resolved | vibrates |
| 300 | Li | 180 | 180 | 0.03 | 0.0101 ± 0.0004 | 0.80 ± 0.03 | 0 | 0 | 0.1 | not resolved | vibrates |
| 300 | N | 36 | 36 | 0.03 | 0.0094 ± 0.0004 | 0.74 ± 0.03 | 0 | 0 | 0.1 | not resolved | vibrates |
| 300 | O | 72 | 72 | 0.01 | 0.0051 ± 0.0002 | 0.41 ± 0.02 | 0 | 0 | 0.0 | not resolved | vibrates |
| 525 | H | 72 | 33 | 0.27 | 0.0737 ± 0.0043 | 5.82 ± 0.34 | 0 | 0 | 1.8 | not resolved | strays |
| 525 | Li | 180 | 170 | 0.06 | 0.0210 ± 0.0011 | 1.66 ± 0.09 | 8 | 0 | 2.4 | not resolved | changes place |
| 525 | N | 36 | 36 | 0.06 | 0.0176 ± 0.0009 | 1.39 ± 0.07 | 0 | 0 | 0.2 | not resolved | vibrates |
| 525 | O | 72 | 72 | 0.04 | 0.0099 ± 0.0005 | 0.78 ± 0.04 | 0 | 0 | 0.2 | not resolved | vibrates |
| 750 | H | 72 | 0 | 0.60 | none | none | 0 | 0 | 1.7 | not resolved | strays |
| 750 | Li | 180 | 128 | 0.10 | 0.0346 ± 0.0007 | 2.73 ± 0.06 | 39 | 1 | 7.5 | at most 1.90e-6 ± 4.38e-7 | changes place |
| 750 | N | 36 | 36 | 0.11 | 0.0341 ± 0.0008 | 2.69 ± 0.06 | 0 | 0 | 0.3 | not resolved | vibrates |
| 750 | O | 72 | 72 | 0.05 | 0.0167 ± 0.0002 | 1.32 ± 0.02 | 0 | 0 | 0.2 | not resolved | vibrates |
| 950 | H | 72 | 0 | 0.66 | none | none | 0 | 0 | 1.6 | not resolved | strays |
| 950 | Li | 180 | 110 | 0.14 | 0.0529 ± 0.0021 | 4.18 ± 0.16 | 57 | 9 | 17.3 | 7.33e-6 ± 1.65e-6 | diffuses |
| 950 | N | 36 | 36 | 0.15 | 0.0526 ± 0.0014 | 4.15 ± 0.11 | 0 | 0 | 0.3 | not resolved | vibrates |
| 950 | O | 72 | 72 | 0.09 | 0.0242 ± 0.0006 | 1.91 ± 0.04 | 0 | 0 | 0.2 | not resolved | vibrates |
| 1175 | H | 72 | 0 | 0.77 | none | none | 0 | 0 | 1.4 | not resolved | strays |
| 1175 | Li | 180 | 68 | 0.19 | 0.0703 ± 0.0042 | 5.55 ± 0.33 | 97 | 22 | 17.3 | 1.23e-5 ± 1.88e-6 | diffuses |
| 1175 | N | 36 | 36 | 0.14 | 0.0728 ± 0.0034 | 5.75 ± 0.27 | 0 | 0 | 0.4 | not resolved | vibrates |
| 1175 | O | 72 | 72 | 0.09 | 0.0328 ± 0.0013 | 2.59 ± 0.11 | 0 | 0 | 0.3 | not resolved | vibrates |

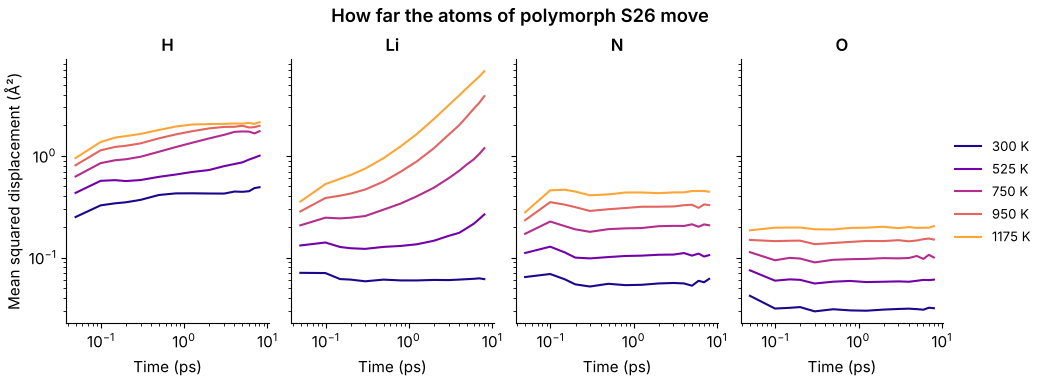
Each element's mean squared displacement against time in polymorph S26, with no defects put in. A level line is bounded motion, such as vibration or a group's turning, and one that keeps rising is hopping, diffusion or the sliding of layers or chains.

### Radial distributions

g(r) is the density of one element's atoms at a distance r from another's, over their mean density. It was gathered in the mean cell in steps of 0.05 Å, and is printed in steps of 0.1 Å from the first that isn't empty.

At 300 K:

| r (Å) | H–H | H–Li | H–N | H–O | Li–Li | Li–N | Li–O | N–N | N–O | O–O |
| --- | --- | --- | --- | --- | --- | --- | --- | --- | --- | --- |
| 0.95 | 0 | 0 | 13.77 | 0 | 0 | 0 | 0 | 0 | 0 | 0 |
| 1.05 | 0 | 0 | 46.77 | 0 | 0 | 0 | 0 | 0 | 0 | 0 |
| 1.15 | 0 | 0 | 0.13 | 0 | 0 | 0 | 0 | 0 | 0 | 0 |
| 1.25 | 0 | 0 | 0 | 0 | 0 | 0 | 0 | 0 | 0 | 0 |
| 1.35 | 0 | 0 | 0 | 0 | 0 | 0 | 0 | 0 | 0 | 0 |
| 1.45 | 1.19 | 0 | 0 | 0 | 0 | 0 | 0 | 0 | 0 | 0 |
| 1.55 | 7.53 | 0 | 0 | 0 | 0 | 0 | 0 | 0 | 0 | 0 |
| 1.65 | 4.27 | 0 | 0 | 0 | 0 | 0 | 0.01 | 0 | 0 | 0 |
| 1.75 | 0.91 | 0.06 | 0 | 0 | 0 | 0.01 | 0.54 | 0 | 0 | 0 |
| 1.85 | 1.37 | 0.31 | 0 | 0 | 0 | 0.51 | 4.53 | 0 | 0 | 0 |
| 1.95 | 2.05 | 0.61 | 0 | 0 | 0.01 | 2.72 | 8.69 | 0 | 0 | 0 |
| 2.05 | 3.02 | 0.80 | 0.01 | 0 | 0.14 | 4.35 | 6.58 | 0 | 0 | 0 |
| 2.15 | 3.32 | 0.94 | 0.03 | 0 | 1.19 | 3.07 | 2.95 | 0 | 0 | 0 |
| 2.25 | 3.72 | 0.96 | 0.40 | 0 | 3.65 | 1.19 | 0.95 | 0 | 0 | 0 |
| 2.35 | 3.32 | 0.92 | 0.76 | 0 | 4.22 | 0.46 | 0.31 | 0 | 0 | 0 |
| 2.45 | 3.07 | 0.90 | 1.42 | 0.01 | 2.30 | 0.17 | 0.11 | 0 | 0 | 0 |
| 2.55 | 2.86 | 0.71 | 2.15 | 0.02 | 0.70 | 0.06 | 0.04 | 0 | 0 | 0 |
| 2.65 | 2.69 | 0.60 | 2.74 | 0.04 | 0.21 | 0.02 | 0.02 | 0 | 0 | 0 |
| 2.75 | 2.73 | 0.59 | 3.16 | 0.07 | 0.12 | 0.01 | 0.01 | 0 | 0 | 0 |
| 2.85 | 2.31 | 0.63 | 3.33 | 0.07 | 0.16 | 0 | 0 | 0.03 | 0 | 0 |
| 2.95 | 2.23 | 0.66 | 3.40 | 0.13 | 0.38 | 0 | 0 | 0.22 | 0.02 | 0.05 |
| 3.05 | 2.09 | 0.64 | 3.37 | 0.29 | 1.02 | 0 | 0 | 1.27 | 0.29 | 0.79 |
| 3.15 | 2.09 | 0.52 | 2.89 | 0.39 | 2.15 | 0.01 | 0 | 4.04 | 1.54 | 5.20 |
| 3.25 | 2.01 | 0.43 | 2.57 | 0.57 | 2.97 | 0.01 | 0 | 6.27 | 3.19 | 11.05 |
| 3.35 | 2.11 | 0.44 | 2.29 | 0.74 | 2.66 | 0.03 | 0.01 | 6.26 | 3.27 | 8.59 |
| 3.45 | 2.16 | 0.50 | 2.15 | 0.77 | 1.50 | 0.07 | 0.11 | 4.53 | 1.76 | 3.00 |
| 3.55 | 2.09 | 0.60 | 2.32 | 0.79 | 0.67 | 0.22 | 0.50 | 3.53 | 0.83 | 0.50 |
| 3.65 | 2.15 | 0.66 | 2.47 | 0.65 | 0.36 | 0.61 | 1.84 | 4.92 | 0.36 | 0.10 |
| 3.75 | 2.01 | 0.69 | 2.85 | 0.61 | 0.46 | 1.59 | 4.20 | 4.43 | 0.10 | 0.03 |
| 3.85 | 1.82 | 0.76 | 3.03 | 0.56 | 0.85 | 2.54 | 5.46 | 3.46 | 0.01 | 0 |
| 3.95 | 1.90 | 0.74 | 2.95 | 0.64 | 1.22 | 2.60 | 4.02 | 1.60 | 0 | 0 |
| 4.05 | 1.92 | 0.80 | 2.65 | 0.73 | 1.21 | 1.77 | 1.74 | 0.61 | 0 | 0 |
| 4.15 | 1.86 | 0.87 | 2.09 | 0.76 | 0.82 | 0.82 | 0.48 | 0.16 | 0 | 0 |
| 4.25 | 1.85 | 0.91 | 1.57 | 0.63 | 0.43 | 0.45 | 0.15 | 0.08 | 0.01 | 0.01 |
| 4.35 | 1.86 | 0.93 | 1.03 | 0.36 | 0.28 | 0.42 | 0.06 | 0.28 | 0.03 | 0.07 |
| 4.45 | 1.76 | 0.98 | 0.73 | 0.22 | 0.39 | 0.50 | 0.03 | 0.97 | 0.10 | 0.52 |
| 4.55 | 1.63 | 1.08 | 0.55 | 0.21 | 0.68 | 0.53 | 0.01 | 2.28 | 0.28 | 1.63 |
| 4.65 | 1.60 | 1.14 | 0.59 | 0.27 | 0.86 | 0.43 | 0.04 | 3.26 | 0.43 | 2.66 |
| 4.75 | 1.44 | 1.11 | 0.70 | 0.28 | 0.70 | 0.34 | 0.25 | 2.80 | 0.35 | 1.78 |
| 4.85 | 1.36 | 1.00 | 0.97 | 0.34 | 0.53 | 0.43 | 0.98 | 1.36 | 0.17 | 0.55 |
| 4.95 | 1.26 | 0.82 | 1.34 | 0.35 | 0.78 | 0.88 | 2.13 | 0.45 | 0.09 | 0.07 |
| 5.05 | 1.27 | 0.69 | 1.55 | 0.44 | 1.54 | 1.42 | 2.77 | 0.11 | 0.11 | 0.01 |
| 5.15 | 1.16 | 0.65 | 1.68 | 0.65 | 2.15 | 1.43 | 2.12 | 0.02 | 0.18 | 0 |
| 5.25 | 1.18 | 0.68 | 1.70 | 0.86 | 2.15 | 1.08 | 1.02 | 0 | 0.25 | 0 |
| 5.35 | 1.19 | 0.73 | 1.49 | 1.03 | 1.55 | 0.76 | 0.38 | 0 | 0.34 | 0.04 |
| 5.45 | 1.27 | 0.80 | 1.48 | 1.13 | 1.20 | 0.72 | 0.16 | 0.01 | 0.61 | 0.61 |
| 5.55 | 1.32 | 0.86 | 1.24 | 0.99 | 1.49 | 0.79 | 0.07 | 0.08 | 1.51 | 2.54 |
| 5.65 | 1.44 | 0.89 | 1.14 | 0.94 | 1.81 | 0.72 | 0.10 | 0.46 | 2.92 | 5.15 |
| 5.75 | 1.51 | 0.90 | 1.08 | 0.94 | 1.67 | 0.60 | 0.33 | 1.27 | 3.23 | 4.69 |
| 5.85 | 1.52 | 0.93 | 1.12 | 0.96 | 1.10 | 0.65 | 1.03 | 2.38 | 2.23 | 2.10 |
| 5.95 | 1.46 | 0.98 | 1.12 | 1.05 | 0.63 | 1.09 | 2.05 | 3.58 | 1.08 | 0.41 |

At 525 K:

| r (Å) | H–H | H–Li | H–N | H–O | Li–Li | Li–N | Li–O | N–N | N–O | O–O |
| --- | --- | --- | --- | --- | --- | --- | --- | --- | --- | --- |
| 0.95 | 0 | 0 | 17.08 | 0 | 0 | 0 | 0 | 0 | 0 | 0 |
| 1.05 | 0 | 0 | 43.29 | 0 | 0 | 0 | 0 | 0 | 0 | 0 |
| 1.15 | 0 | 0 | 1.50 | 0 | 0 | 0 | 0 | 0 | 0 | 0 |
| 1.25 | 0 | 0 | 0 | 0 | 0 | 0 | 0 | 0 | 0 | 0 |
| 1.35 | 0.18 | 0 | 0 | 0 | 0 | 0 | 0 | 0 | 0 | 0 |
| 1.45 | 2.09 | 0 | 0 | 0 | 0 | 0 | 0 | 0 | 0 | 0 |
| 1.55 | 6.40 | 0 | 0 | 0 | 0 | 0 | 0 | 0 | 0 | 0 |
| 1.65 | 4.40 | 0.04 | 0 | 0 | 0 | 0 | 0.06 | 0 | 0 | 0 |
| 1.75 | 1.50 | 0.16 | 0 | 0 | 0 | 0.08 | 1.32 | 0 | 0 | 0 |
| 1.85 | 1.42 | 0.31 | 0 | 0 | 0 | 0.89 | 4.72 | 0 | 0 | 0 |
| 1.95 | 2.12 | 0.61 | 0.02 | 0 | 0.03 | 2.75 | 7.11 | 0 | 0 | 0 |
| 2.05 | 2.51 | 0.77 | 0.02 | 0 | 0.34 | 3.43 | 5.72 | 0 | 0 | 0 |
| 2.15 | 3.05 | 0.92 | 0.19 | 0 | 1.41 | 2.56 | 3.36 | 0 | 0 | 0 |
| 2.25 | 3.12 | 0.94 | 0.43 | 0 | 2.77 | 1.57 | 1.60 | 0 | 0 | 0 |
| 2.35 | 3.06 | 0.93 | 0.80 | 0.01 | 3.43 | 0.76 | 0.65 | 0 | 0 | 0 |
| 2.45 | 3.22 | 0.80 | 1.34 | 0.01 | 2.44 | 0.35 | 0.25 | 0 | 0 | 0 |
| 2.55 | 3.04 | 0.72 | 1.93 | 0.01 | 1.34 | 0.16 | 0.10 | 0 | 0 | 0 |
| 2.65 | 2.78 | 0.65 | 2.39 | 0.04 | 0.55 | 0.07 | 0.04 | 0 | 0 | 0 |
| 2.75 | 2.59 | 0.63 | 3.03 | 0.05 | 0.32 | 0.04 | 0.02 | 0 | 0 | 0 |
| 2.85 | 2.41 | 0.63 | 3.26 | 0.10 | 0.33 | 0.02 | 0.01 | 0.03 | 0 | 0.01 |
| 2.95 | 2.37 | 0.67 | 3.45 | 0.19 | 0.61 | 0.01 | 0 | 0.58 | 0.07 | 0.12 |
| 3.05 | 2.22 | 0.59 | 3.15 | 0.26 | 1.08 | 0.01 | 0 | 1.44 | 0.39 | 1.25 |
| 3.15 | 2.24 | 0.50 | 3.00 | 0.38 | 1.79 | 0.01 | 0.01 | 3.31 | 1.44 | 4.73 |
| 3.25 | 2.24 | 0.47 | 2.66 | 0.55 | 2.24 | 0.03 | 0.02 | 5.60 | 2.62 | 8.49 |
| 3.35 | 2.13 | 0.46 | 2.45 | 0.66 | 2.21 | 0.06 | 0.07 | 5.63 | 2.91 | 8.14 |
| 3.45 | 2.19 | 0.51 | 2.38 | 0.68 | 1.69 | 0.17 | 0.25 | 4.91 | 2.02 | 4.53 |
| 3.55 | 2.09 | 0.54 | 2.42 | 0.70 | 1.14 | 0.34 | 0.73 | 4.44 | 1.18 | 1.68 |
| 3.65 | 2.20 | 0.60 | 2.55 | 0.64 | 0.71 | 0.72 | 1.86 | 4.26 | 0.50 | 0.45 |
| 3.75 | 1.91 | 0.67 | 2.62 | 0.65 | 0.65 | 1.38 | 3.25 | 3.96 | 0.25 | 0.12 |
| 3.85 | 1.92 | 0.73 | 2.82 | 0.62 | 0.80 | 1.88 | 4.18 | 3.24 | 0.09 | 0.02 |
| 3.95 | 1.87 | 0.76 | 2.76 | 0.68 | 0.98 | 2.14 | 3.84 | 2.33 | 0.02 | 0 |
| 4.05 | 1.88 | 0.80 | 2.43 | 0.74 | 0.99 | 1.82 | 2.59 | 1.24 | 0 | 0 |
| 4.15 | 1.83 | 0.87 | 2.17 | 0.73 | 0.86 | 1.22 | 1.26 | 0.56 | 0 | 0 |
| 4.25 | 1.89 | 0.92 | 1.78 | 0.66 | 0.63 | 0.73 | 0.44 | 0.32 | 0.01 | 0.04 |
| 4.35 | 1.84 | 0.93 | 1.24 | 0.46 | 0.45 | 0.55 | 0.17 | 0.38 | 0.04 | 0.17 |
| 4.45 | 1.68 | 1.06 | 0.91 | 0.28 | 0.46 | 0.50 | 0.06 | 1.05 | 0.13 | 0.50 |
| 4.55 | 1.63 | 1.05 | 0.74 | 0.26 | 0.56 | 0.48 | 0.05 | 1.82 | 0.22 | 1.22 |
| 4.65 | 1.59 | 1.08 | 0.73 | 0.24 | 0.69 | 0.48 | 0.12 | 2.19 | 0.31 | 2.04 |
| 4.75 | 1.49 | 1.06 | 0.77 | 0.25 | 0.76 | 0.47 | 0.35 | 2.44 | 0.37 | 1.74 |
| 4.85 | 1.43 | 0.99 | 0.96 | 0.31 | 0.78 | 0.57 | 0.89 | 1.92 | 0.23 | 1.08 |
| 4.95 | 1.30 | 0.89 | 1.18 | 0.39 | 0.94 | 0.78 | 1.67 | 1.01 | 0.13 | 0.45 |
| 5.05 | 1.23 | 0.80 | 1.48 | 0.46 | 1.32 | 1.13 | 2.17 | 0.47 | 0.13 | 0.10 |
| 5.15 | 1.21 | 0.72 | 1.55 | 0.60 | 1.64 | 1.23 | 1.98 | 0.19 | 0.15 | 0.02 |
| 5.25 | 1.18 | 0.69 | 1.57 | 0.78 | 1.78 | 1.12 | 1.38 | 0.04 | 0.23 | 0.01 |
| 5.35 | 1.21 | 0.69 | 1.52 | 0.93 | 1.70 | 0.95 | 0.79 | 0.04 | 0.37 | 0.13 |
| 5.45 | 1.30 | 0.72 | 1.52 | 0.98 | 1.57 | 0.81 | 0.39 | 0.05 | 0.72 | 0.64 |
| 5.55 | 1.37 | 0.81 | 1.35 | 1.01 | 1.52 | 0.73 | 0.20 | 0.18 | 1.34 | 2.05 |
| 5.65 | 1.39 | 0.85 | 1.25 | 0.98 | 1.57 | 0.72 | 0.21 | 0.47 | 2.12 | 3.65 |
| 5.75 | 1.49 | 0.90 | 1.22 | 0.98 | 1.51 | 0.69 | 0.39 | 1.09 | 2.62 | 4.22 |
| 5.85 | 1.40 | 0.94 | 1.08 | 0.95 | 1.23 | 0.77 | 0.87 | 2.04 | 2.46 | 2.98 |
| 5.95 | 1.51 | 0.96 | 1.07 | 0.99 | 0.91 | 0.95 | 1.46 | 2.52 | 1.72 | 1.46 |

At 750 K:

| r (Å) | H–H | H–Li | H–N | H–O | Li–Li | Li–N | Li–O | N–N | N–O | O–O |
| --- | --- | --- | --- | --- | --- | --- | --- | --- | --- | --- |
| 0.95 | 0 | 0 | 16.70 | 0 | 0 | 0 | 0 | 0 | 0 | 0 |
| 1.05 | 0 | 0 | 44.25 | 0 | 0 | 0 | 0 | 0 | 0 | 0 |
| 1.15 | 0 | 0 | 2.46 | 0 | 0 | 0 | 0 | 0 | 0 | 0 |
| 1.25 | 0 | 0 | 0 | 0 | 0 | 0 | 0 | 0 | 0 | 0 |
| 1.35 | 0.23 | 0 | 0 | 0 | 0 | 0 | 0 | 0 | 0 | 0 |
| 1.45 | 2.60 | 0 | 0 | 0 | 0 | 0 | 0 | 0 | 0 | 0 |
| 1.55 | 6.10 | 0.01 | 0 | 0 | 0 | 0 | 0.02 | 0 | 0 | 0 |
| 1.65 | 4.43 | 0.07 | 0 | 0 | 0 | 0.02 | 0.27 | 0 | 0 | 0 |
| 1.75 | 1.74 | 0.20 | 0.01 | 0 | 0 | 0.21 | 2.01 | 0 | 0 | 0 |
| 1.85 | 1.40 | 0.37 | 0 | 0 | 0.01 | 1.01 | 4.84 | 0 | 0 | 0 |
| 1.95 | 1.64 | 0.60 | 0.05 | 0 | 0.11 | 2.27 | 5.97 | 0 | 0 | 0 |
| 2.05 | 2.11 | 0.74 | 0.08 | 0 | 0.48 | 2.77 | 5.17 | 0 | 0 | 0 |
| 2.15 | 2.15 | 0.93 | 0.25 | 0 | 1.31 | 2.39 | 3.21 | 0 | 0 | 0 |
| 2.25 | 2.55 | 0.90 | 0.54 | 0.01 | 2.35 | 1.66 | 1.91 | 0 | 0 | 0 |
| 2.35 | 2.55 | 0.92 | 0.85 | 0.02 | 2.87 | 1.03 | 0.93 | 0 | 0 | 0 |
| 2.45 | 2.79 | 0.85 | 1.36 | 0.03 | 2.36 | 0.59 | 0.49 | 0 | 0 | 0 |
| 2.55 | 2.85 | 0.75 | 1.74 | 0.04 | 1.60 | 0.38 | 0.25 | 0 | 0 | 0 |
| 2.65 | 2.45 | 0.73 | 2.04 | 0.06 | 0.94 | 0.20 | 0.12 | 0 | 0 | 0 |
| 2.75 | 2.55 | 0.65 | 2.38 | 0.08 | 0.66 | 0.13 | 0.07 | 0.06 | 0 | 0 |
| 2.85 | 2.59 | 0.71 | 2.52 | 0.13 | 0.61 | 0.09 | 0.03 | 0.21 | 0.01 | 0.05 |
| 2.95 | 2.38 | 0.65 | 2.97 | 0.18 | 0.80 | 0.07 | 0.02 | 0.95 | 0.16 | 0.31 |
| 3.05 | 2.49 | 0.64 | 2.82 | 0.28 | 1.16 | 0.08 | 0.02 | 1.96 | 0.47 | 1.60 |
| 3.15 | 2.52 | 0.49 | 3.02 | 0.39 | 1.51 | 0.07 | 0.03 | 3.53 | 1.12 | 4.45 |
| 3.25 | 2.54 | 0.49 | 2.86 | 0.42 | 1.81 | 0.13 | 0.08 | 4.31 | 1.82 | 6.83 |
| 3.35 | 2.41 | 0.46 | 2.71 | 0.55 | 1.78 | 0.14 | 0.18 | 4.83 | 2.16 | 7.57 |
| 3.45 | 2.35 | 0.47 | 2.55 | 0.67 | 1.57 | 0.21 | 0.43 | 4.42 | 2.08 | 5.02 |
| 3.55 | 2.36 | 0.51 | 2.64 | 0.66 | 1.27 | 0.45 | 0.93 | 4.20 | 1.63 | 2.74 |
| 3.65 | 2.02 | 0.54 | 2.55 | 0.64 | 1.00 | 0.65 | 1.76 | 3.59 | 0.99 | 1.12 |
| 3.75 | 1.94 | 0.54 | 2.55 | 0.69 | 0.89 | 1.01 | 2.72 | 3.26 | 0.56 | 0.34 |
| 3.85 | 1.99 | 0.60 | 2.72 | 0.66 | 0.86 | 1.38 | 3.46 | 3.17 | 0.25 | 0.06 |
| 3.95 | 1.86 | 0.68 | 2.90 | 0.64 | 0.92 | 1.62 | 3.33 | 2.53 | 0.12 | 0.02 |
| 4.05 | 1.88 | 0.74 | 2.54 | 0.67 | 0.90 | 1.56 | 2.73 | 2.11 | 0.05 | 0 |
| 4.15 | 1.75 | 0.82 | 2.33 | 0.67 | 0.82 | 1.35 | 1.74 | 1.59 | 0.02 | 0.01 |
| 4.25 | 1.82 | 0.88 | 1.86 | 0.62 | 0.65 | 1.00 | 0.89 | 1.20 | 0.02 | 0.05 |
| 4.35 | 1.68 | 0.96 | 1.55 | 0.47 | 0.61 | 0.77 | 0.42 | 1.12 | 0.03 | 0.20 |
| 4.45 | 1.68 | 0.97 | 1.13 | 0.39 | 0.56 | 0.56 | 0.22 | 1.12 | 0.04 | 0.54 |
| 4.55 | 1.71 | 0.99 | 0.96 | 0.28 | 0.62 | 0.50 | 0.15 | 1.55 | 0.15 | 1.15 |
| 4.65 | 1.65 | 1.06 | 0.91 | 0.24 | 0.70 | 0.48 | 0.22 | 1.81 | 0.23 | 1.52 |
| 4.75 | 1.59 | 1.06 | 0.85 | 0.20 | 0.81 | 0.59 | 0.45 | 1.90 | 0.29 | 1.69 |
| 4.85 | 1.48 | 1.00 | 0.90 | 0.26 | 0.89 | 0.71 | 0.90 | 1.71 | 0.26 | 1.25 |
| 4.95 | 1.38 | 0.96 | 1.05 | 0.35 | 1.02 | 0.86 | 1.40 | 1.19 | 0.20 | 0.73 |
| 5.05 | 1.38 | 0.89 | 1.20 | 0.47 | 1.21 | 0.94 | 1.73 | 0.81 | 0.17 | 0.27 |
| 5.15 | 1.31 | 0.83 | 1.37 | 0.52 | 1.46 | 1.06 | 1.76 | 0.43 | 0.14 | 0.09 |
| 5.25 | 1.24 | 0.78 | 1.49 | 0.66 | 1.58 | 1.01 | 1.48 | 0.24 | 0.19 | 0.07 |
| 5.35 | 1.34 | 0.74 | 1.49 | 0.78 | 1.61 | 0.93 | 1.01 | 0.15 | 0.31 | 0.20 |
| 5.45 | 1.29 | 0.73 | 1.49 | 0.88 | 1.57 | 0.85 | 0.64 | 0.12 | 0.63 | 0.68 |
| 5.55 | 1.33 | 0.75 | 1.45 | 0.92 | 1.53 | 0.80 | 0.40 | 0.31 | 1.15 | 1.67 |
| 5.65 | 1.40 | 0.80 | 1.41 | 0.99 | 1.47 | 0.72 | 0.34 | 0.46 | 1.70 | 2.98 |
| 5.75 | 1.36 | 0.82 | 1.32 | 0.96 | 1.38 | 0.78 | 0.49 | 0.97 | 2.08 | 3.48 |
| 5.85 | 1.35 | 0.89 | 1.25 | 0.96 | 1.22 | 0.83 | 0.83 | 1.34 | 2.17 | 3.22 |
| 5.95 | 1.38 | 0.89 | 1.17 | 0.93 | 0.97 | 0.94 | 1.23 | 1.82 | 1.91 | 2.18 |

At 950 K:

| r (Å) | H–H | H–Li | H–N | H–O | Li–Li | Li–N | Li–O | N–N | N–O | O–O |
| --- | --- | --- | --- | --- | --- | --- | --- | --- | --- | --- |
| 0.85 | 0 | 0 | 0.10 | 0 | 0 | 0 | 0 | 0 | 0 | 0 |
| 0.95 | 0 | 0 | 20.08 | 0 | 0 | 0 | 0 | 0 | 0 | 0 |
| 1.05 | 0 | 0 | 40.66 | 0 | 0 | 0 | 0 | 0 | 0 | 0 |
| 1.15 | 0 | 0 | 4.63 | 0 | 0 | 0 | 0 | 0 | 0 | 0 |
| 1.25 | 0 | 0 | 0.05 | 0 | 0 | 0 | 0 | 0 | 0 | 0 |
| 1.35 | 0.79 | 0 | 0 | 0 | 0 | 0 | 0 | 0 | 0 | 0 |
| 1.45 | 2.34 | 0.01 | 0 | 0 | 0 | 0 | 0 | 0 | 0 | 0 |
| 1.55 | 5.55 | 0.05 | 0 | 0 | 0 | 0 | 0.03 | 0 | 0 | 0 |
| 1.65 | 4.49 | 0.11 | 0 | 0 | 0 | 0.02 | 0.48 | 0 | 0 | 0 |
| 1.75 | 2.27 | 0.22 | 0 | 0 | 0 | 0.29 | 2.30 | 0 | 0 | 0 |
| 1.85 | 1.30 | 0.40 | 0.02 | 0 | 0.04 | 1.23 | 4.76 | 0 | 0 | 0 |
| 1.95 | 1.45 | 0.57 | 0.08 | 0 | 0.15 | 2.07 | 5.44 | 0 | 0 | 0 |
| 2.05 | 1.79 | 0.70 | 0.21 | 0 | 0.57 | 2.29 | 4.60 | 0 | 0 | 0 |
| 2.15 | 1.84 | 0.90 | 0.32 | 0.02 | 1.23 | 2.16 | 3.34 | 0 | 0 | 0 |
| 2.25 | 2.36 | 0.85 | 0.54 | 0.01 | 2.10 | 1.58 | 2.01 | 0 | 0 | 0 |
| 2.35 | 2.20 | 0.92 | 0.77 | 0.01 | 2.35 | 1.08 | 1.12 | 0 | 0 | 0 |
| 2.45 | 2.36 | 0.87 | 1.19 | 0.02 | 2.27 | 0.72 | 0.68 | 0 | 0 | 0 |
| 2.55 | 2.32 | 0.84 | 1.55 | 0.04 | 1.71 | 0.49 | 0.39 | 0 | 0 | 0 |
| 2.65 | 2.51 | 0.77 | 1.76 | 0.05 | 1.22 | 0.40 | 0.22 | 0.02 | 0 | 0 |
| 2.75 | 2.49 | 0.74 | 2.06 | 0.11 | 0.96 | 0.22 | 0.12 | 0.19 | 0.01 | 0.01 |
| 2.85 | 2.75 | 0.71 | 2.54 | 0.19 | 0.85 | 0.22 | 0.10 | 0.44 | 0.02 | 0.10 |
| 2.95 | 2.68 | 0.65 | 2.42 | 0.18 | 0.95 | 0.15 | 0.07 | 1.20 | 0.18 | 0.46 |
| 3.05 | 2.65 | 0.62 | 2.76 | 0.29 | 1.11 | 0.14 | 0.07 | 1.92 | 0.37 | 1.69 |
| 3.15 | 2.54 | 0.57 | 2.71 | 0.40 | 1.39 | 0.15 | 0.11 | 2.74 | 0.92 | 3.94 |
| 3.25 | 2.56 | 0.46 | 2.99 | 0.41 | 1.55 | 0.19 | 0.15 | 3.76 | 1.56 | 5.82 |
| 3.35 | 2.42 | 0.46 | 2.74 | 0.49 | 1.59 | 0.21 | 0.29 | 4.23 | 1.96 | 6.68 |
| 3.45 | 2.34 | 0.46 | 2.62 | 0.55 | 1.48 | 0.27 | 0.55 | 4.16 | 1.99 | 5.42 |
| 3.55 | 2.29 | 0.47 | 2.61 | 0.60 | 1.30 | 0.37 | 0.95 | 4.18 | 1.52 | 3.42 |
| 3.65 | 2.14 | 0.49 | 2.73 | 0.63 | 1.12 | 0.60 | 1.55 | 3.48 | 1.24 | 1.82 |
| 3.75 | 2.08 | 0.54 | 2.76 | 0.70 | 0.99 | 0.85 | 2.20 | 3.07 | 0.81 | 0.79 |
| 3.85 | 1.89 | 0.58 | 2.65 | 0.63 | 0.90 | 1.12 | 2.81 | 3.18 | 0.43 | 0.30 |
| 3.95 | 1.92 | 0.66 | 2.53 | 0.70 | 0.91 | 1.35 | 3.00 | 2.56 | 0.27 | 0.11 |
| 4.05 | 1.87 | 0.72 | 2.58 | 0.72 | 0.87 | 1.31 | 2.70 | 2.32 | 0.12 | 0.04 |
| 4.15 | 1.83 | 0.79 | 2.30 | 0.69 | 0.81 | 1.26 | 2.04 | 1.96 | 0.07 | 0.04 |
| 4.25 | 1.73 | 0.84 | 1.94 | 0.62 | 0.75 | 1.10 | 1.37 | 1.80 | 0.04 | 0.09 |
| 4.35 | 1.73 | 0.88 | 1.81 | 0.49 | 0.66 | 0.89 | 0.76 | 1.45 | 0.07 | 0.24 |
| 4.45 | 1.73 | 0.91 | 1.47 | 0.44 | 0.65 | 0.69 | 0.46 | 1.48 | 0.08 | 0.46 |
| 4.55 | 1.77 | 1.01 | 1.23 | 0.32 | 0.68 | 0.58 | 0.29 | 1.67 | 0.12 | 0.84 |
| 4.65 | 1.59 | 1.02 | 1.02 | 0.27 | 0.72 | 0.61 | 0.34 | 1.52 | 0.15 | 1.25 |
| 4.75 | 1.55 | 1.03 | 1.05 | 0.25 | 0.81 | 0.61 | 0.51 | 1.45 | 0.20 | 1.48 |
| 4.85 | 1.54 | 1.00 | 1.01 | 0.26 | 0.94 | 0.69 | 0.82 | 1.31 | 0.25 | 1.30 |
| 4.95 | 1.40 | 0.97 | 0.98 | 0.34 | 1.02 | 0.83 | 1.16 | 1.54 | 0.22 | 0.99 |
| 5.05 | 1.45 | 0.92 | 1.13 | 0.43 | 1.17 | 0.95 | 1.48 | 0.96 | 0.19 | 0.56 |
| 5.15 | 1.32 | 0.84 | 1.23 | 0.48 | 1.30 | 0.96 | 1.59 | 0.74 | 0.19 | 0.25 |
| 5.25 | 1.38 | 0.83 | 1.28 | 0.58 | 1.42 | 1.03 | 1.45 | 0.51 | 0.19 | 0.17 |
| 5.35 | 1.34 | 0.80 | 1.37 | 0.70 | 1.52 | 0.98 | 1.14 | 0.47 | 0.31 | 0.28 |
| 5.45 | 1.30 | 0.76 | 1.39 | 0.75 | 1.55 | 0.90 | 0.84 | 0.30 | 0.57 | 0.63 |
| 5.55 | 1.29 | 0.78 | 1.48 | 0.82 | 1.51 | 0.79 | 0.61 | 0.37 | 0.95 | 1.31 |
| 5.65 | 1.33 | 0.78 | 1.35 | 0.91 | 1.43 | 0.74 | 0.51 | 0.55 | 1.36 | 2.24 |
| 5.75 | 1.28 | 0.80 | 1.35 | 0.93 | 1.36 | 0.74 | 0.55 | 0.83 | 1.70 | 3.00 |
| 5.85 | 1.34 | 0.84 | 1.31 | 0.94 | 1.22 | 0.84 | 0.76 | 1.07 | 1.93 | 3.08 |
| 5.95 | 1.30 | 0.87 | 1.23 | 1.00 | 1.04 | 0.91 | 1.02 | 1.29 | 1.88 | 2.51 |

At 1175 K:

| r (Å) | H–H | H–Li | H–N | H–O | Li–Li | Li–N | Li–O | N–N | N–O | O–O |
| --- | --- | --- | --- | --- | --- | --- | --- | --- | --- | --- |
| 0.85 | 0 | 0 | 0.05 | 0 | 0 | 0 | 0 | 0 | 0 | 0 |
| 0.95 | 0 | 0 | 20.77 | 0 | 0 | 0 | 0 | 0 | 0 | 0 |
| 1.05 | 0 | 0 | 40.65 | 0 | 0 | 0 | 0 | 0 | 0 | 0 |
| 1.15 | 0.03 | 0 | 5.60 | 0 | 0 | 0 | 0 | 0 | 0 | 0 |
| 1.25 | 0.05 | 0 | 0.10 | 0 | 0 | 0 | 0 | 0 | 0 | 0 |
| 1.35 | 0.69 | 0 | 0 | 0 | 0 | 0 | 0 | 0 | 0 | 0 |
| 1.45 | 2.73 | 0.01 | 0 | 0 | 0 | 0 | 0 | 0 | 0 | 0 |
| 1.55 | 5.18 | 0.06 | 0 | 0 | 0 | 0 | 0.06 | 0 | 0 | 0 |
| 1.65 | 4.59 | 0.11 | 0 | 0 | 0 | 0.04 | 0.83 | 0 | 0 | 0 |
| 1.75 | 2.28 | 0.27 | 0 | 0 | 0.01 | 0.34 | 2.76 | 0 | 0 | 0 |
| 1.85 | 1.43 | 0.42 | 0.03 | 0 | 0.05 | 1.27 | 4.56 | 0 | 0 | 0 |
| 1.95 | 1.40 | 0.64 | 0.05 | 0.01 | 0.18 | 1.97 | 4.94 | 0 | 0 | 0 |
| 2.05 | 1.37 | 0.69 | 0.14 | 0 | 0.61 | 2.32 | 4.22 | 0 | 0 | 0 |
| 2.15 | 2.00 | 0.85 | 0.43 | 0 | 1.17 | 1.96 | 3.02 | 0 | 0 | 0 |
| 2.25 | 2.07 | 0.89 | 0.50 | 0.02 | 1.83 | 1.41 | 2.05 | 0 | 0 | 0 |
| 2.35 | 1.91 | 0.91 | 0.96 | 0.05 | 2.13 | 1.16 | 1.29 | 0 | 0 | 0 |
| 2.45 | 2.08 | 0.87 | 1.35 | 0.04 | 2.08 | 0.72 | 0.77 | 0 | 0 | 0 |
| 2.55 | 2.41 | 0.83 | 1.50 | 0.08 | 1.83 | 0.54 | 0.51 | 0.02 | 0 | 0 |
| 2.65 | 2.39 | 0.79 | 1.59 | 0.08 | 1.41 | 0.42 | 0.36 | 0.04 | 0.01 | 0 |
| 2.75 | 2.35 | 0.74 | 1.81 | 0.16 | 1.17 | 0.35 | 0.24 | 0.22 | 0.01 | 0.04 |
| 2.85 | 2.15 | 0.77 | 2.18 | 0.16 | 1.05 | 0.31 | 0.15 | 0.48 | 0.08 | 0.22 |
| 2.95 | 2.40 | 0.72 | 2.33 | 0.24 | 1.07 | 0.22 | 0.14 | 1.04 | 0.24 | 0.72 |
| 3.05 | 2.44 | 0.64 | 2.64 | 0.27 | 1.20 | 0.21 | 0.14 | 1.71 | 0.52 | 1.71 |
| 3.15 | 2.47 | 0.55 | 2.50 | 0.37 | 1.21 | 0.19 | 0.16 | 3.25 | 0.86 | 3.50 |
| 3.25 | 2.66 | 0.51 | 2.65 | 0.41 | 1.35 | 0.25 | 0.25 | 3.48 | 1.38 | 5.13 |
| 3.35 | 2.42 | 0.48 | 2.50 | 0.50 | 1.39 | 0.24 | 0.38 | 4.26 | 1.60 | 5.73 |
| 3.45 | 2.44 | 0.46 | 2.63 | 0.51 | 1.40 | 0.30 | 0.62 | 3.72 | 1.58 | 5.19 |
| 3.55 | 2.49 | 0.52 | 2.80 | 0.59 | 1.25 | 0.42 | 0.98 | 3.80 | 1.61 | 3.84 |
| 3.65 | 2.34 | 0.46 | 2.75 | 0.63 | 1.18 | 0.53 | 1.40 | 3.07 | 1.30 | 2.39 |
| 3.75 | 2.13 | 0.52 | 2.66 | 0.70 | 1.07 | 0.78 | 1.99 | 3.08 | 0.88 | 1.42 |
| 3.85 | 1.99 | 0.58 | 2.81 | 0.70 | 0.98 | 0.96 | 2.39 | 3.18 | 0.65 | 0.62 |
| 3.95 | 1.97 | 0.63 | 2.74 | 0.65 | 0.94 | 1.11 | 2.61 | 2.46 | 0.39 | 0.29 |
| 4.05 | 1.95 | 0.66 | 2.59 | 0.68 | 0.87 | 1.16 | 2.46 | 2.60 | 0.21 | 0.13 |
| 4.15 | 1.89 | 0.76 | 2.33 | 0.66 | 0.79 | 1.21 | 2.10 | 2.19 | 0.17 | 0.08 |
| 4.25 | 1.77 | 0.81 | 2.04 | 0.59 | 0.74 | 1.09 | 1.55 | 1.95 | 0.08 | 0.12 |
| 4.35 | 1.79 | 0.87 | 1.75 | 0.54 | 0.73 | 0.98 | 1.07 | 1.79 | 0.06 | 0.22 |
| 4.45 | 1.72 | 0.95 | 1.62 | 0.44 | 0.74 | 0.76 | 0.71 | 1.70 | 0.09 | 0.50 |
| 4.55 | 1.68 | 0.93 | 1.35 | 0.36 | 0.73 | 0.75 | 0.53 | 1.45 | 0.11 | 0.73 |
| 4.65 | 1.63 | 0.95 | 1.28 | 0.28 | 0.79 | 0.66 | 0.50 | 1.57 | 0.13 | 1.02 |
| 4.75 | 1.61 | 0.98 | 1.05 | 0.30 | 0.86 | 0.67 | 0.59 | 1.52 | 0.19 | 1.31 |
| 4.85 | 1.52 | 0.99 | 1.05 | 0.29 | 0.89 | 0.73 | 0.80 | 1.58 | 0.22 | 1.33 |
| 4.95 | 1.45 | 0.94 | 1.14 | 0.34 | 1.07 | 0.79 | 1.05 | 1.24 | 0.18 | 0.97 |
| 5.05 | 1.45 | 0.93 | 1.06 | 0.40 | 1.16 | 0.86 | 1.27 | 0.91 | 0.23 | 0.67 |
| 5.15 | 1.40 | 0.87 | 1.15 | 0.48 | 1.23 | 0.97 | 1.40 | 0.83 | 0.21 | 0.45 |
| 5.25 | 1.37 | 0.83 | 1.22 | 0.54 | 1.39 | 0.91 | 1.32 | 0.68 | 0.25 | 0.33 |
| 5.35 | 1.34 | 0.84 | 1.22 | 0.62 | 1.41 | 0.95 | 1.17 | 0.53 | 0.38 | 0.39 |
| 5.45 | 1.37 | 0.82 | 1.35 | 0.68 | 1.44 | 0.89 | 0.96 | 0.52 | 0.55 | 0.65 |
| 5.55 | 1.27 | 0.84 | 1.37 | 0.76 | 1.42 | 0.82 | 0.79 | 0.63 | 0.83 | 1.17 |
| 5.65 | 1.27 | 0.80 | 1.33 | 0.85 | 1.37 | 0.80 | 0.68 | 0.55 | 1.08 | 1.84 |
| 5.75 | 1.31 | 0.84 | 1.39 | 0.89 | 1.31 | 0.80 | 0.68 | 0.70 | 1.41 | 2.47 |
| 5.85 | 1.35 | 0.83 | 1.38 | 0.92 | 1.22 | 0.81 | 0.78 | 0.94 | 1.62 | 2.69 |
| 5.95 | 1.29 | 0.83 | 1.30 | 0.93 | 1.09 | 0.86 | 0.92 | 1.19 | 1.75 | 2.46 |

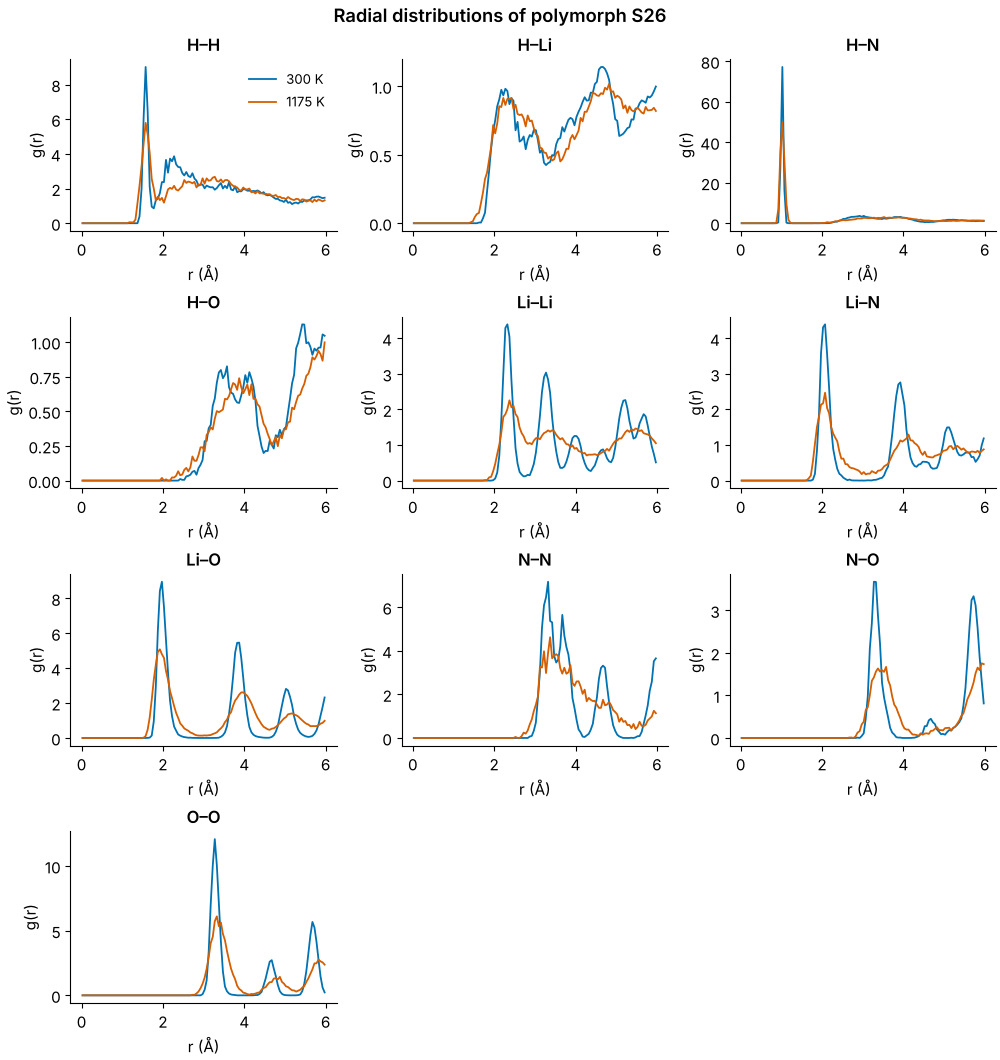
The radial distribution of each pair of elements in polymorph S26, at 300 and 1175 K.

The number of neighbours is the integral of 4πr²ρ g(r) out to the minimum after the first peak, on the finer steps. A peak under 0.8 doesn't count, and a pair is left out unless g(r), smoothed, then falls to under 1 and under 0.6 of the peak within the range gathered.

| T (K) | Pair | Peak (Å) | Height | Minimum (Å) | Of the second round the first | Of the first round the second |
| --- | --- | --- | --- | --- | --- | --- |
| 300 | H–Li | 2.27 | 1.0 | 3.35 | 5.44 | 2.18 |
| 525 | H–Li | 2.23 | 1.0 | 3.35 | 5.32 | 2.13 |
| 750 | H–Li | 2.18 | 1.0 | 3.40 | 5.54 | 2.21 |
| 950 | H–Li | 2.43 | 0.9 | 3.45 | 5.65 | 2.26 |
| 1175 | H–Li | 2.43 | 0.9 | 3.45 | 5.67 | 2.27 |
| 300 | H–N | 1.03 | 77.2 | 1.30 | 1.00 | 2.00 |
| 525 | H–N | 1.03 | 63.5 | 1.35 | 1.00 | 2.00 |
| 750 | H–N | 1.03 | 60.2 | 1.35 | 1.00 | 2.00 |
| 950 | H–N | 1.03 | 51.4 | 1.40 | 1.00 | 2.00 |
| 1175 | H–N | 1.03 | 50.0 | 1.40 | 1.00 | 2.00 |
| 300 | Li–Li | 2.33 | 4.4 | 2.80 | 5.43 | 5.43 |
| 525 | Li–Li | 2.33 | 3.5 | 2.80 | 5.45 | 5.45 |
| 750 | Li–Li | 2.38 | 2.9 | 2.85 | 5.59 | 5.59 |
| 950 | Li–Li | 2.38 | 2.4 | 2.90 | 5.77 | 5.77 |
| 300 | Li–N | 2.08 | 4.4 | 3.00 | 0.87 | 4.34 |
| 525 | Li–N | 2.08 | 3.7 | 3.05 | 0.87 | 4.35 |
| 750 | Li–N | 2.02 | 2.9 | 3.05 | 0.89 | 4.46 |
| 950 | Li–N | 2.08 | 2.5 | 3.05 | 0.90 | 4.50 |
| 1175 | Li–N | 2.08 | 2.5 | 3.10 | 0.91 | 4.57 |
| 300 | Li–O | 1.98 | 9.0 | 3.00 | 3.13 | 7.83 |
| 525 | Li–O | 1.98 | 7.2 | 3.00 | 3.13 | 7.83 |
| 750 | Li–O | 1.93 | 6.1 | 3.05 | 3.11 | 7.78 |
| 950 | Li–O | 1.93 | 5.6 | 3.00 | 3.09 | 7.73 |
| 1175 | Li–O | 1.93 | 5.1 | 3.00 | 3.07 | 7.66 |
| 525 | N–N | 3.28 | 6.8 | 4.30 | 8.04 | 8.04 |
| 950 | N–N | 3.48 | 4.5 | 5.50 | 12.09 | 12.09 |
| 1175 | N–N | 3.38 | 4.6 | 5.50 | 11.99 | 11.99 |
| 300 | N–O | 3.28 | 3.7 | 4.10 | 4.00 | 2.00 |
| 525 | N–O | 3.33 | 3.0 | 4.10 | 4.00 | 2.00 |
| 750 | N–O | 3.38 | 2.3 | 4.30 | 4.01 | 2.00 |
| 950 | N–O | 3.43 | 2.0 | 4.30 | 4.00 | 2.00 |
| 1175 | N–O | 3.58 | 1.7 | 4.35 | 3.98 | 1.99 |
| 300 | O–O | 3.28 | 12.1 | 3.95 | 10.00 | 10.00 |
| 525 | O–O | 3.28 | 9.2 | 4.10 | 10.00 | 10.00 |
| 750 | O–O | 3.33 | 8.2 | 4.10 | 10.00 | 10.00 |
| 950 | O–O | 3.33 | 6.7 | 4.10 | 9.99 | 9.99 |
| 1175 | O–O | 3.33 | 6.1 | 4.15 | 10.00 | 10.00 |

### Vibrational spectra

Each element's spectrum is the power of the Fourier transform of its velocities, in overlapping windows of 4 ps, with the frequencies corrected for the time step. For comparison the 1080 harmonic modes of the same box were found at 0 K by finite displacements, up to 106.4 THz, and 2 of them are imaginary, down to 0.87i THz. Those are counted as real here. The difference between the two is from expansion and anharmonic motion.

The spectrum of H in 1/THz, smoothed by a Gaussian of σ = 1.20 THz, up to 121.0 THz and without the empty rows:

| THz | Harmonic | 300 K | 525 K | 750 K | 950 K | 1175 K |
| --- | --- | --- | --- | --- | --- | --- |
| 1.00 | 0.003 | 0.003 | 0.002 | 0.003 | 0.003 | 0.004 |
| 3.00 | 0.007 | 0.009 | 0.009 | 0.010 | 0.010 | 0.011 |
| 5.00 | 0.015 | 0.017 | 0.017 | 0.017 | 0.017 | 0.017 |
| 7.00 | 0.020 | 0.021 | 0.020 | 0.021 | 0.020 | 0.020 |
| 9.00 | 0.022 | 0.023 | 0.023 | 0.023 | 0.021 | 0.021 |
| 11.00 | 0.024 | 0.025 | 0.024 | 0.024 | 0.023 | 0.023 |
| 13.00 | 0.025 | 0.027 | 0.025 | 0.024 | 0.023 | 0.024 |
| 15.00 | 0.028 | 0.028 | 0.025 | 0.025 | 0.025 | 0.025 |
| 17.00 | 0.026 | 0.026 | 0.025 | 0.027 | 0.026 | 0.025 |
| 19.00 | 0.024 | 0.027 | 0.027 | 0.027 | 0.026 | 0.025 |
| 21.00 | 0.027 | 0.030 | 0.025 | 0.023 | 0.021 | 0.020 |
| 23.00 | 0.025 | 0.021 | 0.017 | 0.016 | 0.014 | 0.014 |
| 25.00 | 0.015 | 0.009 | 0.009 | 0.010 | 0.010 | 0.010 |
| 27.00 | 0.004 | 0.004 | 0.006 | 0.007 | 0.007 | 0.008 |
| 29.00 | 0.000 | 0.003 | 0.004 | 0.006 | 0.006 | 0.007 |
| 31.00 | 0.000 | 0.002 | 0.003 | 0.005 | 0.005 | 0.006 |
| 33.00 | 0.000 | 0.002 | 0.003 | 0.004 | 0.005 | 0.005 |
| 35.00 | 0.000 | 0.002 | 0.003 | 0.004 | 0.004 | 0.005 |
| 37.00 | 0.000 | 0.002 | 0.003 | 0.004 | 0.004 | 0.004 |
| 39.00 | 0.000 | 0.002 | 0.003 | 0.004 | 0.004 | 0.005 |
| 41.00 | 0.000 | 0.002 | 0.003 | 0.004 | 0.004 | 0.005 |
| 43.00 | 0.001 | 0.003 | 0.003 | 0.005 | 0.005 | 0.005 |
| 45.00 | 0.011 | 0.006 | 0.006 | 0.007 | 0.008 | 0.008 |
| 47.00 | 0.031 | 0.021 | 0.018 | 0.018 | 0.017 | 0.015 |
| 49.00 | 0.031 | 0.031 | 0.025 | 0.022 | 0.018 | 0.016 |
| 51.00 | 0.005 | 0.008 | 0.008 | 0.008 | 0.007 | 0.007 |
| 53.00 | 0.000 | 0.001 | 0.002 | 0.003 | 0.003 | 0.003 |
| 55.00 | 0.000 | 0.001 | 0.001 | 0.002 | 0.002 | 0.002 |
| 57.00 | 0.000 | 0.001 | 0.001 | 0.001 | 0.002 | 0.002 |
| 59.00 | 0.000 | 0.000 | 0.001 | 0.001 | 0.001 | 0.001 |
| 61.00 | 0.000 | 0.000 | 0.001 | 0.001 | 0.001 | 0.001 |
| 63.00 | 0.000 | 0.000 | 0.000 | 0.001 | 0.001 | 0.001 |
| 65.00 | 0.000 | 0.000 | 0.000 | 0.001 | 0.001 | 0.001 |
| 67.00 | 0.000 | 0.000 | 0.000 | 0.000 | 0.000 | 0.001 |
| 77.00 | 0.000 | 0.000 | 0.000 | 0.000 | 0.000 | 0.001 |
| 79.00 | 0.000 | 0.000 | 0.000 | 0.000 | 0.001 | 0.001 |
| 81.00 | 0.000 | 0.000 | 0.000 | 0.001 | 0.001 | 0.001 |
| 83.00 | 0.000 | 0.000 | 0.001 | 0.001 | 0.001 | 0.001 |
| 85.00 | 0.000 | 0.000 | 0.001 | 0.001 | 0.001 | 0.002 |
| 87.00 | 0.000 | 0.000 | 0.001 | 0.001 | 0.002 | 0.002 |
| 89.00 | 0.000 | 0.001 | 0.001 | 0.002 | 0.002 | 0.003 |
| 91.00 | 0.000 | 0.001 | 0.002 | 0.002 | 0.003 | 0.004 |
| 93.00 | 0.000 | 0.001 | 0.002 | 0.003 | 0.004 | 0.005 |
| 95.00 | 0.000 | 0.001 | 0.003 | 0.004 | 0.006 | 0.008 |
| 97.00 | 0.000 | 0.002 | 0.004 | 0.006 | 0.012 | 0.016 |
| 99.00 | 0.000 | 0.003 | 0.011 | 0.017 | 0.025 | 0.027 |
| 101.00 | 0.013 | 0.025 | 0.042 | 0.039 | 0.039 | 0.035 |
| 103.00 | 0.055 | 0.054 | 0.053 | 0.039 | 0.030 | 0.023 |
| 105.00 | 0.061 | 0.039 | 0.024 | 0.015 | 0.011 | 0.009 |
| 107.00 | 0.026 | 0.008 | 0.005 | 0.004 | 0.004 | 0.004 |
| 109.00 | 0.002 | 0.001 | 0.002 | 0.002 | 0.003 | 0.003 |
| 111.00 | 0.000 | 0.001 | 0.001 | 0.002 | 0.002 | 0.002 |
| 113.00 | 0.000 | 0.001 | 0.001 | 0.001 | 0.001 | 0.002 |
| 115.00 | 0.000 | 0.000 | 0.001 | 0.001 | 0.001 | 0.001 |
| 117.00 | 0.000 | 0.000 | 0.001 | 0.001 | 0.001 | 0.001 |
| 119.00 | 0.000 | 0.000 | 0.000 | 0.000 | 0.001 | 0.001 |

The spectrum of Li in 1/THz, smoothed by a Gaussian of σ = 1.20 THz, up to 121.0 THz and without the empty rows:

| THz | Harmonic | 300 K | 525 K | 750 K | 950 K | 1175 K |
| --- | --- | --- | --- | --- | --- | --- |
| 1.00 | 0.001 | 0.001 | 0.002 | 0.004 | 0.008 | 0.011 |
| 3.00 | 0.006 | 0.009 | 0.013 | 0.017 | 0.024 | 0.029 |
| 5.00 | 0.021 | 0.027 | 0.032 | 0.037 | 0.044 | 0.046 |
| 7.00 | 0.043 | 0.045 | 0.049 | 0.052 | 0.053 | 0.053 |
| 9.00 | 0.053 | 0.052 | 0.056 | 0.057 | 0.056 | 0.054 |
| 11.00 | 0.059 | 0.061 | 0.060 | 0.061 | 0.058 | 0.057 |
| 13.00 | 0.066 | 0.068 | 0.065 | 0.063 | 0.060 | 0.057 |
| 15.00 | 0.071 | 0.071 | 0.066 | 0.062 | 0.058 | 0.056 |
| 17.00 | 0.073 | 0.066 | 0.060 | 0.056 | 0.053 | 0.050 |
| 19.00 | 0.057 | 0.050 | 0.047 | 0.042 | 0.040 | 0.037 |
| 21.00 | 0.036 | 0.031 | 0.029 | 0.025 | 0.023 | 0.022 |
| 23.00 | 0.010 | 0.011 | 0.011 | 0.011 | 0.010 | 0.011 |
| 25.00 | 0.001 | 0.003 | 0.004 | 0.005 | 0.005 | 0.006 |
| 27.00 | 0.000 | 0.002 | 0.002 | 0.003 | 0.003 | 0.003 |
| 29.00 | 0.000 | 0.001 | 0.001 | 0.002 | 0.002 | 0.002 |
| 31.00 | 0.000 | 0.000 | 0.001 | 0.001 | 0.001 | 0.001 |
| 33.00 | 0.000 | 0.000 | 0.000 | 0.001 | 0.001 | 0.001 |
| 35.00 | 0.000 | 0.000 | 0.000 | 0.000 | 0.000 | 0.001 |

The spectrum of N in 1/THz, smoothed by a Gaussian of σ = 1.20 THz, up to 121.0 THz and without the empty rows:

| THz | Harmonic | 300 K | 525 K | 750 K | 950 K | 1175 K |
| --- | --- | --- | --- | --- | --- | --- |
| 1.00 | 0.004 | 0.003 | 0.004 | 0.007 | 0.011 | 0.015 |
| 3.00 | 0.021 | 0.026 | 0.031 | 0.040 | 0.052 | 0.060 |
| 5.00 | 0.060 | 0.067 | 0.075 | 0.085 | 0.097 | 0.100 |
| 7.00 | 0.096 | 0.098 | 0.102 | 0.108 | 0.107 | 0.102 |
| 9.00 | 0.104 | 0.104 | 0.101 | 0.093 | 0.079 | 0.072 |
| 11.00 | 0.087 | 0.079 | 0.072 | 0.058 | 0.049 | 0.046 |
| 13.00 | 0.048 | 0.044 | 0.035 | 0.030 | 0.027 | 0.026 |
| 15.00 | 0.019 | 0.018 | 0.016 | 0.016 | 0.015 | 0.015 |
| 17.00 | 0.008 | 0.009 | 0.010 | 0.010 | 0.010 | 0.010 |
| 19.00 | 0.007 | 0.008 | 0.009 | 0.008 | 0.008 | 0.008 |
| 21.00 | 0.007 | 0.007 | 0.007 | 0.006 | 0.005 | 0.005 |
| 23.00 | 0.003 | 0.004 | 0.003 | 0.003 | 0.003 | 0.003 |
| 25.00 | 0.001 | 0.001 | 0.002 | 0.002 | 0.002 | 0.002 |
| 27.00 | 0.000 | 0.001 | 0.001 | 0.001 | 0.001 | 0.001 |
| 29.00 | 0.000 | 0.000 | 0.001 | 0.001 | 0.001 | 0.001 |
| 31.00 | 0.000 | 0.000 | 0.001 | 0.001 | 0.001 | 0.001 |
| 33.00 | 0.000 | 0.000 | 0.000 | 0.001 | 0.001 | 0.001 |
| 35.00 | 0.000 | 0.000 | 0.000 | 0.001 | 0.001 | 0.001 |
| 37.00 | 0.000 | 0.000 | 0.000 | 0.001 | 0.001 | 0.001 |
| 39.00 | 0.000 | 0.000 | 0.000 | 0.001 | 0.001 | 0.001 |
| 41.00 | 0.000 | 0.000 | 0.000 | 0.001 | 0.001 | 0.001 |
| 43.00 | 0.000 | 0.000 | 0.000 | 0.001 | 0.001 | 0.001 |
| 45.00 | 0.002 | 0.001 | 0.001 | 0.001 | 0.001 | 0.001 |
| 47.00 | 0.005 | 0.003 | 0.003 | 0.003 | 0.003 | 0.002 |
| 49.00 | 0.004 | 0.004 | 0.004 | 0.003 | 0.003 | 0.002 |
| 51.00 | 0.001 | 0.001 | 0.001 | 0.001 | 0.001 | 0.001 |
| 93.00 | 0.000 | 0.000 | 0.000 | 0.000 | 0.000 | 0.001 |
| 95.00 | 0.000 | 0.000 | 0.000 | 0.000 | 0.001 | 0.001 |
| 97.00 | 0.000 | 0.000 | 0.000 | 0.001 | 0.001 | 0.002 |
| 99.00 | 0.000 | 0.000 | 0.001 | 0.002 | 0.003 | 0.003 |
| 101.00 | 0.001 | 0.003 | 0.005 | 0.005 | 0.005 | 0.005 |
| 103.00 | 0.006 | 0.007 | 0.007 | 0.005 | 0.004 | 0.003 |
| 105.00 | 0.009 | 0.006 | 0.004 | 0.002 | 0.002 | 0.001 |
| 107.00 | 0.004 | 0.001 | 0.001 | 0.001 | 0.001 | 0.001 |

The spectrum of O in 1/THz, smoothed by a Gaussian of σ = 1.20 THz, up to 121.0 THz and without the empty rows:

| THz | Harmonic | 300 K | 525 K | 750 K | 950 K | 1175 K |
| --- | --- | --- | --- | --- | --- | --- |
| 1.00 | 0.002 | 0.001 | 0.002 | 0.003 | 0.004 | 0.005 |
| 3.00 | 0.009 | 0.010 | 0.013 | 0.014 | 0.019 | 0.022 |
| 5.00 | 0.024 | 0.027 | 0.032 | 0.035 | 0.045 | 0.050 |
| 7.00 | 0.049 | 0.055 | 0.062 | 0.066 | 0.075 | 0.078 |
| 9.00 | 0.076 | 0.085 | 0.093 | 0.095 | 0.093 | 0.092 |
| 11.00 | 0.112 | 0.118 | 0.115 | 0.108 | 0.097 | 0.091 |
| 13.00 | 0.123 | 0.107 | 0.089 | 0.080 | 0.069 | 0.063 |
| 15.00 | 0.055 | 0.043 | 0.037 | 0.038 | 0.036 | 0.036 |
| 17.00 | 0.016 | 0.018 | 0.019 | 0.022 | 0.023 | 0.023 |
| 19.00 | 0.014 | 0.016 | 0.016 | 0.017 | 0.017 | 0.016 |
| 21.00 | 0.014 | 0.013 | 0.012 | 0.011 | 0.011 | 0.010 |
| 23.00 | 0.004 | 0.005 | 0.005 | 0.005 | 0.005 | 0.005 |
| 25.00 | 0.000 | 0.001 | 0.002 | 0.002 | 0.002 | 0.003 |
| 27.00 | 0.000 | 0.001 | 0.001 | 0.001 | 0.001 | 0.002 |
| 29.00 | 0.000 | 0.000 | 0.001 | 0.001 | 0.001 | 0.001 |
| 31.00 | 0.000 | 0.000 | 0.000 | 0.001 | 0.001 | 0.001 |
| 33.00 | 0.000 | 0.000 | 0.000 | 0.000 | 0.000 | 0.001 |

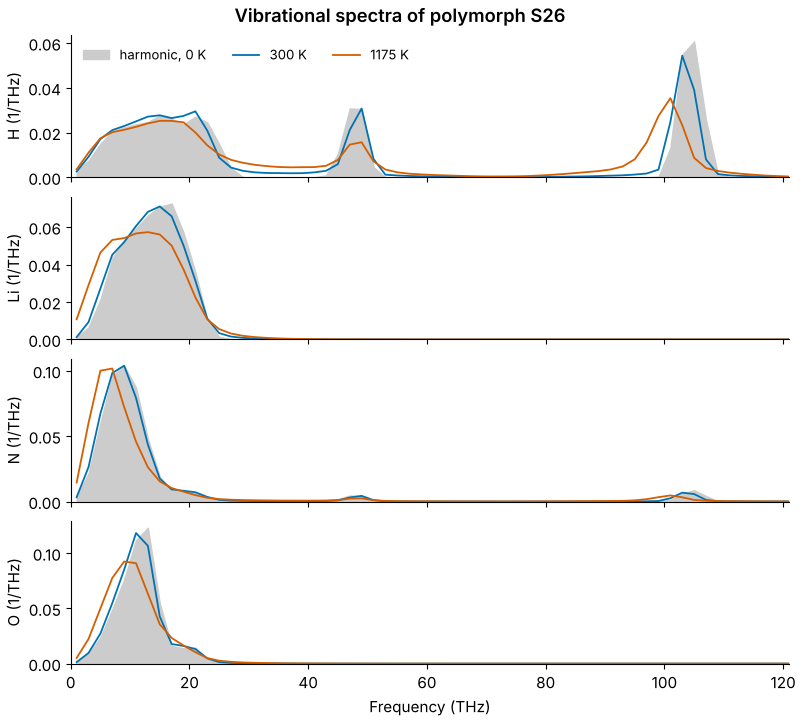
Each element's vibrational spectrum in polymorph S26, from its velocities at 300 and 1175 K, over the harmonic spectrum of the same box at 0 K (grey). Each curve has an area of 1.

Each element's mean frequency is the first moment of its spectrum before smoothing, from 0.2 THz to a quarter above the highest harmonic mode. Broad tails count in it, so it can rise while the peaks fall. The table has it in THz, with the error from the scatter between parts of the run, as a root mean square over the temperatures, and its change from the harmonic one.

| Element | Harmonic | 300 K | 525 K | 750 K | 950 K | 1175 K |
| --- | --- | --- | --- | --- | --- | --- |
| H | 47.93 | 45.11 ± 0.88 (−5.9%) | 47.53 ± 0.88 (−0.8%) | 45.20 ± 0.88 (−5.7%) | 46.56 ± 0.88 (−2.9%) | 46.27 ± 0.88 (−3.5%) |
| Li | 13.67 | 13.49 ± 0.03 (−1.4%) | 13.15 ± 0.03 (−3.9%) | 12.83 ± 0.03 (−6.2%) | 12.40 ± 0.03 (−9.3%) | 12.19 ± 0.03 (−10.9%) |
| N | 14.13 | 13.54 ± 0.22 (−4.2%) | 13.79 ± 0.22 (−2.4%) | 13.00 ± 0.22 (−8.0%) | 12.79 ± 0.22 (−9.5%) | 12.57 ± 0.22 (−11.1%) |
| O | 11.54 | 11.43 ± 0.05 (−1.0%) | 11.15 ± 0.05 (−3.4%) | 11.10 ± 0.05 (−3.8%) | 10.78 ± 0.05 (−6.6%) | 10.63 ± 0.05 (−7.9%) |

## NMR shieldings of Li5H2NO2, polymorph S26

A magnetic field drives currents in the electrons, whose own field at a nucleus is −σB. The shielding tensor σ has principal values σ₁₁ ≤ σ₂₂ ≤ σ₃₃. Their mean is the isotropic shielding, which places a line under fast spinning. The span σ₃₃ − σ₁₁ and the skew, 3(mean − σ₂₂)/span, give the shape of a powder's line at rest. A spectrum shows shifts and not shieldings, δ = σ(reference) − σ, so each reference here is calculated too.

VASP finds the currents by linear response with gauge-including projectors (GIPAW), at a cutoff of 600 eV and with scalar relativity. It has that response neither for hybrids nor with the kinetic-energy density, so the functional is r²SCAN-L, the form of r²SCAN that takes the density's Laplacian in its place, on the structures as r²SCAN+rVV10 relaxed them. Its gaps are too narrow, which tends to stretch the differences between sites. The k-meshes are moved off Γ, which makes them converge faster, and each crystal is run on two. Their difference is the error bar, which leaves out the functional's error, vibrations and spin–orbit coupling.

VASP lists each atom's tensor without and with the field of the sample's own magnetisation. The first is used here, and that field is added for a sphere from the valence electrons' susceptibility, since spherical cores add nothing to another nucleus's isotropic shielding. VASP has two approximations to that susceptibility, and this is the one called vGv, whereas its own second column takes pGv. The tensors are then averaged over the crystal's symmetry, of which VASP may use only a part.

Polymorph S26 has the space group P1 and 60 atoms in its cell.

For reference, Li2O and LiH2N are relaxed in the same way and put through the same calculation. They made up the lowest mixture of competing phases at 0 K in the learned potential of the structure search. DFT may favour another mixture, so a sample that split could hold other phases, with other spectra.

### Li5H2NO2, polymorph S26

Within 0.02 Å its space group is P1, and its cell of 60 atoms has these vectors in Å, which fix x, y and z: a₁ = (4.6268, 0.0000, 0.0000); a₂ = (2.2776, 6.9681, 0.0000); a₃ = (2.2955, 2.3223, 14.4400). Each atom's number in VASP's tables for this cell (a supercell has its own), its site and its fractional coordinates are:

```
  1 H1    0.90975 0.29617 0.45373
  2 H2    0.85349 0.84247 0.55800
  3 H3    0.08031 0.56309 0.44026
  4 H4    0.81252 0.55191 0.56281
  5 H5    0.77854 0.89759 0.42042
  6 H6    0.62561 0.40508 0.56232
  7 H7    0.75556 0.15507 0.42025
  8 H8    0.58269 0.12023 0.55800
  9 H9    0.43798 0.47648 0.44082
 10 H10   0.24046 0.25057 0.56027
 11 H11   0.60232 0.73396 0.45334
 12 H12   0.19378 0.70995 0.55909
 13 Li1   0.83462 0.60063 0.68933
 14 Li2   0.12802 0.39744 0.31483
 15 Li3   0.03303 0.78134 0.15595
 16 Li4   0.79016 0.54994 0.84514
 17 Li5   0.97007 0.75184 0.31186
 18 Li6   0.17669 0.44836 0.15849
 19 Li7   0.95602 0.21604 0.84788
 20 Li8   0.01809 0.26810 0.68817
 21 Li9   0.23924 0.49752 0.00193
 22 Li10  0.73983 0.49737 0.00124
 23 Li11  0.51506 0.27341 0.68949
 24 Li12  0.24189 0.00115 0.49429
 25 Li13  0.67642 0.44732 0.15681
 26 Li14  0.45589 0.21679 0.84553
 27 Li15  0.63623 0.37402 0.31225
 28 Li16  0.84871 0.10683 0.18096
 29 Li17  0.62391 0.88370 0.84447
 30 Li18  0.67619 0.93758 0.68717
 31 Li19  0.90416 0.16169 0.01000
 32 Li20  0.40632 0.16366 0.00252
 33 Li21  0.17861 0.94044 0.67884
 34 Li22  0.47633 0.72624 0.31468
 35 Li23  0.35627 0.11293 0.15842
 36 Li24  0.12484 0.88555 0.84106
 37 Li25  0.30159 0.06074 0.31787
 38 Li26  0.53217 0.77856 0.15831
 39 Li27  0.28997 0.55087 0.84450
 40 Li28  0.33238 0.60695 0.68637
 41 Li29  0.57260 0.83077 0.00176
 42 Li30  0.07285 0.83246 0.99947
 43 N1    0.70309 0.46381 0.60716
 44 N2    0.27481 0.53506 0.39594
 45 N3    0.38030 0.13511 0.59912
 46 N4    0.94534 0.20260 0.40760
 47 N5    0.02987 0.79888 0.59869
 48 N6    0.59703 0.85884 0.40762
 49 O1    0.38144 0.64023 0.07569
 50 O2    0.59775 0.35891 0.92014
 51 O3    0.15043 0.41190 0.76328
 52 O4    0.82792 0.58729 0.23744
 53 O5    0.04462 0.30872 0.07861
 54 O6    0.26762 0.02496 0.91971
 55 O7    0.82139 0.07740 0.76082
 56 O8    0.46992 0.26454 0.23421
 57 O9    0.71698 0.96982 0.07805
 58 O10   0.93245 0.69257 0.91856
 59 O11   0.48136 0.74770 0.76028
 60 O12   0.18931 0.91217 0.23396
```

| Site | Atoms in the cell | Neighbours (within 1.2 times either atom's nearest, as they are or scaled by covalent radii, with no atom but hydrogen between; a cation among anions lists only those) |
| --- | --- | --- |
| H1 | 1 | 1 N at 1.02 Å |
| H2 | 1 | 1 N at 1.02 Å |
| H3 | 1 | 1 N at 1.02 Å |
| H4 | 1 | 1 N at 1.02 Å |
| H5 | 1 | 1 N at 1.02 Å |
| H6 | 1 | 1 N at 1.02 Å |
| H7 | 1 | 1 N at 1.02 Å |
| H8 | 1 | 1 N at 1.02 Å |
| H9 | 1 | 1 N at 1.02 Å |
| H10 | 1 | 1 N at 1.02 Å |
| H11 | 1 | 1 N at 1.02 Å |
| H12 | 1 | 1 N at 1.02 Å |
| Li1 | 1 | 2 O at 1.94–1.97 Å; 2 N at 1.99–2.10 Å |
| Li2 | 1 | 2 O at 1.95–1.96 Å; 2 N at 2.02–2.06 Å |
| Li3 | 1 | 4 O at 1.98–2.05 Å |
| Li4 | 1 | 4 O at 1.95–2.07 Å |
| Li5 | 1 | 2 O at 1.89–2.08 Å; 2 N at 2.11 Å |
| Li6 | 1 | 4 O at 1.91–2.04 Å |
| Li7 | 1 | 4 O at 1.95–2.06 Å |
| Li8 | 1 | 2 O at 1.95–1.96 Å; 2 N at 2.05–2.07 Å |
| Li9 | 1 | 4 O at 1.95–2.04 Å |
| Li10 | 1 | 4 O at 1.97–2.03 Å |
| Li11 | 1 | 2 O at 1.95–1.97 Å; 2 N at 1.99–2.10 Å |
| Li12 | 1 | 4 N at 2.06–2.25 Å |
| Li13 | 1 | 4 O at 1.97–2.04 Å |
| Li14 | 1 | 4 O at 1.95–2.06 Å |
| Li15 | 1 | 2 O at 1.90–2.08 Å; 2 N at 2.10 Å |
| Li16 | 1 | 4 O at 1.92–2.23 Å |
| Li17 | 1 | 4 O at 1.96–2.04 Å |
| Li18 | 1 | 2 O at 1.95 Å; 2 N at 2.06 Å |
| Li19 | 1 | 4 O at 1.92–2.10 Å |
| Li20 | 1 | 4 O at 1.98–2.02 Å |
| Li21 | 1 | 2 O at 2.01 Å; 2 N at 2.03 Å |
| Li22 | 1 | 2 O at 1.94–1.96 Å; 2 N at 2.02–2.06 Å |
| Li23 | 1 | 4 O at 1.95–2.03 Å |
| Li24 | 1 | 4 O at 1.98–2.00 Å |
| Li25 | 1 | 2 O at 2.02 Å; 2 N at 2.09 Å |
| Li26 | 1 | 4 O at 1.91–2.05 Å |
| Li27 | 1 | 4 O at 1.96–2.04 Å |
| Li28 | 1 | 2 O at 1.96 Å; 2 N at 2.04–2.06 Å |
| Li29 | 1 | 4 O at 1.95–2.03 Å |
| Li30 | 1 | 4 O at 1.98–2.01 Å |
| N1 | 1 | 2 H at 1.02 Å; 4 Li at 1.99–2.05 Å |
| N2 | 1 | 2 H at 1.02 Å; 4 Li at 2.02–2.11 Å |
| N3 | 1 | 2 H at 1.02 Å; 5 Li at 2.03–2.25 Å |
| N4 | 1 | 2 H at 1.02 Å; 4 Li at 2.06–2.10 Å |
| N5 | 1 | 2 H at 1.02 Å; 5 Li at 2.03–2.25 Å |
| N6 | 1 | 2 H at 1.02 Å; 4 Li at 2.06–2.11 Å |
| O1 | 1 | 8 Li at 1.95–2.05 Å |
| O2 | 1 | 8 Li at 1.95–2.10 Å |
| O3 | 1 | 8 Li at 1.95–2.05 Å |
| O4 | 1 | 8 Li at 1.96–2.08 Å |
| O5 | 1 | 8 Li at 1.92–2.20 Å |
| O6 | 1 | 8 Li at 1.95–2.10 Å |
| O7 | 1 | 8 Li at 1.95–2.06 Å |
| O8 | 1 | 7 Li at 1.90–2.02 Å |
| O9 | 1 | 8 Li at 1.92–2.23 Å |
| O10 | 1 | 8 Li at 1.95–2.04 Å |
| O11 | 1 | 8 Li at 1.94–2.07 Å |
| O12 | 1 | 7 Li at 1.89–2.02 Å |

The main mesh makes the crystal repeat after at least 14.7 Å, with 8 k-points. On it r²SCAN-L's least direct gap is 4.05 eV. VASP's susceptibility, in 10⁻⁶ cm³ per mole of cells, and its tensors, in ppm, are:

```
Approximate magnetic susceptibility, vGv (10^-6 cm^3/mole)
     1       -266.251046         -0.018848         -0.105516
     2         -0.337099       -265.498026          0.082166
     3          0.005707          0.084059       -263.991844

CSA tensor (J. Mason, Solid State Nucl. Magn. Reson. 2, 285 (1993))
  for chemical shielding  (including the isotropic core contribution)
  BDIR labels direction of applied magnetic field (i.e. B0)
  For BDIR==1, B0 along x-axis, etc.
  Induced field listed along cartesian directions for each BDIR
 ------------------------------------------------------------------------------------------
                 EXCLUDING G=0 CONTRIBUTION              INCLUDING G=0 CONTRIBUTION
 ------------------------------------------------------------------------------------------
  ion  BDIR            X           Y           Z                X           Y           Z
          (   iso_shield        span        skew ) (   iso_shield        span        skew )
 ------------------------------------------------------------------------------------------
    1     1      22.6928      2.6239      0.4317          30.2009      2.6263      0.4377
          2       4.3937     27.0301      6.0502           4.4079     34.5286      6.0487
          3       1.2301      6.8270     24.2240           1.2296      6.8250     31.6690
          (      24.6490     14.8767      0.4638 ) (      32.1328     14.8860      0.4621 )
    2     1      27.5314     -3.6641      6.4330          35.0395     -3.6618      6.4390
          2      -3.3549     20.4306     -0.8110          -3.3407     27.9291     -0.8126
          3       7.2247     -1.1808     23.0284           7.2241     -1.1827     30.4734
          (      23.6635     15.9876      0.6482 ) (      31.1473     15.9920      0.6487 )
    3     1      28.7533     -4.4971     -3.4038          36.2614     -4.4947     -3.3978
          2      -4.5762     21.4343      1.6645          -4.5620     28.9329      1.6630
          3      -5.1659      1.9381     24.5897          -5.1665      1.9362     32.0347
          (      24.9258     14.1256      0.5895 ) (      32.4097     14.1041      0.5957 )
    4     1      24.0349      6.2437     -3.1136          31.5430      6.2460     -3.1076
          2       6.6474     22.9844     -3.1132           6.6616     30.4830     -3.1147
          3      -4.2866     -3.8206     23.2637          -4.2872     -3.8225     30.7087
          (      23.4277     15.6584      0.5533 ) (      30.9115     15.6602      0.5576 )
    5     1      30.2975      5.7499      0.8213          37.8056      5.7522      0.8273
          2       5.0234     23.2575     -0.8147           5.0377     30.7560     -0.8162
          3       2.6117     -0.1348     19.4970           2.6111     -0.1367     26.9420
          (      24.3507     14.7928      0.6430 ) (      31.8345     14.8475      0.6412 )
    6     1      23.9216      6.1469      3.0847          31.4297      6.1492      3.0907
          2       6.5870     22.9659      3.2088           6.6013     30.4644      3.2073
          3       4.2488      3.9083     23.3772           4.2482      3.9064     30.8222
          (      23.4216     15.5889      0.5499 ) (      30.9054     15.5912      0.5544 )
    7     1      30.2823      5.7836     -0.7420          37.7904      5.7860     -0.7360
          2       5.0654     23.2853      0.8327           5.0796     30.7839      0.8312
          3      -2.5422      0.1301     19.4884          -2.5427      0.1282     26.9334
          (      24.3520     14.7835      0.6500 ) (      31.8359     14.8323      0.6494 )
    8     1      27.5792     -3.5351     -6.4249          35.0873     -3.5327     -6.4189
          2      -3.2210     20.4891      0.7756          -3.2067     27.9876      0.7741
          3      -7.2259      1.1317     23.1033          -7.2264      1.1298     30.5483
          (      23.7239     15.8634      0.6497 ) (      31.2078     15.8606      0.6497 )
    9     1      28.6057     -4.4805      3.4415          36.1138     -4.4781      3.4475
          2      -4.6073     21.4518     -1.7512          -4.5931     28.9503     -1.7527
          3       5.2043     -2.0281     24.6891           5.2038     -2.0300     32.1341
          (      24.9155     14.1359      0.5893 ) (      32.3994     14.1189      0.5962 )
   10     1      22.7528     -6.0880      2.6830          30.2609     -6.0857      2.6890
          2      -7.0829     24.4696     -5.0019          -7.0687     31.9682     -5.0034
          3       2.6450     -5.5109     21.5172           2.6444     -5.5128     28.9622
          (      22.9132     16.8569      0.6252 ) (      30.3971     16.8461      0.6285 )
   11     1      22.7128      2.6821     -0.4146          30.2209      2.6845     -0.4086
          2       4.4330     27.1191     -6.0052           4.4473     34.6176     -6.0067
          3      -1.1727     -6.7966     24.0975          -1.1733     -6.7985     31.5425
          (      24.6431     14.8936      0.4581 ) (      32.1270     14.9106      0.4554 )
   12     1      22.6266     -5.9215     -2.6997          30.1347     -5.9192     -2.6937
          2      -6.9016     24.4362      5.1324          -6.8874     31.9348      5.1309
          3      -2.6275      5.6262     21.7565          -2.6280      5.6243     29.2015
          (      22.9398     16.7450      0.6175 ) (      30.4237     16.7294      0.6199 )
   13     1      78.7747     -1.8271      0.3470          86.2827     -1.8248      0.3530
          2      -2.0351     78.9532      0.7228          -2.0209     86.4518      0.7212
          3      -0.3157      0.1628     78.9242          -0.3163      0.1609     86.3692
          (      78.8840      3.9667     -0.0299 ) (      86.3679      3.9493     -0.0037 )
   14     1      78.0751     -0.9676     -0.3604          85.5832     -0.9653     -0.3544
          2      -1.8872     77.9431     -0.1433          -1.8729     85.4417     -0.1448
          3       0.2874      0.9194     79.6288           0.2869      0.9175     87.0738
          (      78.5490      3.2973     -0.6216 ) (      86.0329      3.2460     -0.6293 )
   15     1      78.5194      0.0445      0.6567          86.0275      0.0468      0.6627
          2      -0.0080     77.8008      0.5972           0.0062     85.2994      0.5957
          3       0.5531      0.6531     78.5248           0.5526      0.6512     85.9698
          (      78.2817      1.9250      0.1162 ) (      85.7656      1.9170      0.1115 )
   16     1      78.2529      1.8309     -0.1835          85.7610      1.8332     -0.1775
          2       1.8391     78.3014      0.3188           1.8533     85.8000      0.3173
          3      -0.2538      0.2526     78.0553          -0.2544      0.2507     85.5003
          (      78.2032      3.7467      0.0592 ) (      85.6871      3.7641      0.0892 )
   17     1      79.6776      1.7902     -2.8735          87.1857      1.7925     -2.8675
          2       2.6710     77.3103     -0.8388           2.6852     84.8089     -0.8403
          3      -3.3992     -0.7108     80.4264          -3.3998     -0.7127     87.8714
          (      79.1381      8.2119      0.4620 ) (      86.6220      8.2002      0.4642 )
   18     1      77.8150     -1.2646      0.8099          85.3231     -1.2623      0.8159
          2      -1.3196     77.8901      0.2012          -1.3053     85.3886      0.1997
          3       0.8574      0.2196     78.4653           0.8569      0.2177     85.9103
          (      78.0568      3.1001     -0.4072 ) (      85.5407      3.0830     -0.3870 )
   19     1      78.4980     -2.3509     -0.1070          86.0061     -2.3486     -0.1010
          2      -2.2729     78.5969     -0.0164          -2.2586     86.0954     -0.0179
          3      -0.0288     -0.0546     78.0219          -0.0294     -0.0565     85.4669
          (      78.3723      4.6280      0.2253 ) (      85.8561      4.6112      0.2513 )
   20     1      78.7922      1.4207     -0.3883          86.3003      1.4231     -0.3823
          2       2.1451     78.6974     -0.1687           2.1594     86.1960     -0.1702
          3       0.5655     -0.4343     78.5850           0.5650     -0.4362     86.0300
          (      78.6916      3.6246      0.0590 ) (      86.1754      3.6434      0.0882 )
   21     1      78.2237      1.5244     -0.2416          85.7318      1.5267     -0.2356
          2       1.5251     78.1793      0.1843           1.5394     85.6779      0.1828
          3      -0.2467      0.1299     78.2067          -0.2473      0.1280     85.6517
          (      78.2033      3.1034     -0.0499 ) (      85.6871      3.1204     -0.0128 )
   22     1      78.1999     -1.2633      0.2515          85.7079     -1.2610      0.2574
          2      -1.2356     78.1150      0.0442          -1.2214     85.6135      0.0427
          3       0.2251     -0.0067     78.2091           0.2246     -0.0086     85.6541
          (      78.1746      2.5455     -0.0449 ) (      85.6585      2.5307     -0.0006 )
   23     1      78.7766     -1.7652     -0.4995          86.2846     -1.7629     -0.4935
          2      -1.9744     78.9651     -0.6421          -1.9601     86.4636     -0.6436
          3       0.1913     -0.0795     78.9278           0.1908     -0.0814     86.3728
          (      78.8898      3.8231     -0.0705 ) (      86.3737      3.8081     -0.0416 )
   24     1      78.5435     -3.2592     -0.0577          86.0515     -3.2568     -0.0517
          2      -2.7568     79.0689      0.0122          -2.7425     86.5674      0.0107
          3      -0.0384      0.0176     78.4801          -0.0390      0.0157     85.9251
          (      78.6975      6.0397      0.1082 ) (      86.1814      6.0222      0.1278 )
   25     1      78.4683      0.2664     -0.5794          85.9764      0.2687     -0.5734
          2       0.2136     77.7561     -0.6364           0.2279     85.2547     -0.6379
          3      -0.4678     -0.7014     78.4799          -0.4684     -0.7033     85.9249
          (      78.2348      1.9291      0.2583 ) (      85.7187      1.9244      0.2477 )
   26     1      78.1802      1.8343      0.0044          85.6882      1.8366      0.0104
          2       1.8745     78.4443     -0.3460           1.8888     85.9429     -0.3475
          3       0.0757     -0.2873     78.0726           0.0752     -0.2892     85.5176
          (      78.2324      3.7746      0.1138 ) (      85.7162      3.7919      0.1417 )
   27     1      79.6166      1.7208      2.7961          87.1246      1.7231      2.8021
          2       2.6236     77.3249      0.7684           2.6378     84.8235      0.7669
          3       3.3362      0.6338     80.3953           3.3356      0.6319     87.8403
          (      79.1123      8.0258      0.4434 ) (      86.5961      8.0211      0.4450 )
   28     1      80.4203     -6.0719     -0.0917          87.9284     -6.0695     -0.0858
          2      -6.0126     80.4068     -0.1702          -5.9983     87.9054     -0.1717
          3      -0.0961     -0.1701     76.1088          -0.0967     -0.1720     83.5538
          (      78.9787     12.1046      0.7064 ) (      86.4625     12.0887      0.7168 )
   29     1      78.3014     -1.6590      0.0279          85.8095     -1.6567      0.0339
          2      -1.7137     78.3374     -0.0055          -1.6995     85.8359     -0.0070
          3       0.0227      0.0200     78.2003           0.0221      0.0181     85.6453
          (      78.2797      3.3734      0.0704 ) (      85.7636      3.3568      0.1055 )
   30     1      79.4875      2.8735      0.0952          86.9956      2.8758      0.1012
          2       2.8120     80.3046      0.0289           2.8262     87.8031      0.0274
          3       0.0705      0.0608     79.5321           0.0699      0.0589     86.9771
          (      79.7747      5.7467      0.1277 ) (      87.2586      5.7618      0.1475 )
   31     1      78.6115      3.6267     -0.0663          86.1195      3.6291     -0.0603
          2       3.6473     79.0755      0.0272           3.6616     86.5740      0.0257
          3      -0.0574      0.0318     77.5949          -0.0580      0.0299     85.0399
          (      78.4273      7.2907      0.3418 ) (      85.9112      7.3065      0.3571 )
   32     1      78.0933     -1.1098      0.1171          85.6013     -1.1075      0.1231
          2      -1.1390     78.5035     -0.0701          -1.1247     86.0021     -0.0716
          3       0.1254     -0.0759     78.2573           0.1248     -0.0778     85.7023
          (      78.2847      2.3028      0.0526 ) (      85.7686      2.2851      0.1039 )
   33     1      78.3739      0.2942     -0.0663          85.8820      0.2966     -0.0603
          2      -0.5967     78.3028     -0.0438          -0.5825     85.8013     -0.0453
          3      -0.0426     -0.0409     78.2242          -0.0431     -0.0429     85.6692
          (      78.3003      0.3616      0.2269 ) (      85.7842      0.3775      0.2855 )
   34     1      78.0505     -1.0022      0.4159          85.5586     -0.9998      0.4219
          2      -1.9156     77.9385      0.1315          -1.9013     85.4370      0.1299
          3      -0.2231     -0.9298     79.6486          -0.2237     -0.9317     87.0936
          (      78.5458      3.4016     -0.5756 ) (      86.0297      3.3570     -0.5744 )
   35     1      77.4112      1.0657     -0.0527          84.9193      1.0681     -0.0467
          2       1.1881     79.4373      0.0864           1.2023     86.9358      0.0849
          3      -0.0457      0.0847     78.2159          -0.0463      0.0828     85.6609
          (      78.3548      3.0374      0.1343 ) (      85.8387      3.0432      0.1725 )
   36     1      78.3230      0.6358      0.0172          85.8311      0.6382      0.0232
          2       0.5593     78.3467     -0.0898           0.5735     85.8453     -0.0913
          3       0.0139     -0.0533     78.3462           0.0133     -0.0552     85.7912
          (      78.3386      1.2042     -0.0271 ) (      85.8225      1.2215      0.0647 )
   37     1      77.0672      1.2836     -0.0396          84.5753      1.2860     -0.0336
          2       0.5936     80.3739     -0.0551           0.6079     87.8725     -0.0566
          3      -0.0356     -0.0465     80.8589          -0.0361     -0.0484     88.3039
          (      79.4334      4.0536     -0.8694 ) (      86.9172      3.9995     -0.8924 )
   38     1      77.7757     -1.2752     -0.9212          85.2838     -1.2729     -0.9152
          2      -1.3322     77.8922     -0.2764          -1.3180     85.3908     -0.2779
          3      -0.9922     -0.3206     78.4830          -0.9927     -0.3225     85.9280
          (      78.0503      3.2636     -0.4566 ) (      85.5342      3.2394     -0.4460 )
   39     1      78.2704     -1.4912      0.1607          85.7785     -1.4889      0.1667
          2      -1.4276     78.3607      0.1915          -1.4133     85.8592      0.1900
          3       0.0889      0.2342     78.1643           0.0883      0.2323     85.6093
          (      78.2651      2.9648      0.0624 ) (      85.7490      2.9500      0.0994 )
   40     1      78.7674      0.9969      0.5064          86.2755      0.9992      0.5123
          2       1.7242     78.6033      0.1450           1.7385     86.1018      0.1435
          3      -0.4767      0.4382     78.6408          -0.4773      0.4363     86.0858
          (      78.6705      2.7879      0.0325 ) (      86.1544      2.8041      0.0722 )
   41     1      78.1826      1.5524      0.0386          85.6907      1.5547      0.0446
          2       1.5177     78.1802     -0.1880           1.5320     85.6787     -0.1895
          3       0.0264     -0.1330     78.1864           0.0259     -0.1349     85.6314
          (      78.1830      3.0874     -0.0097 ) (      85.6669      3.1047      0.0266 )
   42     1      78.2665     -0.7733     -0.1976          85.7746     -0.7709     -0.1916
          2      -0.7716     78.1841     -0.0272          -0.7574     85.6827     -0.0287
          3      -0.1933      0.0256     78.3108          -0.1938      0.0236     85.7558
          (      78.2538      1.5965     -0.0934 ) (      85.7377      1.5790     -0.0284 )
   43     1     210.7206      4.3742     -0.1808         218.2286      4.3766     -0.1748
          2       6.1996    210.4264     -0.1887           6.2138    217.9250     -0.1902
          3      -0.1758     -0.1284    192.0240          -0.1764     -0.1303    199.4690
          (     204.3903     23.8432     -0.1125 ) (     211.8742     23.9099     -0.1136 )
   44     1     218.1926     -2.1929     -0.2466         225.7006     -2.1906     -0.2407
          2      -7.3502    210.0337     -0.3735          -7.3360    217.5322     -0.3750
          3      -0.1084      0.1018    186.5503          -0.1090      0.0999    193.9953
          (     204.9255     33.8430     -0.2581 ) (     212.4094     33.8981     -0.2597 )
   45     1     228.7010    -10.0262     -7.4255         236.2091    -10.0239     -7.4195
          2     -10.0175    221.2126     -2.3092         -10.0032    228.7112     -2.3107
          3      -4.5379     -2.6239    205.8500          -4.5384     -2.6258    213.2950
          (     218.5879     33.2040      0.1611 ) (     226.0717     33.2416      0.1597 )
   46     1     212.6415     12.4609     -0.9852         220.1496     12.4633     -0.9793
          2       9.4626    212.6913     10.8429           9.4768    220.1899     10.8414
          3      -2.9777      6.0174    191.0314          -2.9783      6.0155    198.4764
          (     205.4548     37.4776      0.0177 ) (     212.9386     37.5301      0.0176 )
   47     1     228.5521    -10.1040      7.1643         236.0602    -10.1016      7.1703
          2      -9.9803    221.1778      1.9526          -9.9661    228.6764      1.9511
          3       4.7180      2.3847    205.8160           4.7175      2.3828    213.2610
          (     218.5153     33.0098      0.1813 ) (     225.9992     33.0506      0.1798 )
   48     1     212.8482     12.4984      0.9674         220.3563     12.5008      0.9734
          2       9.4327    212.7927    -11.1773           9.4470    220.2913    -11.1788
          3       3.2543     -6.0707    190.5758           3.2538     -6.0726    198.0208
          (     205.4056     38.1583     -0.0039 ) (     212.8894     38.2153     -0.0043 )
   49     1     218.5559     -0.6077     -0.8535         226.0639     -0.6054     -0.8475
          2      -1.5897    225.6185     -0.2494          -1.5755    233.1171     -0.2509
          3      -0.4399     -0.2993    224.1953          -0.4405     -0.3012    231.6403
          (     222.7899      7.4950     -0.5862 ) (     230.2737      7.4812     -0.5718 )
   50     1     221.2304     -0.9598     -2.3970         228.7385     -0.9575     -2.3910
          2      -1.4781    215.8476      0.9774          -1.4639    223.3462      0.9759
          3      -1.7046      0.6522    225.9542          -1.7052      0.6503    233.3992
          (     221.0108     11.2797      0.1063 ) (     228.4946     11.2287      0.1029 )
   51     1     218.1077     -3.0054      0.4711         225.6158     -3.0031      0.4771
          2      -1.8576    219.7089      0.3637          -1.8433    227.2074      0.3621
          3       0.4618      0.3700    234.4107           0.4612      0.3681    241.8557
          (     224.0758     18.1013      0.4322 ) (     231.5597     18.0339      0.4321 )
   52     1     218.1121     -0.3068     -0.2493         225.6202     -0.3045     -0.2434
          2      -1.4823    239.3557     -0.3644          -1.4681    246.8542     -0.3659
          3       0.0502      0.0006    218.9775           0.0496     -0.0013    226.4225
          (     225.4818     21.3328      0.9131 ) (     232.9657     21.3223      0.9190 )
   53     1     221.0346      2.0038      2.4944         228.5427      2.0061      2.5004
          2       2.3755    213.4926      4.2915           2.3897    220.9912      4.2900
          3       1.3990      3.4504    224.1503           1.3985      3.4485    231.5953
          (     219.5592     14.6113     -0.1126 ) (     227.0431     14.5833     -0.1147 )
   54     1     219.8692     -0.9630      0.4609         227.3772     -0.9607      0.4669
          2      -1.0655    217.5697     -2.5978          -1.0512    225.0682     -2.5993
          3      -0.2797     -1.5022    225.5946          -0.2803     -1.5041    233.0396
          (     221.0111      9.3309      0.2756 ) (     228.4950      9.2788      0.2715 )
   55     1     222.2252      2.6977     -0.1814         229.7333      2.7001     -0.1754
          2       2.7218    224.6707     -0.0817           2.7361    232.1692     -0.0832
          3      -0.1525      0.9963    231.4422          -0.1531      0.9944    238.8872
          (     226.1127     11.0117     -0.0793 ) (     233.5966     10.9589     -0.0865 )
   56     1     214.9658      1.0657     -4.6504         222.4739      1.0680     -4.6444
          2       0.1069    204.3950      4.6351           0.1211    211.8936      4.6336
          3      -1.5269      2.9349    200.9831          -1.5275      2.9330    208.4281
          (     206.7813     17.5902      0.0155 ) (     214.2652     17.6322      0.0151 )
   57     1     220.4034      1.2131     -2.4791         227.9114      1.2154     -2.4732
          2       1.6302    212.4848     -5.8993           1.6444    219.9834     -5.9008
          3      -1.0429     -4.8705    223.7066          -1.0434     -4.8724    231.1516
          (     218.8649     16.3539     -0.1518 ) (     226.3488     16.3253     -0.1553 )
   58     1     218.6694     -0.7798      0.7286         226.1775     -0.7775      0.7346
          2      -0.3379    219.5533      0.1481          -0.3236    227.0518      0.1466
          3       1.2215     -0.0193    226.5896           1.2210     -0.0212    234.0346
          (     221.6041      8.4090      0.6417 ) (     229.0880      8.3441      0.6432 )
   59     1     222.1244      2.6473     -1.2709         229.6325      2.6496     -1.2649
          2       2.4545    225.2064     -1.1769           2.4687    232.7050     -1.1784
          3      -0.4548     -1.3510    231.6786          -0.4553     -1.3529    239.1236
          (     226.3365     11.4222      0.0306 ) (     233.8203     11.3731      0.0256 )
   60     1     214.6492      1.0823      3.9066         222.1572      1.0847      3.9126
          2       0.0005    204.1058     -5.6594           0.0147    211.6043     -5.6609
          3       1.7740     -3.1157    200.7249           1.7735     -3.1176    208.1699
          (     206.4933     17.9104     -0.0778 ) (     213.9771     17.9578     -0.0781 )
```

The susceptibility's mean is -265.2. For a cell of 465.5 Å³ that is -0.946×10⁻⁶ by volume, so the sample's own field adds −(8π/3) × (-0.946) = 7.93 ppm. Atom 1's tensor without that term has the diagonal 22.69, 27.03, 24.22, whose mean is 24.65. With the term, and averaged over like atoms, H1 has 32.57 ppm. Like atoms differ by at most 0.00 ppm before they are averaged.

| Site | σ₁₁ | σ₂₂ | σ₃₃ | Isotropic |
| --- | --- | --- | --- | --- |
| H1 | 26.3 | 30.3 | 41.2 | 32.6 |
| H2 | 25.3 | 28.1 | 41.3 | 31.6 |
| H3 | 27.2 | 30.1 | 41.3 | 32.9 |
| H4 | 25.0 | 28.4 | 40.6 | 31.4 |
| H5 | 26.4 | 29.1 | 41.3 | 32.3 |
| H6 | 25.0 | 28.5 | 40.6 | 31.3 |
| H7 | 26.5 | 29.1 | 41.3 | 32.3 |
| H8 | 25.4 | 28.2 | 41.3 | 31.6 |
| H9 | 27.2 | 30.0 | 41.3 | 32.8 |
| H10 | 24.2 | 27.3 | 41.0 | 30.8 |
| H11 | 26.2 | 30.3 | 41.2 | 32.6 |
| H12 | 24.2 | 27.4 | 41.0 | 30.9 |
| Li1 | 84.8 | 86.8 | 88.8 | 86.8 |
| Li2 | 84.5 | 87.2 | 87.8 | 86.5 |
| Li3 | 85.3 | 86.1 | 87.2 | 86.2 |
| Li4 | 84.3 | 86.0 | 88.1 | 86.1 |
| Li5 | 83.6 | 85.8 | 91.8 | 87.1 |
| Li6 | 84.2 | 86.4 | 87.3 | 86.0 |
| Li7 | 84.2 | 85.9 | 88.8 | 86.3 |
| Li8 | 84.9 | 86.5 | 88.5 | 86.6 |
| Li9 | 84.6 | 86.1 | 87.7 | 86.1 |
| Li10 | 84.8 | 86.1 | 87.4 | 86.1 |
| Li11 | 84.9 | 86.9 | 88.7 | 86.8 |
| Li12 | 83.7 | 86.4 | 89.8 | 86.6 |
| Li13 | 85.3 | 86.0 | 87.2 | 86.2 |
| Li14 | 84.4 | 86.0 | 88.1 | 86.2 |
| Li15 | 83.6 | 85.8 | 91.6 | 87.0 |
| Li16 | 82.3 | 84.0 | 94.4 | 86.9 |
| Li17 | 84.6 | 86.1 | 87.9 | 86.2 |
| Li18 | 85.0 | 87.4 | 90.7 | 87.7 |
| Li19 | 83.1 | 85.5 | 90.4 | 86.4 |
| Li20 | 85.1 | 86.1 | 87.4 | 86.2 |
| Li21 | 86.1 | 86.2 | 86.4 | 86.2 |
| Li22 | 84.5 | 87.1 | 87.8 | 86.5 |
| Li23 | 84.9 | 86.1 | 87.9 | 86.3 |
| Li24 | 85.7 | 86.2 | 86.9 | 86.3 |
| Li25 | 84.8 | 88.5 | 88.8 | 87.4 |
| Li26 | 84.1 | 86.5 | 87.4 | 86.0 |
| Li27 | 84.8 | 86.1 | 87.7 | 86.2 |
| Li28 | 85.2 | 86.5 | 88.0 | 86.6 |
| Li29 | 84.6 | 86.1 | 87.7 | 86.1 |
| Li30 | 85.4 | 86.2 | 87.0 | 86.2 |
| N1 | 199.9 | 213.2 | 223.8 | 212.3 |
| N2 | 194.4 | 215.8 | 228.3 | 212.9 |
| N3 | 210.8 | 224.7 | 244.0 | 226.5 |
| N4 | 194.7 | 213.2 | 232.3 | 213.4 |
| N5 | 210.9 | 224.5 | 244.0 | 226.4 |
| N6 | 194.2 | 213.4 | 232.4 | 213.3 |
| O1 | 226.3 | 232.1 | 233.7 | 230.7 |
| O2 | 223.5 | 228.6 | 234.7 | 228.9 |
| O3 | 224.3 | 229.4 | 242.3 | 232.0 |
| O4 | 226.0 | 226.9 | 247.3 | 233.4 |
| O5 | 219.9 | 228.0 | 234.5 | 227.5 |
| O6 | 224.7 | 228.1 | 234.0 | 228.9 |
| O7 | 228.4 | 234.3 | 239.4 | 234.0 |
| O8 | 205.9 | 214.6 | 223.6 | 214.7 |
| O9 | 218.2 | 227.6 | 234.5 | 226.8 |
| O10 | 226.3 | 227.7 | 234.6 | 229.5 |
| O11 | 228.6 | 234.2 | 240.0 | 234.3 |
| O12 | 205.2 | 214.9 | 223.2 | 214.4 |

The coarser mesh makes the crystal repeat after at least 13.9 Å, with 6 k-points. On it r²SCAN-L's least direct gap is 4.14 eV. VASP's susceptibility, in 10⁻⁶ cm³ per mole of cells, and its tensors, in ppm, are:

```
Approximate magnetic susceptibility, vGv (10^-6 cm^3/mole)
     1       -265.216983         -0.381169          0.036715
     2         -0.582890       -264.001834          0.225623
     3         -0.045648          0.555996       -262.895437

CSA tensor (J. Mason, Solid State Nucl. Magn. Reson. 2, 285 (1993))
  for chemical shielding  (including the isotropic core contribution)
  BDIR labels direction of applied magnetic field (i.e. B0)
  For BDIR==1, B0 along x-axis, etc.
  Induced field listed along cartesian directions for each BDIR
 ------------------------------------------------------------------------------------------
                 EXCLUDING G=0 CONTRIBUTION              INCLUDING G=0 CONTRIBUTION
 ------------------------------------------------------------------------------------------
  ion  BDIR            X           Y           Z                X           Y           Z
          (   iso_shield        span        skew ) (   iso_shield        span        skew )
 ------------------------------------------------------------------------------------------
    1     1      22.6993      2.6236      0.4286          30.1797      2.6380      0.4305
          2       4.3970     27.0428      6.0565           4.4208     34.4917      6.0473
          3       1.2325      6.8340     24.2130           1.2339      6.8130     31.6264
          (      24.6517     14.8925      0.4633 ) (      32.0993     14.8863      0.4603 )
    2     1      27.5313     -3.6617      6.4282          35.0117     -3.6473      6.4301
          2      -3.3612     20.4356     -0.8134          -3.3374     27.8845     -0.8226
          3       7.2286     -1.1771     23.0342           7.2300     -1.1982     30.4476
          (      23.6670     15.9876      0.6477 ) (      31.1146     15.9791      0.6528 )
    3     1      28.7556     -4.4927     -3.3924          36.2359     -4.4782     -3.3905
          2      -4.5838     21.4413      1.6755          -4.5600     28.8902      1.6663
          3      -5.1660      1.9390     24.5759          -5.1646      1.9180     31.9893
          (      24.9243     14.1182      0.5913 ) (      32.3718     14.0927      0.5961 )
    4     1      24.0383      6.2476     -3.1059          31.5187      6.2620     -3.1041
          2       6.6548     22.9948     -3.1172           6.6786     30.4438     -3.1264
          3      -4.2894     -3.8230     23.2495          -4.2880     -3.8441     30.6629
          (      23.4276     15.6636      0.5547 ) (      30.8751     15.6963      0.5584 )
    5     1      30.2904      5.7499      0.8182          37.7707      5.7644      0.8201
          2       5.0256     23.2518     -0.8136           5.0494     30.7007     -0.8228
          3       2.6070     -0.1414     19.4969           2.6084     -0.1625     26.9103
          (      24.3464     14.7885      0.6431 ) (      31.7939     14.8660      0.6403 )
    6     1      23.9239      6.1474      3.0777          31.4042      6.1618      3.0796
          2       6.5948     22.9792      3.2133           6.6186     30.4281      3.2041
          3       4.2489      3.9085     23.3645           4.2503      3.8875     30.7779
          (      23.4225     15.5901      0.5512 ) (      30.8701     15.6059      0.5526 )
    7     1      30.2769      5.7833     -0.7389          37.7572      5.7977     -0.7370
          2       5.0672     23.2795      0.8331           5.0910     30.7284      0.8239
          3      -2.5415      0.1353     19.4880          -2.5401      0.1142     26.9014
          (      24.3481     14.7815      0.6499 ) (      31.7957     14.8365      0.6534 )
    8     1      27.5818     -3.5329     -6.4202          35.0622     -3.5185     -6.4184
          2      -3.2277     20.4934      0.7795          -3.2039     27.9423      0.7703
          3      -7.2316      1.1273     23.1112          -7.2302      1.1062     30.5245
          (      23.7288     15.8657      0.6494 ) (      31.1764     15.8628      0.6491 )
    9     1      28.6053     -4.4753      3.4313          36.0857     -4.4608      3.4332
          2      -4.6123     21.4585     -1.7627          -4.5885     28.9074     -1.7719
          3       5.2025     -2.0293     24.6720           5.2039     -2.0503     32.0854
          (      24.9119     14.1243      0.5914 ) (      32.3595     14.1083      0.5990 )
   10     1      22.7573     -6.0835      2.6786          30.2377     -6.0691      2.6805
          2      -7.0822     24.4812     -5.0148          -7.0584     31.9302     -5.0240
          3       2.6491     -5.5105     21.5097           2.6505     -5.5315     28.9231
          (      22.9161     16.8603      0.6260 ) (      30.3637     16.8504      0.6280 )
   11     1      22.7227      2.6841     -0.4108          30.2031      2.6985     -0.4089
          2       4.4336     27.1309     -6.0125           4.4574     34.5799     -6.0217
          3      -1.1749     -6.8045     24.0872          -1.1735     -6.8255     31.5006
          (      24.6469     14.9106      0.4573 ) (      32.0945     14.9574      0.4523 )
   12     1      22.6332     -5.9181     -2.6937          30.1136     -5.9037     -2.6919
          2      -6.9016     24.4475      5.1435          -6.8778     31.8964      5.1343
          3      -2.6323      5.6271     21.7507          -2.6309      5.6061     29.1641
          (      22.9438     16.7496      0.6181 ) (      30.3914     16.7009      0.6208 )
   13     1      78.7756     -1.8290      0.3484          86.2560     -1.8146      0.3502
          2      -2.0303     78.9579      0.7246          -2.0065     86.4068      0.7154
          3      -0.3189      0.1602     78.9126          -0.3175      0.1392     86.3260
          (      78.8820      3.9638     -0.0228 ) (      86.3296      3.9186     -0.0001 )
   14     1      78.0779     -0.9647     -0.3614          85.5583     -0.9502     -0.3595
          2      -1.8872     77.9306     -0.1469          -1.8634     85.3795     -0.1561
          3       0.2917      0.9177     79.6158           0.2931      0.8967     87.0292
          (      78.5414      3.2871     -0.6262 ) (      85.9890      3.2152     -0.6398 )
   15     1      78.5223      0.0436      0.6552          86.0026      0.0580      0.6570
          2      -0.0108     77.7749      0.5983           0.0130     85.2238      0.5891
          3       0.5502      0.6563     78.5121           0.5516      0.6353     85.9255
          (      78.2697      1.9364      0.1033 ) (      85.7173      1.9194      0.1190 )
   16     1      78.2527      1.8287     -0.1847          85.7331      1.8431     -0.1828
          2       1.8428     78.2890      0.3202           1.8666     85.7379      0.3109
          3      -0.2542      0.2515     78.0434          -0.2528      0.2305     85.4568
          (      78.1950      3.7486      0.0617 ) (      85.6426      3.7828      0.0905 )
   17     1      79.6772      1.7834     -2.8752          87.1576      1.7979     -2.8734
          2       2.6680     77.2927     -0.8391           2.6918     84.7416     -0.8484
          3      -3.3943     -0.7047     80.4127          -3.3929     -0.7258     87.8261
          (      79.1275      8.2058      0.4630 ) (      86.5751      8.2174      0.4670 )
   18     1      77.8159     -1.2672      0.8090          85.2962     -1.2528      0.8108
          2      -1.3122     77.8669      0.1999          -1.2884     85.3159      0.1907
          3       0.8574      0.2194     78.4522           0.8588      0.1983     85.8656
          (      78.0450      3.0966     -0.4023 ) (      85.4926      3.0640     -0.3691 )
   19     1      78.4973     -2.3541     -0.1083          85.9777     -2.3396     -0.1065
          2      -2.2769     78.5872     -0.0165          -2.2531     86.0361     -0.0258
          3      -0.0275     -0.0544     78.0124          -0.0262     -0.0754     85.4258
          (      78.3656      4.6350      0.2268 ) (      85.8132      4.5971      0.2502 )
   20     1      78.7934      1.4171     -0.3900          86.2737      1.4315     -0.3881
          2       2.1460     78.7009     -0.1734           2.1698     86.1498     -0.1826
          3       0.5680     -0.4329     78.5750           0.5694     -0.4539     85.9884
          (      78.6898      3.6227      0.0652 ) (      86.1373      3.6680      0.0888 )
   21     1      78.2250      1.5233     -0.2414          85.7053      1.5377     -0.2395
          2       1.5255     78.1562      0.1866           1.5494     85.6052      0.1774
          3      -0.2462      0.1303     78.1967          -0.2448      0.1093     85.6101
          (      78.1926      3.1032     -0.0505 ) (      85.6402      3.1399     -0.0134 )
   22     1      78.1996     -1.2660      0.2514          85.6800     -1.2516      0.2533
          2      -1.2336     78.0921      0.0470          -1.2098     85.5410      0.0378
          3       0.2246     -0.0073     78.1998           0.2259     -0.0283     85.6132
          (      78.1638      2.5470     -0.0465 ) (      85.6114      2.5115     -0.0011 )
   23     1      78.7778     -1.7665     -0.5020          86.2582     -1.7520     -0.5001
          2      -1.9709     78.9696     -0.6445          -1.9471     86.4186     -0.6537
          3       0.1947     -0.0760     78.9163           0.1960     -0.0970     86.3297
          (      78.8879      3.8212     -0.0632 ) (      86.3355      3.7892     -0.0402 )
   24     1      78.5400     -3.2609     -0.0598          86.0204     -3.2465     -0.0579
          2      -2.7632     79.0654      0.0130          -2.7394     86.5144      0.0038
          3      -0.0400      0.0171     78.4943          -0.0386     -0.0039     85.9077
          (      78.6999      6.0478      0.1022 ) (      86.1475      6.0070      0.1197 )
   25     1      78.4717      0.2645     -0.5781          85.9520      0.2789     -0.5763
          2       0.2108     77.7307     -0.6372           0.2346     85.1796     -0.6464
          3      -0.4655     -0.7049     78.4672          -0.4641     -0.7259     85.8806
          (      78.2232      1.9422      0.2390 ) (      85.6707      1.9735      0.2212 )
   26     1      78.1802      1.8325      0.0043          85.6605      1.8469      0.0062
          2       1.8759     78.4336     -0.3458           1.8997     85.8825     -0.3550
          3       0.0764     -0.2856     78.0614           0.0778     -0.3067     85.4748
          (      78.2251      3.7732      0.1165 ) (      85.6726      3.8150      0.1394 )
   27     1      79.6161      1.7133      2.7980          87.0964      1.7278      2.7999
          2       2.6208     77.3069      0.7693           2.6446     84.7558      0.7601
          3       3.3310      0.6262     80.3806           3.3324      0.6052     87.7940
          (      79.1012      8.0192      0.4444 ) (      86.5488      8.0354      0.4391 )
   28     1      80.4184     -6.0756     -0.0932          87.8987     -6.0612     -0.0913
          2      -6.0051     80.3828     -0.1698          -5.9812     87.8317     -0.1790
          3      -0.0964     -0.1713     76.0996          -0.0950     -0.1923     83.5130
          (      78.9669     12.1010      0.7059 ) (      86.4145     12.0660      0.7158 )
   29     1      78.3026     -1.6616      0.0272          85.7829     -1.6471      0.0291
          2      -1.7142     78.3247     -0.0058          -1.6904     85.7737     -0.0150
          3       0.0228      0.0203     78.1906           0.0242     -0.0007     85.6040
          (      78.2726      3.3763      0.0727 ) (      85.7202      3.3380      0.1046 )
   30     1      79.4879      2.8714      0.0942          86.9683      2.8858      0.0961
          2       2.8083     80.3106      0.0296           2.8321     87.7595      0.0204
          3       0.0701      0.0607     79.5289           0.0715      0.0397     86.9423
          (      79.7758      5.7417      0.1300 ) (      87.2234      5.7750      0.1466 )
   31     1      78.6111      3.6251     -0.0671          86.0915      3.6395     -0.0653
          2       3.6478     79.0522      0.0278           3.6716     86.5011      0.0186
          3      -0.0574      0.0323     77.5861          -0.0560      0.0113     84.9995
          (      78.4165      7.2882      0.3411 ) (      85.8640      7.3241      0.3537 )
   32     1      78.0926     -1.1109      0.1157          85.5729     -1.0964      0.1175
          2      -1.1409     78.4794     -0.0701          -1.1170     85.9283     -0.0793
          3       0.1253     -0.0750     78.2476           0.1267     -0.0960     85.6610
          (      78.2732      2.3014      0.0502 ) (      85.7207      2.2604      0.1006 )
   33     1      78.3737      0.2931     -0.0683          85.8541      0.3075     -0.0664
          2      -0.5952     78.3047     -0.0433          -0.5714     85.7536     -0.0525
          3      -0.0429     -0.0403     78.2225          -0.0415     -0.0614     85.6359
          (      78.3003      0.3623      0.2301 ) (      85.7478      0.3751      0.1616 )
   34     1      78.0523     -1.0009      0.4151          85.5327     -0.9865      0.4170
          2      -1.9150     77.9263      0.1350          -1.8912     85.3752      0.1258
          3      -0.2287     -0.9275     79.6354          -0.2273     -0.9486     87.0488
          (      78.5380      3.3913     -0.5810 ) (      85.9856      3.3471     -0.5686 )
   35     1      77.4120      1.0647     -0.0532          84.8923      1.0791     -0.0513
          2       1.1866     79.4140      0.0855           1.2104     86.8629      0.0763
          3      -0.0455      0.0848     78.2101          -0.0441      0.0637     85.6235
          (      78.3453      3.0195      0.1315 ) (      85.7929      3.0260      0.1649 )
   36     1      78.3227      0.6332      0.0156          85.8030      0.6476      0.0174
          2       0.5644     78.3377     -0.0896           0.5882     85.7866     -0.0988
          3       0.0132     -0.0527     78.3366           0.0146     -0.0737     85.7500
          (      78.3323      1.2064     -0.0185 ) (      85.7799      1.2487      0.0588 )
   37     1      77.0633      1.2799     -0.0408          84.5437      1.2943     -0.0389
          2       0.5965     80.3635     -0.0544           0.6203     87.8124     -0.0636
          3      -0.0364     -0.0464     80.8696          -0.0350     -0.0675     88.2830
          (      79.4321      4.0674     -0.8606 ) (      86.8797      4.0220     -0.8725 )
   38     1      77.7761     -1.2783     -0.9214          85.2564     -1.2638     -0.9195
          2      -1.3247     77.8680     -0.2738          -1.3009     85.3170     -0.2830
          3      -0.9926     -0.3202     78.4697          -0.9912     -0.3412     85.8831
          (      78.0379      3.2619     -0.4504 ) (      85.4855      3.2243     -0.4494 )
   39     1      78.2705     -1.4937      0.1608          85.7509     -1.4793      0.1627
          2      -1.4306     78.3498      0.1924          -1.4068     85.7988      0.1832
          3       0.0879      0.2348     78.1541           0.0893      0.2137     85.5675
          (      78.2582      2.9702      0.0654 ) (      85.7057      2.9293      0.1012 )
   40     1      78.7666      0.9937      0.5083          86.2469      1.0081      0.5101
          2       1.7272     78.6067      0.1514           1.7510     86.0556      0.1422
          3      -0.4785      0.4370     78.6293          -0.4771      0.4160     86.0427
          (      78.6675      2.7885      0.0411 ) (      86.1151      2.8218      0.0752 )
   41     1      78.1834      1.5505      0.0378          85.6638      1.5650      0.0397
          2       1.5174     78.1566     -0.1907           1.5412     85.6055     -0.1999
          3       0.0262     -0.1327     78.1767           0.0275     -0.1538     85.5901
          (      78.1722      3.0857     -0.0109 ) (      85.6198      3.1277      0.0203 )
   42     1      78.2665     -0.7764     -0.1984          85.7469     -0.7619     -0.1966
          2      -0.7700     78.1597     -0.0289          -0.7462     85.6086     -0.0381
          3      -0.1929      0.0268     78.3018          -0.1916      0.0057     85.7152
          (      78.2427      1.5995     -0.0958 ) (      85.6902      1.5636     -0.0502 )
   43     1     210.5174      4.3116     -0.2323         217.9978      4.3260     -0.2305
          2       6.3348    210.7538     -0.1485           6.3587    218.2027     -0.1578
          3      -0.2050     -0.1303    192.1046          -0.2036     -0.1514    199.5180
          (     204.4586     23.8612     -0.1072 ) (     211.9062     23.9315     -0.1067 )
   44     1     217.8023     -2.1379     -0.2938         225.2827     -2.1234     -0.2919
          2      -7.7556    210.3293     -0.3323          -7.7318    217.7782     -0.3415
          3      -0.1697      0.1239    186.4991          -0.1684      0.1028    193.9125
          (     204.8769     33.7693     -0.2657 ) (     212.3245     33.8149     -0.2674 )
   45     1     228.5301    -10.0271     -7.4791         236.0105    -10.0126     -7.4772
          2     -10.1939    221.4526     -2.2615         -10.1700    228.9015     -2.2707
          3      -4.5800     -2.5732    206.0799          -4.5786     -2.5943    213.4933
          (     218.6875     33.0884      0.1638 ) (     226.1351     33.1181      0.1614 )
   46     1     212.3995     12.3812     -1.0392         219.8798     12.3957     -1.0374
          2       9.4133    213.0217     10.9135           9.4371    220.4707     10.9043
          3      -2.9887      5.9703    191.1393          -2.9873      5.9493    198.5527
          (     205.5202     37.3760      0.0171 ) (     212.9677     37.4231      0.0180 )
   47     1     228.3609    -10.0984      7.1402         235.8413    -10.0839      7.1420
          2     -10.1202    221.3803      1.9388         -10.0963    228.8292      1.9296
          3       4.6833      2.3637    206.0497           4.6847      2.3426    213.4631
          (     218.5970     32.8004      0.1849 ) (     226.0445     32.8212      0.1842 )
   48     1     212.5825     12.4236      0.9295         220.0629     12.4381      0.9313
          2       9.3842    213.1217    -11.2077           9.4080    220.5707    -11.2169
          3       3.1686     -6.0212    190.6763           3.1700     -6.0423    198.0897
          (     205.4602     38.0157      0.0012 ) (     212.9077     38.0911      0.0008 )
   49     1     218.2725     -0.6772     -0.9725         225.7529     -0.6627     -0.9706
          2      -1.6232    226.8371     -0.1670          -1.5994    234.2861     -0.1762
          3      -0.5367     -0.2959    224.5211          -0.5353     -0.3169    231.9345
          (     223.2102      8.9686     -0.4673 ) (     230.6578      8.9312     -0.4576 )
   50     1     221.0810     -1.0441     -2.4720         228.5614     -1.0297     -2.4702
          2      -1.5351    216.8152      1.0940          -1.5113    224.2641      1.0847
          3      -1.8153      0.6612    226.3780          -1.8139      0.6402    233.7914
          (     221.4247     10.8422      0.2456 ) (     228.8723     10.7971      0.2416 )
   51     1     217.7764     -3.1695      0.3737         225.2567     -3.1550      0.3755
          2      -1.9760    220.5397      0.4645          -1.9522    227.9887      0.4553
          3       0.3947      0.3879    235.1087           0.3961      0.3669    242.5221
          (     224.4749     18.9050      0.3807 ) (     231.9225     18.8285      0.3833 )
   52     1     217.7251     -0.4883     -0.3788         225.2054     -0.4739     -0.3769
          2      -1.7313    240.9123     -0.2585          -1.7075    248.3612     -0.2677
          3      -0.0632      0.0158    219.7844          -0.0618     -0.0052    227.1978
          (     226.1406     23.3178      0.8148 ) (     233.5882     23.2836      0.8203 )
   53     1     220.8537      1.9148      2.3793         228.3341      1.9292      2.3812
          2       2.2921    214.7284      4.3417           2.3160    222.1773      4.3325
          3       1.3531      3.4307    224.5600           1.3545      3.4097    231.9734
          (     220.0474     13.8074     -0.0112 ) (     227.4949     13.7833     -0.0160 )
   54     1     219.7011     -1.0327      0.3699         227.1814     -1.0182      0.3718
          2      -1.0913    218.4126     -2.4894          -1.0675    225.8615     -2.4986
          3      -0.3767     -1.5195    226.0250          -0.3753     -1.5405    233.4384
          (     221.3796      9.0861      0.4011 ) (     228.8271      9.0473      0.3991 )
   55     1     221.9551      2.6064     -0.2959         229.4355      2.6208     -0.2940
          2       2.5948    225.2636      0.0393           2.6186    232.7126      0.0300
          3      -0.2580      1.0598    232.1896          -0.2566      1.0388    239.6030
          (     226.4695     11.7284     -0.0512 ) (     233.9170     11.6822     -0.0582 )
   56     1     214.5593      0.8521     -4.7206         222.0396      0.8666     -4.7188
          2       0.2359    205.9190      4.8309           0.2597    213.3679      4.8217
          3      -1.9143      2.8586    201.8312          -1.9129      2.8376    209.2446
          (     207.4365     16.4984     -0.1076 ) (     214.8840     16.5382     -0.1052 )
   57     1     220.1876      1.1436     -2.6054         227.6679      1.1581     -2.6035
          2       1.5574    213.7429     -5.8031           1.5812    221.1918     -5.8123
          3      -1.2051     -4.8762    224.0965          -1.2037     -4.8972    231.5099
          (     219.3423     15.6575     -0.0233 ) (     226.7899     15.6653     -0.0282 )
   58     1     218.5110     -0.8842      0.6093         225.9913     -0.8697      0.6112
          2      -0.3654    220.2323      0.1666          -0.3416    227.6812      0.1574
          3       1.1762     -0.0218    227.0039           1.1776     -0.0428    234.4173
          (     221.9157      8.8753      0.5025 ) (     229.3633      8.8015      0.5094 )
   59     1     221.8476      2.5425     -1.3485         229.3279      2.5569     -1.3466
          2       2.3618    225.7365     -1.1512           2.3856    233.1855     -1.1604
          3      -0.5367     -1.3874    232.3895          -0.5353     -1.4084    239.8029
          (     226.6579     12.1518      0.0359 ) (     234.1054     12.1153      0.0332 )
   60     1     214.2504      0.8923      3.7288         221.7307      0.9068      3.7307
          2       0.1674    205.6902     -5.7145           0.1912    213.1392     -5.7237
          3       1.9333     -3.0894    201.5714           1.9347     -3.1105    208.9848
          (     207.1707     16.5550     -0.2080 ) (     214.6182     16.6233     -0.2092 )
```

The susceptibility's mean is -264.0. For a cell of 465.5 Å³ that is -0.942×10⁻⁶ by volume, so the sample's own field adds −(8π/3) × (-0.942) = 7.89 ppm. Atom 1's tensor without that term has the diagonal 22.70, 27.04, 24.21, whose mean is 24.65. With the term, and averaged over like atoms, H1 has 32.54 ppm. Like atoms differ by at most 0.00 ppm before they are averaged.

| Site | σ₁₁ | σ₂₂ | σ₃₃ | Isotropic |
| --- | --- | --- | --- | --- |
| H1 | 26.2 | 30.3 | 41.1 | 32.5 |
| H2 | 25.3 | 28.1 | 41.3 | 31.6 |
| H3 | 27.2 | 30.0 | 41.3 | 32.8 |
| H4 | 24.9 | 28.4 | 40.6 | 31.3 |
| H5 | 26.4 | 29.1 | 41.3 | 32.2 |
| H6 | 25.0 | 28.4 | 40.6 | 31.3 |
| H7 | 26.4 | 29.0 | 41.3 | 32.2 |
| H8 | 25.4 | 28.2 | 41.3 | 31.6 |
| H9 | 27.2 | 30.0 | 41.3 | 32.8 |
| H10 | 24.1 | 27.3 | 41.0 | 30.8 |
| H11 | 26.2 | 30.3 | 41.1 | 32.5 |
| H12 | 24.2 | 27.4 | 40.9 | 30.8 |
| Li1 | 84.8 | 86.8 | 88.7 | 86.8 |
| Li2 | 84.5 | 87.1 | 87.7 | 86.4 |
| Li3 | 85.2 | 86.1 | 87.2 | 86.2 |
| Li4 | 84.3 | 86.0 | 88.0 | 86.1 |
| Li5 | 83.6 | 85.7 | 91.8 | 87.0 |
| Li6 | 84.2 | 86.3 | 87.3 | 85.9 |
| Li7 | 84.1 | 85.9 | 88.8 | 86.3 |
| Li8 | 84.8 | 86.5 | 88.5 | 86.6 |
| Li9 | 84.5 | 86.1 | 87.6 | 86.1 |
| Li10 | 84.8 | 86.1 | 87.3 | 86.1 |
| Li11 | 84.9 | 86.8 | 88.7 | 86.8 |
| Li12 | 83.7 | 86.4 | 89.7 | 86.6 |
| Li13 | 85.2 | 86.0 | 87.2 | 86.1 |
| Li14 | 84.3 | 85.9 | 88.1 | 86.1 |
| Li15 | 83.6 | 85.8 | 91.6 | 87.0 |
| Li16 | 82.3 | 84.0 | 94.3 | 86.9 |
| Li17 | 84.5 | 86.0 | 87.9 | 86.2 |
| Li18 | 84.9 | 87.4 | 90.7 | 87.7 |
| Li19 | 83.1 | 85.4 | 90.4 | 86.3 |
| Li20 | 85.1 | 86.1 | 87.3 | 86.2 |
| Li21 | 86.0 | 86.2 | 86.4 | 86.2 |
| Li22 | 84.4 | 87.1 | 87.8 | 86.4 |
| Li23 | 84.8 | 86.1 | 87.8 | 86.2 |
| Li24 | 85.6 | 86.2 | 86.9 | 86.2 |
| Li25 | 84.7 | 88.5 | 88.7 | 87.3 |
| Li26 | 84.1 | 86.4 | 87.3 | 85.9 |
| Li27 | 84.7 | 86.0 | 87.7 | 86.1 |
| Li28 | 85.2 | 86.5 | 88.0 | 86.6 |
| Li29 | 84.5 | 86.0 | 87.6 | 86.1 |
| Li30 | 85.3 | 86.2 | 86.9 | 86.1 |
| N1 | 200.0 | 213.2 | 223.9 | 212.3 |
| N2 | 194.4 | 215.8 | 228.2 | 212.8 |
| N3 | 210.9 | 224.8 | 244.0 | 226.6 |
| N4 | 194.8 | 213.2 | 232.2 | 213.4 |
| N5 | 211.1 | 224.5 | 243.9 | 226.5 |
| N6 | 194.3 | 213.3 | 232.4 | 213.4 |
| O1 | 226.0 | 232.5 | 234.9 | 231.1 |
| O2 | 224.3 | 228.4 | 235.2 | 229.3 |
| O3 | 224.2 | 230.0 | 243.0 | 232.4 |
| O4 | 225.6 | 227.7 | 248.9 | 234.0 |
| O5 | 221.0 | 228.0 | 234.8 | 227.9 |
| O6 | 225.3 | 228.1 | 234.4 | 229.3 |
| O7 | 228.4 | 234.6 | 240.1 | 234.4 |
| O8 | 206.8 | 215.9 | 223.3 | 215.3 |
| O9 | 219.3 | 227.4 | 235.0 | 227.2 |
| O10 | 226.2 | 228.3 | 235.0 | 229.8 |
| O11 | 228.6 | 234.4 | 240.7 | 234.5 |
| O12 | 206.2 | 216.2 | 222.8 | 215.1 |

| Site | Atoms | Isotropic shielding (ppm) | Span (ppm) | Skew |
| --- | --- | --- | --- | --- |
| H1 | 1 | 32.6 ± <0.1 | 14.9 ± <0.1 | +0.46 |
| H2 | 1 | 31.6 ± <0.1 | 16.0 ± <0.1 | +0.65 |
| H3 | 1 | 32.9 ± <0.1 | 14.1 ± <0.1 | +0.59 |
| H4 | 1 | 31.4 ± <0.1 | 15.7 ± <0.1 | +0.56 |
| H5 | 1 | 32.3 ± <0.1 | 14.8 ± <0.1 | +0.64 |
| H6 | 1 | 31.3 ± <0.1 | 15.6 ± <0.1 | +0.55 |
| H7 | 1 | 32.3 ± <0.1 | 14.8 ± <0.1 | +0.65 |
| H8 | 1 | 31.6 ± <0.1 | 15.9 ± <0.1 | +0.65 |
| H9 | 1 | 32.8 ± <0.1 | 14.1 ± <0.1 | +0.60 |
| H10 | 1 | 30.8 ± <0.1 | 16.9 ± <0.1 | +0.63 |
| H11 | 1 | 32.6 ± <0.1 | 14.9 ± <0.1 | +0.45 |
| H12 | 1 | 30.9 ± <0.1 | 16.7 ± <0.1 | +0.62 |
| Li1 | 1 | 86.8 ± <0.1 | 4.0 ± <0.1 | +0.00 |
| Li2 | 1 | 86.5 ± <0.1 | 3.3 ± <0.1 | -0.63 |
| Li3 | 1 | 86.2 ± <0.1 | 1.9 ± <0.1 | +0.11 |
| Li4 | 1 | 86.1 ± <0.1 | 3.8 ± <0.1 | +0.09 |
| Li5 | 1 | 87.1 ± <0.1 | 8.2 ± <0.1 | +0.47 |
| Li6 | 1 | 86.0 ± <0.1 | 3.1 ± <0.1 | -0.39 |
| Li7 | 1 | 86.3 ± <0.1 | 4.6 ± <0.1 | +0.25 |
| Li8 | 1 | 86.6 ± <0.1 | 3.6 ± <0.1 | +0.09 |
| Li9 | 1 | 86.1 ± <0.1 | 3.1 ± <0.1 | -0.01 |
| Li10 | 1 | 86.1 ± <0.1 | 2.5 ± <0.1 | +0.00 |
| Li11 | 1 | 86.8 ± <0.1 | 3.8 ± <0.1 | -0.04 |
| Li12 | 1 | 86.6 ± <0.1 | 6.0 ± <0.1 | +0.13 |
| Li13 | 1 | 86.2 ± <0.1 | 1.9 ± <0.1 | +0.24 |
| Li14 | 1 | 86.2 ± <0.1 | 3.8 ± <0.1 | +0.14 |
| Li15 | 1 | 87.0 ± <0.1 | 8.0 ± <0.1 | +0.45 |
| Li16 | 1 | 86.9 ± <0.1 | 12.1 ± <0.1 | +0.72 |
| Li17 | 1 | 86.2 ± <0.1 | 3.4 ± <0.1 | +0.10 |
| Li18 | 1 | 87.7 ± <0.1 | 5.8 ± <0.1 | +0.15 |
| Li19 | 1 | 86.4 ± <0.1 | 7.3 ± <0.1 | +0.36 |
| Li20 | 1 | 86.2 ± <0.1 | 2.3 ± <0.1 | +0.10 |
| Li21 | 1 | 86.2 ± <0.1 | 0.4 ± <0.1 | none |
| Li22 | 1 | 86.5 ± <0.1 | 3.4 ± <0.1 | -0.58 |
| Li23 | 1 | 86.3 ± <0.1 | 3.0 ± <0.1 | +0.17 |
| Li24 | 1 | 86.3 ± <0.1 | 1.2 ± <0.1 | +0.06 |
| Li25 | 1 | 87.4 ± <0.1 | 4.0 ± <0.1 | -0.89 |
| Li26 | 1 | 86.0 ± <0.1 | 3.2 ± <0.1 | -0.44 |
| Li27 | 1 | 86.2 ± <0.1 | 3.0 ± <0.1 | +0.10 |
| Li28 | 1 | 86.6 ± <0.1 | 2.8 ± <0.1 | +0.07 |
| Li29 | 1 | 86.1 ± <0.1 | 3.1 ± <0.1 | +0.03 |
| Li30 | 1 | 86.2 ± <0.1 | 1.6 ± <0.1 | -0.03 |
| N1 | 1 | 212.3 ± <0.1 | 23.9 ± <0.1 | -0.11 |
| N2 | 1 | 212.9 ± 0.1 | 33.9 ± 0.1 | -0.26 |
| N3 | 1 | 226.5 ± 0.1 | 33.2 ± 0.1 | +0.16 |
| N4 | 1 | 213.4 ± <0.1 | 37.5 ± 0.1 | +0.02 |
| N5 | 1 | 226.4 ± <0.1 | 33.1 ± 0.2 | +0.18 |
| N6 | 1 | 213.3 ± <0.1 | 38.2 ± 0.1 | +0.00 |
| O1 | 1 | 230.7 ± 0.4 | 7.5 ± 1.5 | -0.57 |
| O2 | 1 | 228.9 ± 0.4 | 11.2 ± 0.4 | +0.10 |
| O3 | 1 | 232.0 ± 0.4 | 18.0 ± 0.8 | +0.43 |
| O4 | 1 | 233.4 ± 0.6 | 21.3 ± 2.0 | +0.92 |
| O5 | 1 | 227.5 ± 0.5 | 14.6 ± 0.8 | -0.12 |
| O6 | 1 | 228.9 ± 0.3 | 9.3 ± 0.2 | +0.27 |
| O7 | 1 | 234.0 ± 0.3 | 11.0 ± 0.7 | -0.08 |
| O8 | 1 | 214.7 ± 0.6 | 17.6 ± 1.1 | +0.02 |
| O9 | 1 | 226.8 ± 0.4 | 16.3 ± 0.7 | -0.16 |
| O10 | 1 | 229.5 ± 0.3 | 8.3 ± 0.5 | +0.64 |
| O11 | 1 | 234.3 ± 0.3 | 11.4 ± 0.7 | +0.03 |
| O12 | 1 | 214.4 ± 0.6 | 18.0 ± 1.3 | -0.08 |

### Li2O, a competing phase

Within 0.02 Å its space group is Fm-3m, and its cell of 3 atoms has these vectors in Å, which fix x, y and z: a₁ = (0.0000, 2.2863, 2.2863); a₂ = (2.2863, 0.0000, 2.2863); a₃ = (2.2863, 2.2863, 0.0000). Each atom's number in VASP's tables for this cell (a supercell has its own), its site and its fractional coordinates are:

```
  1 Li1   0.75000 0.75000 0.75000
  2 Li1   0.25000 0.25000 0.25000
  3 O1    0.00000 0.00000 0.00000
```

| Site | Atoms in the cell | Neighbours (within 1.2 times either atom's nearest, as they are or scaled by covalent radii, with no atom but hydrogen between; a cation among anions lists only those) |
| --- | --- | --- |
| Li1 | 2 | 4 O at 1.98 Å |
| O1 | 1 | 8 Li at 1.98 Å |

The main mesh makes the crystal repeat after at least 27.4 Å, with 864 k-points. On it r²SCAN-L's least direct gap is 6.04 eV. VASP's susceptibility, in 10⁻⁶ cm³ per mole of cells, and its tensors, in ppm, are:

```
Approximate magnetic susceptibility, vGv (10^-6 cm^3/mole)
     1        -13.506983         -0.000000         -0.000000
     2         -0.000000        -13.506983          0.000000
     3         -0.000000          0.000000        -13.506983

CSA tensor (J. Mason, Solid State Nucl. Magn. Reson. 2, 285 (1993))
  for chemical shielding  (including the isotropic core contribution)
  BDIR labels direction of applied magnetic field (i.e. B0)
  For BDIR==1, B0 along x-axis, etc.
  Induced field listed along cartesian directions for each BDIR
 ------------------------------------------------------------------------------------------
                 EXCLUDING G=0 CONTRIBUTION              INCLUDING G=0 CONTRIBUTION
 ------------------------------------------------------------------------------------------
  ion  BDIR            X           Y           Z                X           Y           Z
          (   iso_shield        span        skew ) (   iso_shield        span        skew )
 ------------------------------------------------------------------------------------------
    1     1      78.2010      0.0000      0.0000          85.5151      0.0000      0.0000
          2       0.0000     78.2010     -0.0000           0.0000     85.5151     -0.0000
          3       0.0000     -0.0000     78.2010           0.0000     -0.0000     85.5151
          (      78.2010      0.0000      0.0000 ) (      85.5151      0.0000      0.0000 )
    2     1      78.2010      0.0000      0.0000          85.5151      0.0000      0.0000
          2       0.0000     78.2010     -0.0000           0.0000     85.5151     -0.0000
          3       0.0000     -0.0000     78.2010           0.0000     -0.0000     85.5151
          (      78.2010      0.0000      0.0000 ) (      85.5151      0.0000      0.0000 )
    3     1     223.7463      0.0000     -0.0000         231.0603      0.0000     -0.0000
          2       0.0000    223.7463     -0.0000           0.0000    231.0603     -0.0000
          3      -0.0000     -0.0000    223.7463          -0.0000     -0.0000    231.0603
          (     223.7463      0.0000      0.0000 ) (     231.0603      0.0000      0.0000 )
```

The susceptibility's mean is -13.5. For a cell of 23.9 Å³ that is -0.938×10⁻⁶ by volume, so the sample's own field adds −(8π/3) × (-0.938) = 7.86 ppm. Atom 1's tensor without that term has the diagonal 78.20, 78.20, 78.20, whose mean is 78.20. With the term, and averaged over like atoms, Li1 has 86.06 ppm. Like atoms differ by at most 0.00 ppm before they are averaged.

| Site | σ₁₁ | σ₂₂ | σ₃₃ | Isotropic |
| --- | --- | --- | --- | --- |
| Li1 | 86.1 | 86.1 | 86.1 | 86.1 |
| O1 | 231.6 | 231.6 | 231.6 | 231.6 |

The coarser mesh makes the crystal repeat after at least 18.3 Å, with 256 k-points. On it r²SCAN-L's least direct gap is 6.30 eV. VASP's susceptibility, in 10⁻⁶ cm³ per mole of cells, and its tensors, in ppm, are:

```
Approximate magnetic susceptibility, vGv (10^-6 cm^3/mole)
     1        -13.544735         -0.000000         -0.000000
     2         -0.000000        -13.544735          0.000000
     3         -0.000000          0.000000        -13.544735

CSA tensor (J. Mason, Solid State Nucl. Magn. Reson. 2, 285 (1993))
  for chemical shielding  (including the isotropic core contribution)
  BDIR labels direction of applied magnetic field (i.e. B0)
  For BDIR==1, B0 along x-axis, etc.
  Induced field listed along cartesian directions for each BDIR
 ------------------------------------------------------------------------------------------
                 EXCLUDING G=0 CONTRIBUTION              INCLUDING G=0 CONTRIBUTION
 ------------------------------------------------------------------------------------------
  ion  BDIR            X           Y           Z                X           Y           Z
          (   iso_shield        span        skew ) (   iso_shield        span        skew )
 ------------------------------------------------------------------------------------------
    1     1      78.1980      0.0000      0.0000          85.5655      0.0000      0.0000
          2       0.0000     78.1980     -0.0000           0.0000     85.5655     -0.0000
          3       0.0000     -0.0000     78.1980           0.0000     -0.0000     85.5655
          (      78.1980      0.0000      0.0000 ) (      85.5655      0.0000      0.0000 )
    2     1      78.1980      0.0000      0.0000          85.5655      0.0000      0.0000
          2       0.0000     78.1980     -0.0000           0.0000     85.5655     -0.0000
          3       0.0000     -0.0000     78.1980           0.0000     -0.0000     85.5655
          (      78.1980      0.0000      0.0000 ) (      85.5655      0.0000      0.0000 )
    3     1     223.9359      0.0000     -0.0000         231.3034      0.0000     -0.0000
          2       0.0000    223.9359      0.0000           0.0000    231.3034      0.0000
          3      -0.0000      0.0000    223.9359          -0.0000      0.0000    231.3034
          (     223.9359      0.0000      0.0000 ) (     231.3034      0.0000      0.0000 )
```

The susceptibility's mean is -13.5. For a cell of 23.9 Å³ that is -0.941×10⁻⁶ by volume, so the sample's own field adds −(8π/3) × (-0.941) = 7.88 ppm. Atom 1's tensor without that term has the diagonal 78.20, 78.20, 78.20, whose mean is 78.20. With the term, and averaged over like atoms, Li1 has 86.08 ppm. Like atoms differ by at most 0.00 ppm before they are averaged.

| Site | σ₁₁ | σ₂₂ | σ₃₃ | Isotropic |
| --- | --- | --- | --- | --- |
| Li1 | 86.1 | 86.1 | 86.1 | 86.1 |
| O1 | 231.8 | 231.8 | 231.8 | 231.8 |

| Site | Atoms | Isotropic shielding (ppm) | Span (ppm) | Skew |
| --- | --- | --- | --- | --- |
| Li1 | 2 | 86.1 ± <0.1 | 0.0 ± <0.1 | none |
| O1 | 1 | 231.6 ± 0.2 | 0.0 ± <0.1 | none |

### LiH2N, a competing phase

Within 0.02 Å its space group is I-4, and its cell of 16 atoms has these vectors in Å, which fix x, y and z: a₁ = (0.0000, 4.9128, 0.0000); a₂ = (-4.9128, 0.0000, 0.0000); a₃ = (2.4564, -2.4564, 5.1060). Each atom's number in VASP's tables for this cell (a supercell has its own), its site and its fractional coordinates are:

```
  1 H1    0.45542 0.04489 0.75218
  2 H1    0.29271 0.54458 0.24782
  3 H1    0.95511 0.70323 0.24782
  4 H1    0.29677 0.70729 0.75218
  5 H2    0.71121 0.33474 0.88326
  6 H2    0.17205 0.54852 0.88327
  7 H2    0.66526 0.82795 0.11674
  8 H2    0.45148 0.28879 0.11674
  9 Li1   0.00000 0.00000 0.00000
 10 Li2   0.75659 0.75659 0.51319
 11 Li2   0.24341 0.24341 0.48681
 12 Li3   0.75000 0.25000 0.50000
 13 N1    0.09955 0.61112 0.73310
 14 N1    0.87803 0.90045 0.26691
 15 N1    0.38888 0.36646 0.26691
 16 N1    0.63354 0.12197 0.73310
```

| Site | Atoms in the cell | Neighbours (within 1.2 times either atom's nearest, as they are or scaled by covalent radii, with no atom but hydrogen between; a cation among anions lists only those) |
| --- | --- | --- |
| H1 | 4 | 1 N at 1.02 Å |
| H2 | 4 | 1 N at 1.02 Å |
| Li1 | 1 | 4 N at 2.18 Å |
| Li2 | 2 | 4 N at 2.04–2.18 Å |
| Li3 | 1 | 4 N at 2.04 Å |
| N1 | 4 | 2 H at 1.02 Å; 4 Li at 2.04–2.18 Å |

The main mesh makes the crystal repeat after at least 29.5 Å, with 216 k-points. On it r²SCAN-L's least direct gap is 3.97 eV. VASP's susceptibility, in 10⁻⁶ cm³ per mole of cells, and its tensors, in ppm, are:

```
Approximate magnetic susceptibility, vGv (10^-6 cm^3/mole)
     1        -69.490557          0.008929          0.000000
     2         -0.008929        -69.490557          0.000000
     3          0.000000          0.000000        -69.009984

CSA tensor (J. Mason, Solid State Nucl. Magn. Reson. 2, 285 (1993))
  for chemical shielding  (including the isotropic core contribution)
  BDIR labels direction of applied magnetic field (i.e. B0)
  For BDIR==1, B0 along x-axis, etc.
  Induced field listed along cartesian directions for each BDIR
 ------------------------------------------------------------------------------------------
                 EXCLUDING G=0 CONTRIBUTION              INCLUDING G=0 CONTRIBUTION
 ------------------------------------------------------------------------------------------
  ion  BDIR            X           Y           Z                X           Y           Z
          (   iso_shield        span        skew ) (   iso_shield        span        skew )
 ------------------------------------------------------------------------------------------
    1     1      23.8862     -6.1461     -0.9954          31.4321     -6.1400     -0.9954
          2      -6.5599     30.3936     -0.0593          -6.5660     37.9395     -0.0593
          3      -0.5320     -1.2809     21.0592          -0.5320     -1.2809     28.5339
          (      25.1130     14.8818      0.6959 ) (      32.6351     14.9012      0.7006 )
    2     1      30.3936      6.5599      0.0593          37.9395      6.5660      0.0593
          2       6.1461     23.8862     -0.9954           6.1400     31.4321     -0.9954
          3       1.2809     -0.5320     21.0592           1.2809     -0.5320     28.5339
          (      25.1130     14.8818      0.6959 ) (      32.6351     14.9012      0.7006 )
    3     1      30.3936      6.5599     -0.0593          37.9395      6.5660     -0.0593
          2       6.1461     23.8862      0.9954           6.1400     31.4321      0.9954
          3      -1.2809      0.5320     21.0592          -1.2809      0.5320     28.5339
          (      25.1130     14.8818      0.6959 ) (      32.6351     14.9012      0.7006 )
    4     1      23.8862     -6.1461      0.9954          31.4321     -6.1400      0.9954
          2      -6.5599     30.3936      0.0593          -6.5660     37.9395      0.0593
          3       0.5320      1.2809     21.0592           0.5320      1.2809     28.5339
          (      25.1130     14.8818      0.6959 ) (      32.6351     14.9012      0.7006 )
    5     1      26.2194     -1.8264     -7.4401          33.7653     -1.8203     -7.4401
          2      -1.0499     21.0439      0.0761          -1.0560     28.5898      0.0761
          3      -8.3590      1.2573     27.2155          -8.3590      1.2573     34.6901
          (      24.8262     16.1430      0.7034 ) (      32.3484     16.1357      0.7001 )
    6     1      26.2194     -1.8264      7.4401          33.7653     -1.8203      7.4401
          2      -1.0499     21.0439     -0.0761          -1.0560     28.5898     -0.0761
          3       8.3590     -1.2573     27.2155           8.3590     -1.2573     34.6901
          (      24.8262     16.1430      0.7034 ) (      32.3484     16.1357      0.7001 )
    7     1      21.0439      1.0499      0.0761          28.5898      1.0560      0.0761
          2       1.8264     26.2194      7.4401           1.8203     33.7653      7.4401
          3       1.2573      8.3590     27.2155           1.2573      8.3590     34.6901
          (      24.8262     16.1430      0.7034 ) (      32.3484     16.1357      0.7001 )
    8     1      21.0439      1.0499     -0.0761          28.5898      1.0560     -0.0761
          2       1.8264     26.2194     -7.4401           1.8203     33.7653     -7.4401
          3      -1.2573     -8.3590     27.2155          -1.2573     -8.3590     34.6901
          (      24.8262     16.1430      0.7034 ) (      32.3484     16.1357      0.7001 )
    9     1      78.5808     -0.2327     -0.0000          86.1266     -0.2266     -0.0000
          2       0.2327     78.5808      0.0000           0.2266     86.1266      0.0000
          3       0.0000      0.0000     79.9350          -0.0000      0.0000     87.4097
          (      79.0322      1.3542      1.0000 ) (      86.5543      1.2830      1.0000 )
   10     1      80.0414      1.4747      0.0000          87.5873      1.4808     -0.0000
          2       0.6306     78.0756      0.0000           0.6245     85.6215      0.0000
          3       0.0000      0.0000     79.7279          -0.0000      0.0000     87.2026
          (      79.2817      2.8803     -0.4648 ) (      86.8038      2.8803     -0.4154 )
   11     1      78.0756     -0.6306     -0.0000          85.6215     -0.6245     -0.0000
          2      -1.4747     80.0414      0.0000          -1.4808     87.5873      0.0000
          3       0.0000     -0.0000     79.7279          -0.0000     -0.0000     87.2026
          (      79.2817      2.8803     -0.4648 ) (      86.8038      2.8803     -0.4154 )
   12     1      79.8262      0.4318      0.0000          87.3721      0.4379      0.0000
          2      -0.4318     79.8262      0.0000          -0.4379     87.3721      0.0000
          3      -0.0000      0.0000     79.3978          -0.0000      0.0000     86.8725
          (      79.6834      0.4284     -1.0000 ) (      87.2055      0.4996     -1.0000 )
   13     1     223.4753    -12.5245     12.3581         231.0211    -12.5184     12.3581
          2     -13.7125    223.2986     -2.0658         -13.7186    230.8445     -2.0658
          3      10.3011     -1.2069    215.5939          10.3011     -1.2069    223.0685
          (     220.7893     35.5230      0.2743 ) (     228.3114     35.5412      0.2750 )
   14     1     223.2986     13.7125      2.0658         230.8445     13.7186      2.0658
          2      12.5245    223.4753     12.3581          12.5184    231.0211     12.3581
          3       1.2069     10.3011    215.5939           1.2069     10.3011    223.0685
          (     220.7893     35.5230      0.2743 ) (     228.3114     35.5412      0.2750 )
   15     1     223.2986     13.7125     -2.0658         230.8445     13.7186     -2.0658
          2      12.5245    223.4753    -12.3581          12.5184    231.0211    -12.3581
          3      -1.2069    -10.3011    215.5939          -1.2069    -10.3011    223.0685
          (     220.7893     35.5230      0.2743 ) (     228.3114     35.5412      0.2750 )
   16     1     223.4753    -12.5245    -12.3581         231.0211    -12.5184    -12.3581
          2     -13.7125    223.2986      2.0658         -13.7186    230.8445      2.0658
          3     -10.3011      1.2069    215.5939         -10.3011      1.2069    223.0685
          (     220.7893     35.5230      0.2743 ) (     228.3114     35.5412      0.2750 )
```

The susceptibility's mean is -69.3. For a cell of 123.2 Å³ that is -0.934×10⁻⁶ by volume, so the sample's own field adds −(8π/3) × (-0.934) = 7.83 ppm. Atom 1's tensor without that term has the diagonal 23.89, 30.39, 21.06, whose mean is 25.11. With the term, and averaged over like atoms, H1 has 32.94 ppm. Like atoms differ by at most 0.00 ppm before they are averaged.

| Site | σ₁₁ | σ₂₂ | σ₃₃ | Isotropic |
| --- | --- | --- | --- | --- |
| H1 | 27.2 | 29.5 | 42.1 | 32.9 |
| H2 | 26.5 | 28.9 | 42.6 | 32.7 |
| Li1 | 86.4 | 86.4 | 87.7 | 86.9 |
| Li2 | 85.5 | 87.5 | 88.3 | 87.1 |
| Li3 | 87.2 | 87.7 | 87.7 | 87.5 |
| N1 | 212.5 | 225.4 | 248.0 | 228.6 |

The coarser mesh makes the crystal repeat after at least 20.4 Å, with 100 k-points. On it r²SCAN-L's least direct gap is 4.10 eV. VASP's susceptibility, in 10⁻⁶ cm³ per mole of cells, and its tensors, in ppm, are:

```
Approximate magnetic susceptibility, vGv (10^-6 cm^3/mole)
     1        -69.457806         -0.089945         -0.000000
     2          0.089945        -69.457806          0.000000
     3         -0.000000          0.000000        -69.054886

CSA tensor (J. Mason, Solid State Nucl. Magn. Reson. 2, 285 (1993))
  for chemical shielding  (including the isotropic core contribution)
  BDIR labels direction of applied magnetic field (i.e. B0)
  For BDIR==1, B0 along x-axis, etc.
  Induced field listed along cartesian directions for each BDIR
 ------------------------------------------------------------------------------------------
                 EXCLUDING G=0 CONTRIBUTION              INCLUDING G=0 CONTRIBUTION
 ------------------------------------------------------------------------------------------
  ion  BDIR            X           Y           Z                X           Y           Z
          (   iso_shield        span        skew ) (   iso_shield        span        skew )
 ------------------------------------------------------------------------------------------
    1     1      23.8876     -6.1472     -0.9954          31.4305     -6.1230     -0.9954
          2      -6.5613     30.3967     -0.0598          -6.5856     37.9396     -0.0598
          3      -0.5319     -1.2807     21.0592          -0.5319     -1.2807     28.5445
          (      25.1145     14.8851      0.6960 ) (      32.6382     14.9007      0.6998 )
    2     1      30.3967      6.5613      0.0598          37.9396      6.5856      0.0598
          2       6.1472     23.8876     -0.9954           6.1230     31.4305     -0.9954
          3       1.2807     -0.5319     21.0592           1.2807     -0.5319     28.5445
          (      25.1145     14.8851      0.6960 ) (      32.6382     14.9007      0.6998 )
    3     1      30.3967      6.5613     -0.0598          37.9396      6.5856     -0.0598
          2       6.1472     23.8876      0.9954           6.1230     31.4305      0.9954
          3      -1.2807      0.5319     21.0592          -1.2807      0.5319     28.5445
          (      25.1145     14.8851      0.6960 ) (      32.6382     14.9007      0.6998 )
    4     1      23.8876     -6.1472      0.9954          31.4305     -6.1230      0.9954
          2      -6.5613     30.3967      0.0598          -6.5856     37.9396      0.0598
          3       0.5319      1.2807     21.0592           0.5319      1.2807     28.5445
          (      25.1145     14.8851      0.6960 ) (      32.6382     14.9007      0.6998 )
    5     1      26.2200     -1.8278     -7.4431          33.7629     -1.8035     -7.4431
          2      -1.0498     21.0417      0.0773          -1.0741     28.5845      0.0773
          3      -8.3587      1.2570     27.2158          -8.3587      1.2570     34.7011
          (      24.8258     16.1459      0.7036 ) (      32.3495     16.1400      0.7009 )
    6     1      26.2200     -1.8278      7.4431          33.7629     -1.8035      7.4431
          2      -1.0498     21.0417     -0.0773          -1.0741     28.5845     -0.0773
          3       8.3587     -1.2570     27.2158           8.3587     -1.2570     34.7011
          (      24.8258     16.1459      0.7036 ) (      32.3495     16.1400      0.7009 )
    7     1      21.0417      1.0498      0.0773          28.5845      1.0741      0.0773
          2       1.8278     26.2200      7.4431           1.8035     33.7629      7.4431
          3       1.2570      8.3587     27.2158           1.2570      8.3587     34.7011
          (      24.8258     16.1459      0.7036 ) (      32.3495     16.1400      0.7009 )
    8     1      21.0417      1.0498     -0.0773          28.5845      1.0741     -0.0773
          2       1.8278     26.2200     -7.4431           1.8035     33.7629     -7.4431
          3      -1.2570     -8.3587     27.2158          -1.2570     -8.3587     34.7011
          (      24.8258     16.1459      0.7036 ) (      32.3495     16.1400      0.7009 )
    9     1      78.5805     -0.2322      0.0000          86.1234     -0.2080      0.0000
          2       0.2322     78.5805     -0.0000           0.2080     86.1234     -0.0000
          3       0.0000     -0.0000     79.9349           0.0000     -0.0000     87.4202
          (      79.0320      1.3544      1.0000 ) (      86.5557      1.2968      1.0000 )
   10     1      80.0414      1.4750      0.0000          87.5843      1.4992      0.0000
          2       0.6308     78.0750     -0.0000           0.6066     85.6179     -0.0000
          3       0.0000     -0.0000     79.7277           0.0000     -0.0000     87.2130
          (      79.2814      2.8812     -0.4647 ) (      86.8051      2.8812     -0.4248 )
   11     1      78.0750     -0.6308      0.0000          85.6179     -0.6066      0.0000
          2      -1.4750     80.0414     -0.0000          -1.4992     87.5843     -0.0000
          3       0.0000     -0.0000     79.7277           0.0000     -0.0000     87.2130
          (      79.2814      2.8812     -0.4647 ) (      86.8051      2.8812     -0.4248 )
   12     1      79.8262      0.4313      0.0000          87.3691      0.4556      0.0000
          2      -0.4313     79.8262     -0.0000          -0.4556     87.3691     -0.0000
          3       0.0000     -0.0000     79.3977           0.0000     -0.0000     86.8830
          (      79.6834      0.4285     -1.0000 ) (      87.2071      0.4861     -1.0000 )
   13     1     223.5643    -12.5422     12.3829         231.1072    -12.5180     12.3829
          2     -13.7379    223.4060     -2.0680         -13.7621    230.9489     -2.0680
          3      10.3043     -1.2069    215.5911          10.3043     -1.2069    223.0764
          (     220.8538     35.5988      0.2749 ) (     228.3775     35.6137      0.2754 )
   14     1     223.4060     13.7379      2.0680         230.9489     13.7621      2.0680
          2      12.5422    223.5643     12.3829          12.5180    231.1072     12.3829
          3       1.2069     10.3043    215.5911           1.2069     10.3043    223.0764
          (     220.8538     35.5988      0.2749 ) (     228.3775     35.6137      0.2754 )
   15     1     223.4060     13.7379     -2.0680         230.9489     13.7621     -2.0680
          2      12.5422    223.5643    -12.3829          12.5180    231.1072    -12.3829
          3      -1.2069    -10.3043    215.5911          -1.2069    -10.3043    223.0764
          (     220.8538     35.5988      0.2749 ) (     228.3775     35.6137      0.2754 )
   16     1     223.5643    -12.5422    -12.3829         231.1072    -12.5180    -12.3829
          2     -13.7379    223.4060      2.0680         -13.7621    230.9489      2.0680
          3     -10.3043      1.2069    215.5911         -10.3043      1.2069    223.0764
          (     220.8538     35.5988      0.2749 ) (     228.3775     35.6137      0.2754 )
```

The susceptibility's mean is -69.3. For a cell of 123.2 Å³ that is -0.934×10⁻⁶ by volume, so the sample's own field adds −(8π/3) × (-0.934) = 7.83 ppm. Atom 1's tensor without that term has the diagonal 23.89, 30.40, 21.06, whose mean is 25.11. With the term, and averaged over like atoms, H1 has 32.94 ppm. Like atoms differ by at most 0.00 ppm before they are averaged.

| Site | σ₁₁ | σ₂₂ | σ₃₃ | Isotropic |
| --- | --- | --- | --- | --- |
| H1 | 27.2 | 29.5 | 42.1 | 32.9 |
| H2 | 26.5 | 28.9 | 42.6 | 32.7 |
| Li1 | 86.4 | 86.4 | 87.7 | 86.9 |
| Li2 | 85.5 | 87.5 | 88.3 | 87.1 |
| Li3 | 87.2 | 87.7 | 87.7 | 87.5 |
| N1 | 212.5 | 225.4 | 248.1 | 228.7 |

| Site | Atoms | Isotropic shielding (ppm) | Span (ppm) | Skew |
| --- | --- | --- | --- | --- |
| H1 | 4 | 32.9 ± <0.1 | 14.9 ± <0.1 | +0.70 |
| H2 | 4 | 32.7 ± <0.1 | 16.1 ± <0.1 | +0.70 |
| Li1 | 1 | 86.9 ± <0.1 | 1.3 ± <0.1 | +1.00 |
| Li2 | 2 | 87.1 ± <0.1 | 2.9 ± <0.1 | -0.43 |
| Li3 | 1 | 87.5 ± <0.1 | 0.5 ± <0.1 | none |
| N1 | 4 | 228.6 ± 0.1 | 35.5 ± 0.1 | +0.27 |

### Shifts

H's mean shielding in LiH2N is 32.8 ppm, so H1 has a shift of 32.8 − (32.6) = +0.2 ppm. The others follow in the same way.

| Element | Reference | Its mean shielding (ppm) |
| --- | --- | --- |
| H | LiH2N | 32.8 |
| Li | Li2O | 86.1 |
| N | LiH2N | 228.6 |
| O | Li2O | 231.6 |

| Phase | Site | Reference | Shift (ppm) |
| --- | --- | --- | --- |
| S26 | H1 | LiH2N | +0.2 ± <0.1 |
| S26 | H2 | LiH2N | +1.2 ± <0.1 |
| S26 | H3 | LiH2N | -0.1 ± <0.1 |
| S26 | H4 | LiH2N | +1.4 ± <0.1 |
| S26 | H5 | LiH2N | +0.5 ± <0.1 |
| S26 | H6 | LiH2N | +1.4 ± <0.1 |
| S26 | H7 | LiH2N | +0.5 ± <0.1 |
| S26 | H8 | LiH2N | +1.1 ± <0.1 |
| S26 | H9 | LiH2N | +0.0 ± <0.1 |
| S26 | H10 | LiH2N | +2.0 ± <0.1 |
| S26 | H11 | LiH2N | +0.2 ± <0.1 |
| S26 | H12 | LiH2N | +1.9 ± <0.1 |
| LiH2N | H1 | LiH2N | -0.1 ± <0.1 |
| LiH2N | H2 | LiH2N | +0.1 ± <0.1 |
| S26 | Li1 | Li2O | -0.7 ± 0.1 |
| S26 | Li2 | Li2O | -0.4 ± 0.1 |
| S26 | Li3 | Li2O | -0.1 ± 0.1 |
| S26 | Li4 | Li2O | -0.1 ± 0.1 |
| S26 | Li5 | Li2O | -1.0 ± 0.1 |
| S26 | Li6 | Li2O | +0.1 ± 0.1 |
| S26 | Li7 | Li2O | -0.2 ± 0.1 |
| S26 | Li8 | Li2O | -0.6 ± 0.1 |
| S26 | Li9 | Li2O | -0.1 ± 0.1 |
| S26 | Li10 | Li2O | +0.0 ± 0.1 |
| S26 | Li11 | Li2O | -0.8 ± 0.1 |
| S26 | Li12 | Li2O | -0.6 ± 0.1 |
| S26 | Li13 | Li2O | -0.1 ± 0.1 |
| S26 | Li14 | Li2O | -0.1 ± 0.1 |
| S26 | Li15 | Li2O | -1.0 ± 0.1 |
| S26 | Li16 | Li2O | -0.8 ± 0.1 |
| S26 | Li17 | Li2O | -0.1 ± 0.1 |
| S26 | Li18 | Li2O | -1.6 ± 0.1 |
| S26 | Li19 | Li2O | -0.3 ± 0.1 |
| S26 | Li20 | Li2O | -0.1 ± 0.1 |
| S26 | Li21 | Li2O | -0.2 ± 0.1 |
| S26 | Li22 | Li2O | -0.4 ± 0.1 |
| S26 | Li23 | Li2O | -0.2 ± 0.1 |
| S26 | Li24 | Li2O | -0.2 ± 0.1 |
| S26 | Li25 | Li2O | -1.3 ± 0.1 |
| S26 | Li26 | Li2O | +0.1 ± 0.1 |
| S26 | Li27 | Li2O | -0.1 ± 0.1 |
| S26 | Li28 | Li2O | -0.5 ± 0.1 |
| S26 | Li29 | Li2O | +0.0 ± 0.1 |
| S26 | Li30 | Li2O | -0.1 ± 0.1 |
| LiH2N | Li1 | Li2O | -0.8 ± <0.1 |
| LiH2N | Li2 | Li2O | -1.0 ± <0.1 |
| LiH2N | Li3 | Li2O | -1.4 ± <0.1 |
| S26 | N1 | LiH2N | +16.3 ± <0.1 |
| S26 | N2 | LiH2N | +15.8 ± 0.1 |
| S26 | N3 | LiH2N | +2.1 ± <0.1 |
| S26 | N4 | LiH2N | +15.2 ± <0.1 |
| S26 | N5 | LiH2N | +2.2 ± <0.1 |
| S26 | N6 | LiH2N | +15.3 ± <0.1 |
| S26 | O1 | Li2O | +0.9 ± 0.2 |
| S26 | O2 | Li2O | +2.7 ± 0.2 |
| S26 | O3 | Li2O | -0.4 ± 0.2 |
| S26 | O4 | Li2O | -1.8 ± 0.4 |
| S26 | O5 | Li2O | +4.1 ± 0.2 |
| S26 | O6 | Li2O | +2.7 ± 0.1 |
| S26 | O7 | Li2O | -2.4 ± 0.1 |
| S26 | O8 | Li2O | +16.9 ± 0.4 |
| S26 | O9 | Li2O | +4.8 ± 0.2 |
| S26 | O10 | Li2O | +2.1 ± 0.1 |
| S26 | O11 | Li2O | -2.7 ± 0.1 |
| S26 | O12 | Li2O | +17.2 ± 0.4 |

### Pictures

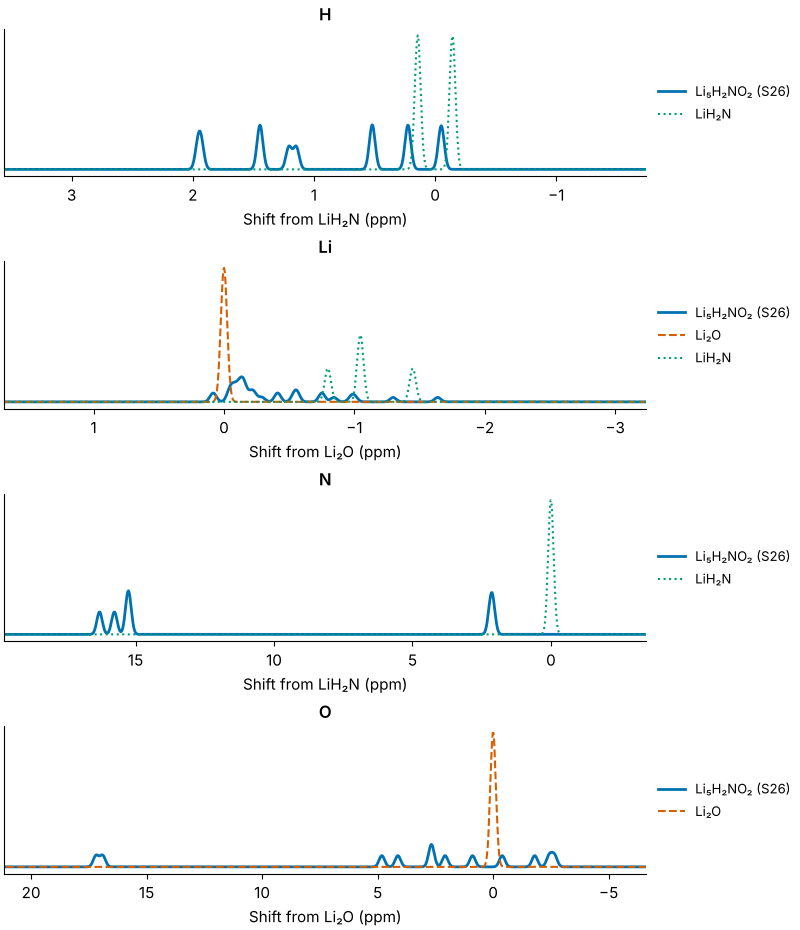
The isotropic NMR lines of Li5H2NO2 (S26) and of its competing phases, as fast spinning would leave them, in r²SCAN-L. Areas follow the numbers of atoms. The widths are only for drawing, and quadrupolar shifts and broadening are left out.

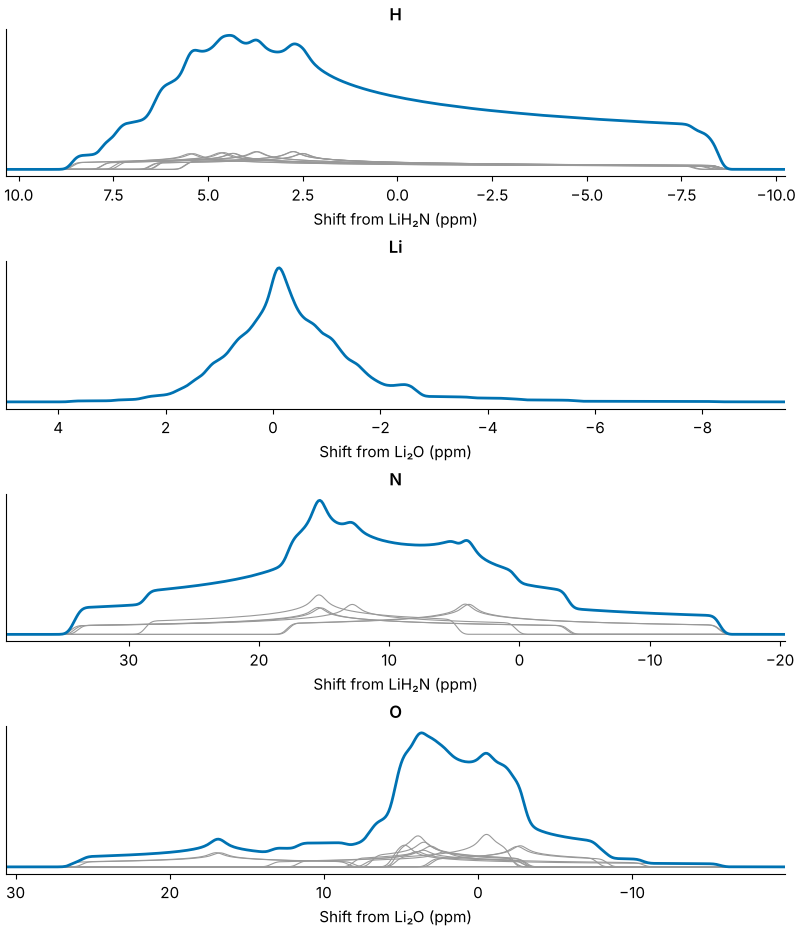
The lines of a powder of Li5H2NO2 (S26) at rest, from the shieldings' anisotropy alone. Thick lines are the sums, and thin ones single sites. Quadrupolar and dipolar broadening are left out.

### Wall times

Each is the whole time from the start to the converged result. Like runs can differ several times over from one machine to another.

```
VASP, r²SCAN-L, NMR shieldings, Li5H2NO2 (S26), 60 atoms, 600 eV, 8 k-points: 33.5 min on 16 virtual CPU cores (AMD EPYC)
VASP, r²SCAN-L, NMR shieldings, Li5H2NO2 (S26), 60 atoms, 600 eV, 6 k-points: 29.8 min on 16 virtual CPU cores (Intel(R) Xeon(R) Processor)
VASP, r²SCAN-L, NMR shieldings, Li2O, 3 atoms, 600 eV, 864 k-points: 0.65 min on 16 virtual CPU cores (Intel(R) Xeon(R) Processor)
VASP, r²SCAN-L, NMR shieldings, Li2O, 3 atoms, 600 eV, 256 k-points: 0.45 min on 16 virtual CPU cores (Intel(R) Xeon(R) Processor)
VASP, r²SCAN-L, NMR shieldings, LiH2N, 16 atoms, 600 eV, 216 k-points: 7.1 min on 16 virtual CPU cores (AMD EPYC)
VASP, r²SCAN-L, NMR shieldings, LiH2N, 16 atoms, 600 eV, 100 k-points: 5.1 min on 16 virtual CPU cores (Intel(R) Xeon(R) Processor)
```

## Core-level photoemission of Li5H2NO2, polymorph S26

A core electron's binding energy is the cost of taking it out, and has two parts. The first is the depth of its level in the ground state, which follows the electrostatic potential at the atom. The second is the energy that the other electrons gain as they screen the hole. The second's change between crystals can outweigh the first's, so both are calculated. What the hole adds to the depth is E(hole) − E(ground) + the level in that supercell + the images' correction, or in a metal less the Fermi level in place of that correction. Softer PAW files move the zero of all levels, so a supercell's level differs from that in the crystal's own cell.

The depths come from the crystal's own cell, in r²SCAN at a cutoff of 500 eV, on the structure that r²SCAN+rVV10 relaxed. They are repeated in LAK, a meta-GGA of another design, for an error bar. A level includes exchange and correlation, and feels the potential over its own shell, so its shifts differ from shell to shell, and from those of the electrostatic potential at the core. The holes are made one at a time in supercells, in the same functional at 450 eV with the atoms held, and with softer PAW files for the atoms that only screen. They are made on sites that are picked to differ in depth and in neighbours, and each other site takes the screening of the one that is most like it in both.

Every energy with a hole holds a constant of that atom's PAW file, so the sums below aren't binding energies, and only their differences between crystals or sites have meaning. Each crystal's energies are counted from its own valence top, or from its Fermi level if it has no gap. A spectrometer counts from the Fermi level, whose place in a gap depends on the sample, so a measurement would shift all of one insulator's lines together, and their spacings are the safer test. Spin–orbit partners, multiplets and satellites aren't calculated.

Polymorph S26 has the space group P1 and 60 atoms in its cell.

For reference, Li2O and LiH2N are relaxed in the same way and put through the same calculation. They made up the lowest mixture of competing phases at 0 K in the learned potential of the structure search. DFT may favour another mixture, so a sample that split could hold other phases, with other spectra.

### Li5H2NO2, polymorph S26

Within 0.02 Å its space group is P1, and its cell of 60 atoms has these vectors in Å, which fix x, y and z: a₁ = (4.6268, -0.0016, -0.0002); a₂ = (2.2800, 6.9673, -0.0007); a₃ = (2.2970, 2.3227, 14.4397). Each atom's number in VASP's tables for this cell (a supercell has its own), its site and its fractional coordinates are:

```
  1 H1    0.90975 0.29617 0.45373
  2 H2    0.85349 0.84247 0.55800
  3 H3    0.08031 0.56309 0.44026
  4 H4    0.81252 0.55191 0.56281
  5 H5    0.77854 0.89759 0.42042
  6 H6    0.62561 0.40508 0.56232
  7 H7    0.75556 0.15507 0.42025
  8 H8    0.58269 0.12023 0.55800
  9 H9    0.43798 0.47648 0.44082
 10 H10   0.24046 0.25057 0.56027
 11 H11   0.60232 0.73396 0.45334
 12 H12   0.19378 0.70995 0.55909
 13 Li1   0.83462 0.60063 0.68933
 14 Li2   0.12802 0.39744 0.31483
 15 Li3   0.03303 0.78134 0.15595
 16 Li4   0.79016 0.54994 0.84514
 17 Li5   0.97008 0.75184 0.31186
 18 Li6   0.17670 0.44836 0.15849
 19 Li7   0.95602 0.21604 0.84788
 20 Li8   0.01809 0.26810 0.68817
 21 Li9   0.23924 0.49752 0.00193
 22 Li10  0.73983 0.49737 0.00124
 23 Li11  0.51506 0.27341 0.68949
 24 Li12  0.24189 0.00115 0.49429
 25 Li13  0.67642 0.44732 0.15681
 26 Li14  0.45589 0.21679 0.84553
 27 Li15  0.63623 0.37402 0.31225
 28 Li16  0.84871 0.10683 0.18096
 29 Li17  0.62391 0.88370 0.84447
 30 Li18  0.67619 0.93758 0.68717
 31 Li19  0.90416 0.16169 0.01000
 32 Li20  0.40632 0.16366 0.00252
 33 Li21  0.17861 0.94044 0.67884
 34 Li22  0.47633 0.72624 0.31468
 35 Li23  0.35627 0.11293 0.15842
 36 Li24  0.12484 0.88555 0.84106
 37 Li25  0.30159 0.06074 0.31787
 38 Li26  0.53217 0.77856 0.15831
 39 Li27  0.28997 0.55087 0.84450
 40 Li28  0.33238 0.60695 0.68637
 41 Li29  0.57260 0.83077 0.00176
 42 Li30  0.07284 0.83246 0.99947
 43 N1    0.70309 0.46381 0.60716
 44 N2    0.27481 0.53505 0.39594
 45 N3    0.38030 0.13511 0.59913
 46 N4    0.94534 0.20260 0.40760
 47 N5    0.02987 0.79888 0.59869
 48 N6    0.59703 0.85884 0.40762
 49 O1    0.38144 0.64023 0.07569
 50 O2    0.59775 0.35891 0.92014
 51 O3    0.15042 0.41190 0.76328
 52 O4    0.82792 0.58729 0.23745
 53 O5    0.04462 0.30872 0.07861
 54 O6    0.26762 0.02496 0.91971
 55 O7    0.82139 0.07740 0.76082
 56 O8    0.46992 0.26454 0.23421
 57 O9    0.71698 0.96982 0.07805
 58 O10   0.93245 0.69257 0.91856
 59 O11   0.48136 0.74770 0.76028
 60 O12   0.18931 0.91217 0.23396
```

(This table is printed above, under “NMR shieldings of Li5H2NO2, polymorph S26”.)

The ground state in r²SCAN, on a 5×4×2 mesh, where the highest filled level is at -1.3604 and the lowest empty one at 2.6961 eV. Its core levels, by atom, are:

```
       N       E                     dE             d eps       ncg     rms          rms(c)
DAV:  10    -0.322121901814E+03    0.41138E-05   -0.12040E-05  5000   0.241E-02
   1 F= -.32212190E+03 E0= -.32212190E+03  d E =-.626288E-16

the core state eigenenergies are
   1-
   2-
   3-
   4-
   5-
   6-
   7-
   8-
   9-
  10-
  11-
  12-
  13-  1s    -48.8328
  14-  1s    -47.5066
  15-  1s    -47.7138
  16-  1s    -48.4343
  17-  1s    -47.9790
  18-  1s    -47.4219
  19-  1s    -48.3558
  20-  1s    -48.7730
  21-  1s    -47.9564
  22-  1s    -47.9765
  23-  1s    -48.8234
  24-  1s    -48.5868
  25-  1s    -47.7261
  26-  1s    -48.4149
  27-  1s    -47.9768
  28-  1s    -47.6969
  29-  1s    -48.4030
  30-  1s    -49.1747
  31-  1s    -47.8698
  32-  1s    -48.0571
  33-  1s    -48.7698
  34-  1s    -47.4996
  35-  1s    -47.4436
  36-  1s    -48.3243
  37-  1s    -47.6781
  38-  1s    -47.4194
  39-  1s    -48.3692
  40-  1s    -48.8108
  41-  1s    -47.9412
  42-  1s    -47.9411
  43-  1s   -387.3364
  44-  1s   -386.5865
  45-  1s   -387.4840
  46-  1s   -386.6599
  47-  1s   -387.4983
  48-  1s   -386.6601
  49-  1s   -517.3538
  50-  1s   -517.7497
  51-  1s   -518.1504
  52-  1s   -517.2155
  53-  1s   -517.3099
  54-  1s   -517.7333
  55-  1s   -518.1763
  56-  1s   -516.8659
  57-  1s   -517.2953
  58-  1s   -517.7449
  59-  1s   -518.1869
  60-  1s   -516.8628
```

The ground state in LAK, on a 5×4×2 mesh, where the highest filled level is at -1.2894 and the lowest empty one at 2.8921 eV. Its core levels, by atom, are:

```
       N       E                     dE             d eps       ncg     rms          rms(c)
DAV:  10    -0.302180206577E+03    0.50609E-05   -0.15310E-05  5200   0.274E-02
   1 F= -.30218021E+03 E0= -.30218021E+03  d E =-.209573E-18

the core state eigenenergies are
   1-
   2-
   3-
   4-
   5-
   6-
   7-
   8-
   9-
  10-
  11-
  12-
  13-  1s    -48.7198
  14-  1s    -47.3566
  15-  1s    -47.5866
  16-  1s    -48.3192
  17-  1s    -47.8231
  18-  1s    -47.2917
  19-  1s    -48.2357
  20-  1s    -48.6510
  21-  1s    -47.8339
  22-  1s    -47.8547
  23-  1s    -48.7098
  24-  1s    -48.3989
  25-  1s    -47.5997
  26-  1s    -48.2986
  27-  1s    -47.8210
  28-  1s    -47.5345
  29-  1s    -48.2877
  30-  1s    -49.0673
  31-  1s    -47.7353
  32-  1s    -47.9349
  33-  1s    -48.6505
  34-  1s    -47.3498
  35-  1s    -47.3093
  36-  1s    -48.2067
  37-  1s    -47.5013
  38-  1s    -47.2891
  39-  1s    -48.2529
  40-  1s    -48.6897
  41-  1s    -47.8185
  42-  1s    -47.8180
  43-  1s   -387.7759
  44-  1s   -387.0211
  45-  1s   -387.9358
  46-  1s   -387.0969
  47-  1s   -387.9508
  48-  1s   -387.0959
  49-  1s   -517.9247
  50-  1s   -518.3253
  51-  1s   -518.7272
  52-  1s   -517.7711
  53-  1s   -517.8783
  54-  1s   -518.3075
  55-  1s   -518.7561
  56-  1s   -517.4419
  57-  1s   -517.8633
  58-  1s   -518.3201
  59-  1s   -518.7676
  60-  1s   -517.4393
```

A level's depth is the highest filled level less its own energy:

| Site | Shell | Depth in r²SCAN (eV) | Depth in LAK (eV) |
| --- | --- | --- | --- |
| Li1 | 1s | 47.472 | 47.430 |
| Li2 | 1s | 46.146 | 46.067 |
| Li3 | 1s | 46.353 | 46.297 |
| Li4 | 1s | 47.074 | 47.030 |
| Li5 | 1s | 46.619 | 46.534 |
| Li6 | 1s | 46.062 | 46.002 |
| Li7 | 1s | 46.995 | 46.946 |
| Li8 | 1s | 47.413 | 47.362 |
| Li9 | 1s | 46.596 | 46.544 |
| Li10 | 1s | 46.616 | 46.565 |
| Li11 | 1s | 47.463 | 47.420 |
| Li12 | 1s | 47.226 | 47.109 |
| Li13 | 1s | 46.366 | 46.310 |
| Li14 | 1s | 47.055 | 47.009 |
| Li15 | 1s | 46.616 | 46.532 |
| Li16 | 1s | 46.337 | 46.245 |
| Li17 | 1s | 47.043 | 46.998 |
| Li18 | 1s | 47.814 | 47.778 |
| Li19 | 1s | 46.509 | 46.446 |
| Li20 | 1s | 46.697 | 46.645 |
| Li21 | 1s | 47.409 | 47.361 |
| Li22 | 1s | 46.139 | 46.060 |
| Li23 | 1s | 46.083 | 46.020 |
| Li24 | 1s | 46.964 | 46.917 |
| Li25 | 1s | 46.318 | 46.212 |
| Li26 | 1s | 46.059 | 46.000 |
| Li27 | 1s | 47.009 | 46.963 |
| Li28 | 1s | 47.450 | 47.400 |
| Li29 | 1s | 46.581 | 46.529 |
| Li30 | 1s | 46.581 | 46.529 |
| N1 | 1s | 385.976 | 386.486 |
| N2 | 1s | 385.226 | 385.732 |
| N3 | 1s | 386.124 | 386.646 |
| N4 | 1s | 385.299 | 385.808 |
| N5 | 1s | 386.138 | 386.661 |
| N6 | 1s | 385.300 | 385.806 |
| O1 | 1s | 515.993 | 516.635 |
| O2 | 1s | 516.389 | 517.036 |
| O3 | 1s | 516.790 | 517.438 |
| O4 | 1s | 515.855 | 516.482 |
| O5 | 1s | 515.949 | 516.589 |
| O6 | 1s | 516.373 | 517.018 |
| O7 | 1s | 516.816 | 517.467 |
| O8 | 1s | 515.505 | 516.153 |
| O9 | 1s | 515.935 | 516.574 |
| O10 | 1s | 516.385 | 517.031 |
| O11 | 1s | 516.827 | 517.478 |
| O12 | 1s | 515.502 | 516.150 |

Its holes are made in a supercell of 120 atoms, in which a hole's images lie at least 7.4 Å away. The electron leaves the cell, whose charge a uniform background cancels.

The charge's images are screened by the electrons' permittivity, which r²SCAN gives, for independent particles and at zero frequency, as:

```
  frequency dependent      REAL DIELECTRIC FUNCTION (independent particle, no local field effects) density-density
     E(ev)        X           Y           Z
  ------------------------------------------------
    0.000000    2.721591    2.750722    2.754769
```

Only the diagonal is shown and used.

With it, Ewald's sum for a point charge in this supercell gives 0.655 eV, which the images have taken off the hole's energy and is added back.

A hole in Li5's 1s shell, on a 3×2×2 mesh. The settings with the hole are below, and then the last cycles without it and with it.

```
ENCUT = 450
LREAL = Auto
NBANDS = 162
ISMEAR = 0
SIGMA = 0.03
METAGGA = R2SCAN
ICORELEVEL = 2
CLNT = 2
CLN = 1
CLL = 0
CLZ = 1
NELECT = 288.0

       N       E                     dE             d eps       ncg     rms          rms(c)
DAV:   9    -0.645169720793E+03   -0.83763E-04   -0.15271E-03  2744   0.108E-01    0.320E-02
DAV:  10    -0.645169746483E+03   -0.25690E-04   -0.51206E-04  2368   0.603E-02
   1 F= -.64516975E+03 E0= -.64516975E+03  d E =-.202977E-17
the core state eigenenergies are
  25-  1s    -45.9540

       N       E                     dE             d eps       ncg     rms          rms(c)
DAV:  15    -0.639867542830E+03    0.13112E-04   -0.13815E-03  2840   0.107E-01    0.539E-02
DAV:  16    -0.639867522415E+03    0.20415E-04   -0.27198E-04  2048   0.992E-02
   1 F= -.63986752E+03 E0= -.63986752E+03  d E =-.795382E-24
```

VASP's list of core levels for the supercell without the hole has it at -45.9540 eV. So the hole adds (-639.868) − (-645.170) + (-45.954) + 0.655 = -39.996 eV to the level's depth.

A hole in Li12's 1s shell, on a 3×2×2 mesh. The settings with the hole are below, and then the last cycles without it and with it.

```
ENCUT = 450
LREAL = Auto
NBANDS = 162
ISMEAR = 0
SIGMA = 0.03
METAGGA = R2SCAN
ICORELEVEL = 2
CLNT = 2
CLN = 1
CLL = 0
CLZ = 1
NELECT = 288.0

       N       E                     dE             d eps       ncg     rms          rms(c)
DAV:   9    -0.645177626862E+03   -0.90378E-04   -0.15207E-03  2728   0.107E-01    0.313E-02
DAV:  10    -0.645177652683E+03   -0.25821E-04   -0.51005E-04  2368   0.604E-02
   1 F= -.64517765E+03 E0= -.64517765E+03  d E =-.318740E-20
the core state eigenenergies are
  25-  1s    -46.5655

       N       E                     dE             d eps       ncg     rms          rms(c)
DAV:  14    -0.639224990145E+03    0.14652E-03   -0.90154E-04  2264   0.667E-02    0.564E-02
DAV:  15    -0.639225030028E+03   -0.39883E-04   -0.73423E-04  2400   0.708E-02
   1 F= -.63922503E+03 E0= -.63922503E+03  d E =-.150415E-19
```

VASP's list of core levels for the supercell without the hole has it at -46.5655 eV. So the hole adds (-639.225) − (-645.178) + (-46.566) + 0.655 = -39.958 eV to the level's depth.

A hole in Li18's 1s shell, on a 3×2×2 mesh. The settings with the hole are below, and then the last cycles without it and with it.

```
ENCUT = 450
LREAL = Auto
NBANDS = 162
ISMEAR = 0
SIGMA = 0.03
METAGGA = R2SCAN
ICORELEVEL = 2
CLNT = 2
CLN = 1
CLL = 0
CLZ = 1
NELECT = 288.0

       N       E                     dE             d eps       ncg     rms          rms(c)
DAV:   9    -0.645167332400E+03   -0.99841E-04   -0.15473E-03  2720   0.107E-01    0.315E-02
DAV:  10    -0.645167361180E+03   -0.28780E-04   -0.52033E-04  2368   0.618E-02
   1 F= -.64516736E+03 E0= -.64516736E+03  d E =-.421525E-14
the core state eigenenergies are
  25-  1s    -47.1517

       N       E                     dE             d eps       ncg     rms          rms(c)
DAV:  15    -0.638640295765E+03   -0.16145E-03   -0.17957E-03  2832   0.101E-01    0.641E-02
DAV:  16    -0.638640246698E+03    0.49067E-04   -0.11438E-04  1568   0.442E-02
   1 F= -.63864025E+03 E0= -.63864025E+03  d E =-.540724E-11
```

VASP's list of core levels for the supercell without the hole has it at -47.1517 eV. So the hole adds (-638.640) − (-645.167) + (-47.152) + 0.655 = -39.969 eV to the level's depth.

A hole in Li26's 1s shell, on a 3×2×2 mesh. The settings with the hole are below, and then the last cycles without it and with it.

```
ENCUT = 450
LREAL = Auto
NBANDS = 162
ISMEAR = 0
SIGMA = 0.03
METAGGA = R2SCAN
ICORELEVEL = 2
CLNT = 2
CLN = 1
CLL = 0
CLZ = 1
NELECT = 288.0

       N       E                     dE             d eps       ncg     rms          rms(c)
DAV:   9    -0.645165938307E+03   -0.91190E-04   -0.15462E-03  2736   0.107E-01    0.325E-02
DAV:  10    -0.645165964034E+03   -0.25727E-04   -0.51551E-04  2374   0.610E-02
   1 F= -.64516596E+03 E0= -.64516596E+03  d E =-.721835E-18
the core state eigenenergies are
  25-  1s    -45.3930

       N       E                     dE             d eps       ncg     rms          rms(c)
DAV:  15    -0.640493187512E+03    0.28906E-03   -0.22384E-03  2544   0.105E-01    0.505E-02
DAV:  16    -0.640493109622E+03    0.77890E-04   -0.22734E-04  1960   0.903E-02
   1 F= -.64049311E+03 E0= -.64049311E+03  d E =-.507196E-19
```

VASP's list of core levels for the supercell without the hole has it at -45.3930 eV. So the hole adds (-640.493) − (-645.166) + (-45.393) + 0.655 = -40.065 eV to the level's depth.

A hole in N1's 1s shell, on a 3×2×2 mesh. The settings with the hole are below, and then the last cycles without it and with it.

```
ENCUT = 450
LREAL = Auto
NBANDS = 162
ISMEAR = 0
SIGMA = 0.03
METAGGA = R2SCAN
ICORELEVEL = 2
CLNT = 3
CLN = 1
CLL = 0
CLZ = 1
NELECT = 288.0

       N       E                     dE             d eps       ncg     rms          rms(c)
DAV:   9    -0.645185014891E+03    0.10658E-03   -0.18783E-03  3008   0.138E-01    0.441E-02
DAV:  10    -0.645185012258E+03    0.26333E-05   -0.57191E-04  2456   0.645E-02
   1 F= -.64518501E+03 E0= -.64518501E+03  d E =-.283517E-20
the core state eigenenergies are
  85-  1s   -385.2865

       N       E                     dE             d eps       ncg     rms          rms(c)
DAV:  15    -0.729394542366E+03    0.13511E-03   -0.91709E-04  2840   0.939E-02    0.857E-02
DAV:  16    -0.729394447570E+03    0.94796E-04   -0.23967E-04  1600   0.517E-02
   1 F= -.72939445E+03 E0= -.72939445E+03  d E =-.602786E-17
```

VASP's list of core levels for the supercell without the hole has it at -385.2865 eV. So the hole adds (-729.394) − (-645.185) + (-385.286) + 0.655 = -468.841 eV to the level's depth.

A hole in N2's 1s shell, on a 3×2×2 mesh. The settings with the hole are below, and then the last cycles without it and with it.

```
ENCUT = 450
LREAL = Auto
NBANDS = 162
ISMEAR = 0
SIGMA = 0.03
METAGGA = R2SCAN
ICORELEVEL = 2
CLNT = 3
CLN = 1
CLL = 0
CLZ = 1
NELECT = 288.0

       N       E                     dE             d eps       ncg     rms          rms(c)
DAV:   9    -0.645185015305E+03    0.10480E-03   -0.18768E-03  2984   0.138E-01    0.415E-02
DAV:  10    -0.645185017326E+03   -0.20203E-05   -0.57635E-04  2472   0.651E-02
   1 F= -.64518502E+03 E0= -.64518502E+03  d E =-.118735E-18
the core state eigenenergies are
  85-  1s   -384.5387

       N       E                     dE             d eps       ncg     rms          rms(c)
DAV:  16    -0.730100125615E+03    0.24314E-03   -0.11822E-03  2592   0.110E-01    0.452E-02
DAV:  17    -0.730100102824E+03    0.22792E-04   -0.36931E-04  2072   0.628E-02
   1 F= -.73010010E+03 E0= -.73010010E+03  d E =-.416887E-20
```

VASP's list of core levels for the supercell without the hole has it at -384.5387 eV. So the hole adds (-730.100) − (-645.185) + (-384.539) + 0.655 = -468.798 eV to the level's depth.

A hole in N5's 1s shell, on a 3×2×2 mesh. The settings with the hole are below, and then the last cycles without it and with it.

```
ENCUT = 450
LREAL = Auto
NBANDS = 162
ISMEAR = 0
SIGMA = 0.03
METAGGA = R2SCAN
ICORELEVEL = 2
CLNT = 3
CLN = 1
CLL = 0
CLZ = 1
NELECT = 288.0

       N       E                     dE             d eps       ncg     rms          rms(c)
DAV:   9    -0.645184531877E+03    0.33321E-04   -0.16846E-03  2992   0.129E-01    0.390E-02
DAV:  10    -0.645184542226E+03   -0.10349E-04   -0.59206E-04  2440   0.662E-02
   1 F= -.64518454E+03 E0= -.64518454E+03  d E =-.132392E-20
the core state eigenenergies are
  85-  1s   -385.4480

       N       E                     dE             d eps       ncg     rms          rms(c)
DAV:  16    -0.729176861872E+03    0.16283E-03   -0.15408E-03  2856   0.121E-01    0.318E-02
DAV:  17    -0.729176851156E+03    0.10716E-04   -0.12670E-04  1536   0.444E-02
   1 F= -.72917685E+03 E0= -.72917685E+03  d E =-.252099E-27
```

VASP's list of core levels for the supercell without the hole has it at -385.4480 eV. So the hole adds (-729.177) − (-645.185) + (-385.448) + 0.655 = -468.785 eV to the level's depth.

A hole in O4's 1s shell, on a 3×2×2 mesh. The settings with the hole are below, and then the last cycles without it and with it.

```
ENCUT = 450
LREAL = Auto
NBANDS = 162
ISMEAR = 0
SIGMA = 0.03
METAGGA = R2SCAN
ICORELEVEL = 2
CLNT = 4
CLN = 1
CLL = 0
CLZ = 1
NELECT = 288.0

       N       E                     dE             d eps       ncg     rms          rms(c)
DAV:   9    -0.645171293420E+03    0.60661E-05   -0.16328E-03  3184   0.136E-01    0.455E-02
DAV:  10    -0.645171282972E+03    0.10449E-04   -0.57029E-04  2728   0.714E-02
   1 F= -.64517128E+03 E0= -.64517128E+03  d E =-.398309E-21
the core state eigenenergies are
  97-  1s   -515.2536

       N       E                     dE             d eps       ncg     rms          rms(c)
DAV:  14    -0.774785625555E+03   -0.13269E-03   -0.96652E-04  2824   0.889E-02    0.205E-01
DAV:  15    -0.774785644571E+03   -0.19016E-04   -0.20679E-04  1848   0.526E-02
   1 F= -.77478564E+03 E0= -.77478564E+03  d E =-.125484E-18
```

VASP's list of core levels for the supercell without the hole has it at -515.2536 eV. So the hole adds (-774.786) − (-645.171) + (-515.254) + 0.655 = -644.213 eV to the level's depth.

A hole in O6's 1s shell, on a 3×2×2 mesh. The settings with the hole are below, and then the last cycles without it and with it.

```
ENCUT = 450
LREAL = Auto
NBANDS = 162
ISMEAR = 0
SIGMA = 0.03
METAGGA = R2SCAN
ICORELEVEL = 2
CLNT = 4
CLN = 1
CLL = 0
CLZ = 1
NELECT = 288.0

       N       E                     dE             d eps       ncg     rms          rms(c)
DAV:   9    -0.645171782210E+03    0.86453E-04   -0.19356E-03  2984   0.139E-01    0.470E-02
DAV:  10    -0.645171778327E+03    0.38837E-05   -0.52738E-04  2432   0.621E-02
   1 F= -.64517178E+03 E0= -.64517178E+03  d E =-.743146E-21
the core state eigenenergies are
  97-  1s   -515.7608

       N       E                     dE             d eps       ncg     rms          rms(c)
DAV:  14    -0.774221748637E+03    0.12736E-03   -0.14749E-03  2880   0.121E-01    0.516E-02
DAV:  15    -0.774221694791E+03    0.53846E-04   -0.51467E-04  2128   0.737E-02
   1 F= -.77422169E+03 E0= -.77422169E+03  d E =-.405179E-14
```

VASP's list of core levels for the supercell without the hole has it at -515.7608 eV. So the hole adds (-774.222) − (-645.172) + (-515.761) + 0.655 = -644.155 eV to the level's depth.

A hole in O11's 1s shell, on a 3×2×2 mesh. The settings with the hole are below, and then the last cycles without it and with it.

```
ENCUT = 450
LREAL = Auto
NBANDS = 162
ISMEAR = 0
SIGMA = 0.03
METAGGA = R2SCAN
ICORELEVEL = 2
CLNT = 4
CLN = 1
CLL = 0
CLZ = 1
NELECT = 288.0

       N       E                     dE             d eps       ncg     rms          rms(c)
DAV:   9    -0.645171451903E+03    0.19881E-04   -0.17849E-03  2864   0.137E-01    0.455E-02
DAV:  10    -0.645171440567E+03    0.11336E-04   -0.39593E-04  2272   0.564E-02
   1 F= -.64517144E+03 E0= -.64517144E+03  d E =-.149676E-20
the core state eigenenergies are
  97-  1s   -516.2199

       N       E                     dE             d eps       ncg     rms          rms(c)
DAV:  16    -0.773761780344E+03    0.14126E-03   -0.57168E-04  2440   0.768E-02    0.471E-02
DAV:  17    -0.773761731378E+03    0.48966E-04   -0.12986E-04  1744   0.402E-02
   1 F= -.77376173E+03 E0= -.77376173E+03  d E =-.472628E-29
```

VASP's list of core levels for the supercell without the hole has it at -516.2199 eV. So the hole adds (-773.762) − (-645.171) + (-516.220) + 0.655 = -644.155 eV to the level's depth.

A hole in O12's 1s shell, on a 3×2×2 mesh. The settings with the hole are below, and then the last cycles without it and with it.

```
ENCUT = 450
LREAL = Auto
NBANDS = 162
ISMEAR = 0
SIGMA = 0.03
METAGGA = R2SCAN
ICORELEVEL = 2
CLNT = 4
CLN = 1
CLL = 0
CLZ = 1
NELECT = 288.0

       N       E                     dE             d eps       ncg     rms          rms(c)
DAV:   9    -0.645171218579E+03    0.18948E-04   -0.17091E-03  3016   0.136E-01    0.441E-02
DAV:  10    -0.645171210303E+03    0.82766E-05   -0.49935E-04  2456   0.631E-02
   1 F= -.64517121E+03 E0= -.64517121E+03  d E =-.206869E-22
the core state eigenenergies are
  97-  1s   -514.8932

       N       E                     dE             d eps       ncg     rms          rms(c)
DAV:  16    -0.775074103569E+03   -0.10977E-03   -0.15925E-03  2872   0.129E-01    0.849E-02
DAV:  17    -0.775074130429E+03   -0.26860E-04   -0.15536E-04  1624   0.389E-02
   1 F= -.77507413E+03 E0= -.77507413E+03  d E =-.365676E-17
```

VASP's list of core levels for the supercell without the hole has it at -514.8932 eV. So the hole adds (-775.074) − (-645.171) + (-514.893) + 0.655 = -644.141 eV to the level's depth.

| Site | Depth (eV) | Hole taken from | What it adds (eV) | Sum (eV) |
| --- | --- | --- | --- | --- |
| Li1 | 47.472 | Li18 | -39.969 | 7.503 |
| Li2 | 46.146 | Li5 | -39.996 | 6.150 |
| Li3 | 46.353 | Li26 | -40.065 | 6.289 |
| Li4 | 47.074 | Li26 | -40.065 | 7.009 |
| Li5 | 46.619 | Li5 | -39.996 | 6.622 |
| Li6 | 46.062 | Li26 | -40.065 | 5.997 |
| Li7 | 46.995 | Li26 | -40.065 | 6.931 |
| Li8 | 47.413 | Li18 | -39.969 | 7.443 |
| Li9 | 46.596 | Li26 | -40.065 | 6.531 |
| Li10 | 46.616 | Li26 | -40.065 | 6.551 |
| Li11 | 47.463 | Li18 | -39.969 | 7.494 |
| Li12 | 47.226 | Li12 | -39.958 | 7.269 |
| Li13 | 46.366 | Li26 | -40.065 | 6.301 |
| Li14 | 47.055 | Li26 | -40.065 | 6.990 |
| Li15 | 46.616 | Li5 | -39.996 | 6.620 |
| Li16 | 46.337 | Li26 | -40.065 | 6.272 |
| Li17 | 47.043 | Li26 | -40.065 | 6.978 |
| Li18 | 47.814 | Li18 | -39.969 | 7.845 |
| Li19 | 46.509 | Li26 | -40.065 | 6.445 |
| Li20 | 46.697 | Li26 | -40.065 | 6.632 |
| Li21 | 47.409 | Li18 | -39.969 | 7.440 |
| Li22 | 46.139 | Li5 | -39.996 | 6.143 |
| Li23 | 46.083 | Li26 | -40.065 | 6.018 |
| Li24 | 46.964 | Li26 | -40.065 | 6.899 |
| Li25 | 46.318 | Li5 | -39.996 | 6.321 |
| Li26 | 46.059 | Li26 | -40.065 | 5.994 |
| Li27 | 47.009 | Li26 | -40.065 | 6.944 |
| Li28 | 47.450 | Li18 | -39.969 | 7.481 |
| Li29 | 46.581 | Li26 | -40.065 | 6.516 |
| Li30 | 46.581 | Li26 | -40.065 | 6.516 |
| N1 | 385.976 | N1 | -468.841 | -82.865 |
| N2 | 385.226 | N2 | -468.798 | -83.572 |
| N3 | 386.124 | N5 | -468.785 | -82.661 |
| N4 | 385.299 | N2 | -468.798 | -83.499 |
| N5 | 386.138 | N5 | -468.785 | -82.647 |
| N6 | 385.300 | N2 | -468.798 | -83.499 |
| O1 | 515.993 | O4 | -644.213 | -128.219 |
| O2 | 516.389 | O6 | -644.155 | -127.766 |
| O3 | 516.790 | O11 | -644.155 | -127.365 |
| O4 | 515.855 | O4 | -644.213 | -128.358 |
| O5 | 515.949 | O4 | -644.213 | -128.263 |
| O6 | 516.373 | O6 | -644.155 | -127.782 |
| O7 | 516.816 | O11 | -644.155 | -127.339 |
| O8 | 515.505 | O12 | -644.141 | -128.635 |
| O9 | 515.935 | O4 | -644.213 | -128.278 |
| O10 | 516.385 | O6 | -644.155 | -127.771 |
| O11 | 516.827 | O11 | -644.155 | -127.328 |
| O12 | 515.502 | O12 | -644.141 | -128.638 |

### Li2O, a competing phase

Within 0.02 Å its space group is Fm-3m, and its cell of 3 atoms has these vectors in Å, which fix x, y and z: a₁ = (0.0000, 2.2863, 2.2863); a₂ = (2.2863, 0.0000, 2.2863); a₃ = (2.2863, 2.2863, 0.0000). Each atom's number in VASP's tables for this cell (a supercell has its own), its site and its fractional coordinates are:

```
  1 Li1   0.75000 0.75000 0.75000
  2 Li1   0.25000 0.25000 0.25000
  3 O1    0.00000 0.00000 0.00000
```

| Site | Atoms in the cell | Neighbours (within 1.2 times either atom's nearest, as they are or scaled by covalent radii, with no atom but hydrogen between; a cation among anions lists only those) |
| --- | --- | --- |
| Li1 | 2 | 4 O at 1.98 Å |
| O1 | 1 | 8 Li at 1.98 Å |

The ground state in r²SCAN, on a 9×9×9 mesh, where the highest filled level is at -2.1204 and the lowest empty one at 3.7337 eV. Its core levels, by atom, are:

```
       N       E                     dE             d eps       ncg     rms          rms(c)
DAV:   7    -0.166175111077E+02    0.31561E-06   -0.85394E-09   880   0.647E-04
   1 F= -.16617511E+02 E0= -.16617511E+02  d E =-.169372E-18

the core state eigenenergies are
   1-  1s    -48.3336
   2-  1s    -48.3336
   3-  1s   -517.9379
```

The ground state in LAK, on a 9×9×9 mesh, where the highest filled level is at -2.0122 and the lowest empty one at 4.0944 eV. Its core levels, by atom, are:

```
       N       E                     dE             d eps       ncg     rms          rms(c)
DAV:  10    -0.153015910135E+02    0.21038E-07   -0.56545E-10   784   0.259E-04
   1 F= -.15301591E+02 E0= -.15301591E+02  d E =-.507266E-12

the core state eigenenergies are
   1-  1s    -48.1909
   2-  1s    -48.1909
   3-  1s   -518.4890
```

A level's depth is the highest filled level less its own energy:

| Site | Shell | Depth in r²SCAN (eV) | Depth in LAK (eV) |
| --- | --- | --- | --- |
| Li1 | 1s | 46.213 | 46.179 |
| O1 | 1s | 515.817 | 516.477 |

Its holes are made in a supercell of 60 atoms, in which a hole's images lie at least 8.6 Å away. The electron leaves the cell, whose charge a uniform background cancels.

The charge's images are screened by the electrons' permittivity, which r²SCAN gives, for independent particles and at zero frequency, as:

```
  frequency dependent      REAL DIELECTRIC FUNCTION (independent particle, no local field effects) density-density
     E(ev)        X           Y           Z          XY          YZ          ZX
  --------------------------------------------------------------------------------------------------------------
    0.000000    2.696350    2.696350    2.696350    0.000000    0.000000   -0.000000
```

With it, Ewald's sum for a point charge in this supercell gives 0.986 eV, which the images have taken off the hole's energy and is added back.

A hole in Li1's 1s shell, on a 3×3×3 mesh. The settings with the hole are below, and then the last cycles without it and with it.

```
ENCUT = 450
LREAL = Auto
NBANDS = 89
ISMEAR = 0
SIGMA = 0.03
METAGGA = R2SCAN
ICORELEVEL = 2
CLNT = 1
CLN = 1
CLL = 0
CLZ = 1
NELECT = 160.0

       N       E                     dE             d eps       ncg     rms          rms(c)
DAV:   7    -0.333055093367E+03    0.91389E-04   -0.31978E-04  1096   0.538E-02    0.205E-02
DAV:   8    -0.333055087116E+03    0.62516E-05   -0.65459E-05   664   0.254E-02
   1 F= -.33305509E+03 E0= -.33305509E+03  d E =-.190977E-12
the core state eigenenergies are
   1-  1s    -45.5928

       N       E                     dE             d eps       ncg     rms          rms(c)
DAV:  10    -0.328473813166E+03   -0.10452E-03   -0.13046E-03  1224   0.132E-01    0.746E-02
DAV:  11    -0.328473837455E+03   -0.24289E-04   -0.45539E-04  1128   0.913E-02
   1 F= -.32847384E+03 E0= -.32847384E+03  d E =-.349658E-21
```

VASP's list of core levels for the supercell without the hole has it at -45.5928 eV. So the hole adds (-328.474) − (-333.055) + (-45.593) + 0.986 = -40.026 eV to the level's depth.

A hole in O1's 1s shell, on a 3×3×3 mesh. The settings with the hole are below, and then the last cycles without it and with it.

```
ENCUT = 450
LREAL = Auto
NBANDS = 89
ISMEAR = 0
SIGMA = 0.03
METAGGA = R2SCAN
ICORELEVEL = 2
CLNT = 2
CLN = 1
CLL = 0
CLZ = 1
NELECT = 160.0

       N       E                     dE             d eps       ncg     rms          rms(c)
DAV:   6    -0.333059681174E+03    0.21296E-03   -0.22082E-03  1576   0.204E-01    0.229E-02
DAV:   7    -0.333059703411E+03   -0.22237E-04   -0.84557E-05   702   0.374E-02
   1 F= -.33305970E+03 E0= -.33305970E+03  d E =-.187162E-13
the core state eigenenergies are
  41-  1s   -515.1978

       N       E                     dE             d eps       ncg     rms          rms(c)
DAV:  13    -0.462915312650E+03    0.79648E-04   -0.27441E-04   864   0.713E-02    0.239E-02
DAV:  14    -0.462915306664E+03    0.59865E-05   -0.35142E-05   704   0.301E-02
   1 F= -.46291531E+03 E0= -.46291531E+03  d E =-.376845E-16
```

VASP's list of core levels for the supercell without the hole has it at -515.1978 eV. So the hole adds (-462.915) − (-333.060) + (-515.198) + 0.986 = -644.067 eV to the level's depth.

| Site | Depth (eV) | Hole taken from | What it adds (eV) | Sum (eV) |
| --- | --- | --- | --- | --- |
| Li1 | 46.213 | Li1 | -40.026 | 6.188 |
| O1 | 515.817 | O1 | -644.067 | -128.250 |

### LiH2N, a competing phase

Within 0.02 Å its space group is I-4, and its cell of 16 atoms has these vectors in Å, which fix x, y and z: a₁ = (-4.9128, 0.0000, 0.0000); a₂ = (0.0000, 4.9128, 0.0000); a₃ = (2.4564, -2.4564, -5.1060). Each atom's number in VASP's tables for this cell (a supercell has its own), its site and its fractional coordinates are:

(This output is printed above, under “NMR shieldings of Li5H2NO2, polymorph S26”.)

(This table is printed above, under “NMR shieldings of Li5H2NO2, polymorph S26”.)

The ground state in r²SCAN, on a 5×5×5 mesh, where the highest filled level is at -1.4513 and the lowest empty one at 2.5163 eV. Its core levels, by atom, are:

```
       N       E                     dE             d eps       ncg     rms          rms(c)
DAV:   6    -0.826588036120E+02   -0.12806E-05   -0.14027E-06  1344   0.103E-02
   1 F= -.82658804E+02 E0= -.82658804E+02  d E =-.496414E-22

the core state eigenenergies are
   1-
   2-
   3-
   4-
   5-
   6-
   7-
   8-
   9-  1s    -48.1703
  10-  1s    -48.0786
  11-  1s    -48.0785
  12-  1s    -47.9212
  13-  1s   -386.5713
  14-  1s   -386.5713
  15-  1s   -386.5713
  16-  1s   -386.5713
```

The ground state in LAK, on a 5×5×5 mesh, where the highest filled level is at -1.4574 and the lowest empty one at 2.5677 eV. Its core levels, by atom, are:

```
       N       E                     dE             d eps       ncg     rms          rms(c)
DAV:   6    -0.798825100016E+02    0.26045E-05   -0.61716E-06  1656   0.214E-02
   1 F= -.79882510E+02 E0= -.79882510E+02  d E =-.954626E-15

the core state eigenenergies are
   1-
   2-
   3-
   4-
   5-
   6-
   7-
   8-
   9-  1s    -48.0273
  10-  1s    -47.9474
  11-  1s    -47.9474
  12-  1s    -47.7980
  13-  1s   -387.0769
  14-  1s   -387.0763
  15-  1s   -387.0766
  16-  1s   -387.0762
```

A level's depth is the highest filled level less its own energy:

| Site | Shell | Depth in r²SCAN (eV) | Depth in LAK (eV) |
| --- | --- | --- | --- |
| Li1 | 1s | 46.719 | 46.570 |
| Li2 | 1s | 46.627 | 46.490 |
| Li3 | 1s | 46.470 | 46.341 |
| N1 | 1s | 385.120 | 385.619 |

Its holes are made in a supercell of 80 atoms, in which a hole's images lie at least 9.3 Å away. The electron leaves the cell, whose charge a uniform background cancels.

The charge's images are screened by the electrons' permittivity, which r²SCAN gives, for independent particles and at zero frequency, as:

```
  frequency dependent      REAL DIELECTRIC FUNCTION (independent particle, no local field effects) density-density
     E(ev)        X           Y           Z
  ------------------------------------------------
    0.000000    2.665150    2.665150    2.691752
```

Only the diagonal is shown and used.

With it, Ewald's sum for a point charge in this supercell gives 0.914 eV, which the images have taken off the hole's energy and is added back.

A hole in Li1's 1s shell, on a 3×3×2 mesh. The settings with the hole are below, and then the last cycles without it and with it.

```
ENCUT = 450
LREAL = Auto
NBANDS = 92
ISMEAR = 0
SIGMA = 0.03
METAGGA = R2SCAN
ICORELEVEL = 2
CLNT = 2
CLN = 1
CLL = 0
CLZ = 1
NELECT = 160.0

       N       E                     dE             d eps       ncg     rms          rms(c)
DAV:   4    -0.413401640010E+03   -0.27257E-03   -0.12004E-03  1840   0.146E-01    0.479E-02
DAV:   5    -0.413401685784E+03   -0.45774E-04   -0.74362E-05  1124   0.329E-02
   1 F= -.41340169E+03 E0= -.41340169E+03  d E =-.301523E-18
the core state eigenenergies are
  41-  1s    -47.4110

       N       E                     dE             d eps       ncg     rms          rms(c)
DAV:  13    -0.406821534824E+03    0.15087E-03   -0.10205E-03  1416   0.866E-02    0.143E-02
DAV:  14    -0.406821543008E+03   -0.81841E-05   -0.32220E-04  1320   0.484E-02
   1 F= -.40682154E+03 E0= -.40682154E+03  d E =-.824823E-13
```

VASP's list of core levels for the supercell without the hole has it at -47.4110 eV. So the hole adds (-406.822) − (-413.402) + (-47.411) + 0.914 = -39.917 eV to the level's depth.

A hole in Li2's 1s shell, on a 3×3×2 mesh. The settings with the hole are below, and then the last cycles without it and with it.

```
ENCUT = 450
LREAL = Auto
NBANDS = 92
ISMEAR = 0
SIGMA = 0.03
METAGGA = R2SCAN
ICORELEVEL = 2
CLNT = 2
CLN = 1
CLL = 0
CLZ = 1
NELECT = 160.0

       N       E                     dE             d eps       ncg     rms          rms(c)
DAV:   4    -0.413396442540E+03   -0.30245E-03   -0.11967E-03  2048   0.146E-01    0.483E-02
DAV:   5    -0.413396481519E+03   -0.38979E-04   -0.73554E-05  1248   0.341E-02
   1 F= -.41339648E+03 E0= -.41339648E+03  d E =-.338089E-11
the core state eigenenergies are
  41-  1s    -47.3172

       N       E                     dE             d eps       ncg     rms          rms(c)
DAV:  32    -0.406894275224E+03    0.75545E-03   -0.13748E-03  1696   0.995E-02    0.205E-02
DAV:  33    -0.406894248250E+03    0.26974E-04   -0.45606E-05  1308   0.182E-02
   1 F= -.40689425E+03 E0= -.40689425E+03  d E =-.613501E-13
```

VASP's list of core levels for the supercell without the hole has it at -47.3172 eV. So the hole adds (-406.894) − (-413.396) + (-47.317) + 0.914 = -39.901 eV to the level's depth.

A hole in Li3's 1s shell, on a 3×3×2 mesh. The settings with the hole are below, and then the last cycles without it and with it.

```
ENCUT = 450
LREAL = Auto
NBANDS = 92
ISMEAR = 0
SIGMA = 0.03
METAGGA = R2SCAN
ICORELEVEL = 2
CLNT = 2
CLN = 1
CLL = 0
CLZ = 1
NELECT = 160.0

       N       E                     dE             d eps       ncg     rms          rms(c)
DAV:   4    -0.413397633928E+03   -0.27570E-03   -0.12031E-03  1840   0.146E-01    0.477E-02
DAV:   5    -0.413397680211E+03   -0.46283E-04   -0.72343E-05  1136   0.322E-02
   1 F= -.41339768E+03 E0= -.41339768E+03  d E =-.151367E-11
the core state eigenenergies are
  41-  1s    -47.1578

       N       E                     dE             d eps       ncg     rms          rms(c)
DAV:  19    -0.407053356445E+03   -0.41014E-05   -0.84769E-04  1404   0.661E-02    0.109E-02
DAV:  20    -0.407053410259E+03   -0.53814E-04   -0.15674E-04  1392   0.283E-02
   1 F= -.40705341E+03 E0= -.40705341E+03  d E =-.275253E-19
```

VASP's list of core levels for the supercell without the hole has it at -47.1578 eV. So the hole adds (-407.053) − (-413.398) + (-47.158) + 0.914 = -39.900 eV to the level's depth.

A hole in N1's 1s shell, on a 3×3×2 mesh. The settings with the hole are below, and then the last cycles without it and with it.

```
ENCUT = 450
LREAL = Auto
NBANDS = 92
ISMEAR = 0
SIGMA = 0.03
METAGGA = R2SCAN
ICORELEVEL = 2
CLNT = 3
CLN = 1
CLL = 0
CLZ = 1
NELECT = 160.0

       N       E                     dE             d eps       ncg     rms          rms(c)
DAV:   5    -0.413399760683E+03   -0.91338E-04   -0.47505E-04  2136   0.893E-02    0.344E-02
DAV:   6    -0.413399748436E+03    0.12247E-04   -0.36673E-05  1240   0.512E-02
   1 F= -.41339975E+03 E0= -.41339975E+03  d E =-.903483E-11
the core state eigenenergies are
  61-  1s   -385.7518

       N       E                     dE             d eps       ncg     rms          rms(c)
DAV:   9    -0.497279990996E+03    0.67783E-03   -0.43693E-03  2096   0.262E-01    0.106E-01
DAV:  10    -0.497280055218E+03   -0.64222E-04   -0.43929E-04  1768   0.855E-02
   1 F= -.49728006E+03 E0= -.49728006E+03  d E =-.190410E-17
```

VASP's list of core levels for the supercell without the hole has it at -385.7518 eV. So the hole adds (-497.280) − (-413.400) + (-385.752) + 0.914 = -468.718 eV to the level's depth.

| Site | Depth (eV) | Hole taken from | What it adds (eV) | Sum (eV) |
| --- | --- | --- | --- | --- |
| Li1 | 46.719 | Li1 | -39.917 | 6.802 |
| Li2 | 46.627 | Li2 | -39.901 | 6.726 |
| Li3 | 46.470 | Li3 | -39.900 | 6.570 |
| N1 | 385.120 | N1 | -468.718 | -83.598 |

### Shifts

The mean of Li's sums in Li2O, weighted by atoms, is 6.188 eV. So Li1's line lies at 7.503 − (6.188) = +1.32 eV from it. The column without the hole is the same difference of the depths alone, and the error bar is how much that changes in LAK.

| Element | Reference | Mean of its sums (eV) |
| --- | --- | --- |
| Li | Li2O | 6.188 |
| N | LiH2N | -83.598 |
| O | Li2O | -128.250 |

| Line | Phase | Site | Atoms | Reference | Shift (eV) | That shell's level, without the hole (eV) | Own hole |
| --- | --- | --- | --- | --- | --- | --- | --- |
| Li 1s | S26 | Li1 | 1 | Li2O | +1.32 ± 0.01 | +1.26 | no |
| Li 1s | S26 | Li2 | 1 | Li2O | -0.04 ± 0.04 | -0.07 | no |
| Li 1s | S26 | Li3 | 1 | Li2O | +0.10 ± 0.02 | +0.14 | no |
| Li 1s | S26 | Li4 | 1 | Li2O | +0.82 ± 0.01 | +0.86 | no |
| Li 1s | S26 | Li5 | 1 | Li2O | +0.43 ± 0.05 | +0.41 | yes |
| Li 1s | S26 | Li6 | 1 | Li2O | -0.19 ± 0.02 | -0.15 | no |
| Li 1s | S26 | Li7 | 1 | Li2O | +0.74 ± 0.01 | +0.78 | no |
| Li 1s | S26 | Li8 | 1 | Li2O | +1.26 ± 0.02 | +1.20 | no |
| Li 1s | S26 | Li9 | 1 | Li2O | +0.34 ± 0.02 | +0.38 | no |
| Li 1s | S26 | Li10 | 1 | Li2O | +0.36 ± 0.02 | +0.40 | no |
| Li 1s | S26 | Li11 | 1 | Li2O | +1.31 ± 0.01 | +1.25 | no |
| Li 1s | S26 | Li12 | 1 | Li2O | +1.08 ± 0.08 | +1.01 | yes |
| Li 1s | S26 | Li13 | 1 | Li2O | +0.11 ± 0.02 | +0.15 | no |
| Li 1s | S26 | Li14 | 1 | Li2O | +0.80 ± 0.01 | +0.84 | no |
| Li 1s | S26 | Li15 | 1 | Li2O | +0.43 ± 0.05 | +0.40 | no |
| Li 1s | S26 | Li16 | 1 | Li2O | +0.08 ± 0.06 | +0.12 | no |
| Li 1s | S26 | Li17 | 1 | Li2O | +0.79 ± 0.01 | +0.83 | no |
| Li 1s | S26 | Li18 | 1 | Li2O | +1.66 ± <0.01 | +1.60 | yes |
| Li 1s | S26 | Li19 | 1 | Li2O | +0.26 ± 0.03 | +0.30 | no |
| Li 1s | S26 | Li20 | 1 | Li2O | +0.44 ± 0.02 | +0.48 | no |
| Li 1s | S26 | Li21 | 1 | Li2O | +1.25 ± 0.01 | +1.20 | no |
| Li 1s | S26 | Li22 | 1 | Li2O | -0.04 ± 0.04 | -0.07 | no |
| Li 1s | S26 | Li23 | 1 | Li2O | -0.17 ± 0.03 | -0.13 | no |
| Li 1s | S26 | Li24 | 1 | Li2O | +0.71 ± 0.01 | +0.75 | no |
| Li 1s | S26 | Li25 | 1 | Li2O | +0.13 ± 0.07 | +0.10 | no |
| Li 1s | S26 | Li26 | 1 | Li2O | -0.19 ± 0.02 | -0.15 | yes |
| Li 1s | S26 | Li27 | 1 | Li2O | +0.76 ± 0.01 | +0.80 | no |
| Li 1s | S26 | Li28 | 1 | Li2O | +1.29 ± 0.02 | +1.24 | no |
| Li 1s | S26 | Li29 | 1 | Li2O | +0.33 ± 0.02 | +0.37 | no |
| Li 1s | S26 | Li30 | 1 | Li2O | +0.33 ± 0.02 | +0.37 | no |
| Li 1s | LiH2N | Li1 | 1 | Li2O | +0.61 ± 0.11 | +0.51 | yes |
| Li 1s | LiH2N | Li2 | 2 | Li2O | +0.54 ± 0.10 | +0.41 | yes |
| Li 1s | LiH2N | Li3 | 1 | Li2O | +0.38 ± 0.09 | +0.26 | yes |
| N 1s | S26 | N1 | 1 | LiH2N | +0.73 ± 0.01 | +0.86 | yes |
| N 1s | S26 | N2 | 1 | LiH2N | +0.03 ± 0.01 | +0.11 | yes |
| N 1s | S26 | N3 | 1 | LiH2N | +0.94 ± 0.02 | +1.00 | no |
| N 1s | S26 | N4 | 1 | LiH2N | +0.10 ± 0.01 | +0.18 | no |
| N 1s | S26 | N5 | 1 | LiH2N | +0.95 ± 0.02 | +1.02 | yes |
| N 1s | S26 | N6 | 1 | LiH2N | +0.10 ± 0.01 | +0.18 | no |
| O 1s | S26 | O1 | 1 | Li2O | +0.03 ± 0.02 | +0.18 | no |
| O 1s | S26 | O2 | 1 | Li2O | +0.48 ± 0.01 | +0.57 | no |
| O 1s | S26 | O3 | 1 | Li2O | +0.89 ± 0.01 | +0.97 | no |
| O 1s | S26 | O4 | 1 | Li2O | -0.11 ± 0.03 | +0.04 | yes |
| O 1s | S26 | O5 | 1 | Li2O | -0.01 ± 0.02 | +0.13 | no |
| O 1s | S26 | O6 | 1 | Li2O | +0.47 ± 0.01 | +0.56 | yes |
| O 1s | S26 | O7 | 1 | Li2O | +0.91 ± 0.01 | +1.00 | no |
| O 1s | S26 | O8 | 1 | Li2O | -0.39 ± 0.01 | -0.31 | no |
| O 1s | S26 | O9 | 1 | Li2O | -0.03 ± 0.02 | +0.12 | no |
| O 1s | S26 | O10 | 1 | Li2O | +0.48 ± 0.01 | +0.57 | no |
| O 1s | S26 | O11 | 1 | Li2O | +0.92 ± 0.01 | +1.01 | yes |
| O 1s | S26 | O12 | 1 | Li2O | -0.39 ± 0.01 | -0.32 | yes |

The spacing of two elements' lines needs no valence top, and no correction for images while both holes stay compact, so its change from a competing phase is the surer mark. Its error bar is how much the same change, taken from the depths alone, differs in LAK.

| Lines | Phase | Competing phase | Difference of the mean sums (eV) | The same in the competing phase (eV) | Change (eV) |
| --- | --- | --- | --- | --- | --- |
| N 1s − Li 1s | S26 | LiH2N | -89.862 | -90.304 | +0.44 ± 0.06 |
| O 1s − Li 1s | S26 | Li2O | -134.717 | -134.438 | -0.28 ± 0.01 |

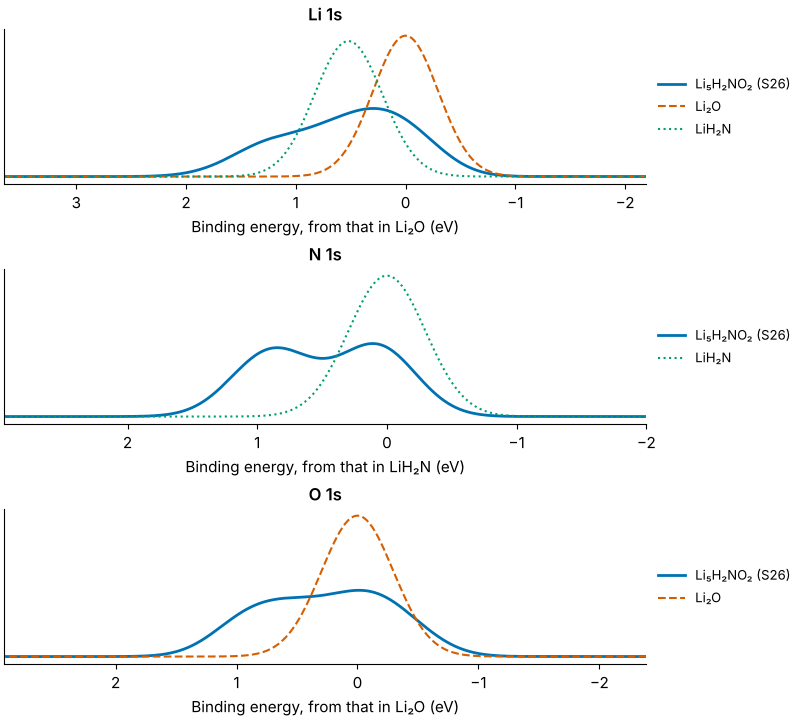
The core-level photoemission lines of Li5H2NO2 (S26) and of its competing phases, with a core hole, in r²SCAN. Each crystal's energies are counted from its own valence top, or Fermi level if it has no gap, so unless both are metals, an offset between two crystals' lines includes the difference between those zeros. Each panel's zero is the mean line of the phase that its axis names. Lines are drawn 0.7 eV wide, without spin–orbit partners or satellites.

### Wall times

Each is the whole time from the start to the converged result. Like runs can differ several times over from one machine to another.

```
VASP, r²SCAN, core levels, Li5H2NO2 (S26), 60 atoms, 500 eV, 5×4×2 k-points: 7.7 min on 16 virtual CPU cores (AMD EPYC)
VASP, LAK, core levels, Li5H2NO2 (S26), 60 atoms, 500 eV, 5×4×2 k-points: 3.7 min on 16 virtual CPU cores (AMD EPYC)
VASP, r²SCAN, permittivity, Li5H2NO2 (S26), 60 atoms, 450 eV, 5×3×2 k-points: 7.3 min on 16 virtual CPU cores (AMD EPYC)
VASP, r²SCAN, ground state, a hole in Li5's 1s and its K edge, Li5H2NO2 (S26), 120 atoms, 450 eV, 3×2×2 k-points, then 672 bands on 4×3×2: 19.0 min on 16 virtual CPU cores (AMD EPYC)
VASP, r²SCAN, ground state, a hole in Li12's 1s and its K edge, Li5H2NO2 (S26), 120 atoms, 450 eV, 3×2×2 k-points, then 672 bands on 4×3×2: 17.0 min on 16 virtual CPU cores (AMD EPYC)
VASP, r²SCAN, ground state, a hole in Li18's 1s and its K edge, Li5H2NO2 (S26), 120 atoms, 450 eV, 3×2×2 k-points, then 672 bands on 4×3×2: 15.9 min on 16 virtual CPU cores (AMD EPYC)
VASP, r²SCAN, ground state, a hole in Li26's 1s and its K edge, Li5H2NO2 (S26), 120 atoms, 450 eV, 3×2×2 k-points, then 672 bands on 4×3×2: 7.8 min on 16 virtual CPU cores (AMD EPYC)
VASP, r²SCAN, ground state, a hole in N1's 1s and its K edge, Li5H2NO2 (S26), 120 atoms, 450 eV, 3×2×2 k-points, then 672 bands on 4×3×2: 19.2 min on 16 virtual CPU cores (AMD EPYC)
VASP, r²SCAN, ground state, a hole in N2's 1s and its K edge, Li5H2NO2 (S26), 120 atoms, 450 eV, 3×2×2 k-points, then 672 bands on 4×3×2: 14.5 min on 16 virtual CPU cores (AMD EPYC)
VASP, r²SCAN, ground state, a hole in N5's 1s and its K edge, Li5H2NO2 (S26), 120 atoms, 450 eV, 3×2×2 k-points, then 672 bands on 4×3×2: 24.1 min on 16 virtual CPU cores (Intel(R) Xeon(R) Processor)
VASP, r²SCAN, ground state, a hole in O4's 1s and its K edge, Li5H2NO2 (S26), 120 atoms, 450 eV, 3×2×2 k-points, then 672 bands on 4×3×2: 22.9 min on 16 virtual CPU cores (AMD EPYC)
VASP, r²SCAN, ground state, a hole in O6's 1s and its K edge, Li5H2NO2 (S26), 120 atoms, 450 eV, 3×2×2 k-points, then 672 bands on 4×3×2: 19.2 min on 16 virtual CPU cores (AMD EPYC)
VASP, r²SCAN, ground state, a hole in O11's 1s and its K edge, Li5H2NO2 (S26), 120 atoms, 450 eV, 3×2×2 k-points, then 672 bands on 4×3×2: 31.1 min on 16 virtual CPU cores (Intel(R) Xeon(R) Processor)
VASP, r²SCAN, ground state, a hole in O12's 1s and its K edge, Li5H2NO2 (S26), 120 atoms, 450 eV, 3×2×2 k-points, then 672 bands on 4×3×2: 16.9 min on 16 virtual CPU cores (AMD EPYC)
VASP, r²SCAN, core levels, Li2O, 3 atoms, 500 eV, 9×9×9 k-points: 0.23 min on 16 virtual CPU cores (AMD EPYC)
VASP, LAK, core levels, Li2O, 3 atoms, 500 eV, 9×9×9 k-points: 0.35 min on 16 virtual CPU cores (AMD EPYC)
VASP, r²SCAN, permittivity, Li2O, 3 atoms, 450 eV, 8×8×8 k-points: 0.17 min on 16 virtual CPU cores (AMD EPYC)
VASP, r²SCAN, ground state, a hole in Li1's 1s and its K edge, Li2O, 60 atoms, 450 eV, 3×3×3 k-points, then 352 bands on 4×4×4: 2.4 min on 16 virtual CPU cores (AMD EPYC)
VASP, r²SCAN, ground state, a hole in O1's 1s and its K edge, Li2O, 60 atoms, 450 eV, 3×3×3 k-points, then 352 bands on 4×4×4: 6.0 min on 16 virtual CPU cores (Intel(R) Xeon(R) Processor @ 2.80GHz)
VASP, r²SCAN, core levels, LiH2N, 16 atoms, 500 eV, 5×5×5 k-points: 0.52 min on 16 virtual CPU cores (AMD EPYC)
VASP, LAK, core levels, LiH2N, 16 atoms, 500 eV, 5×5×5 k-points: 0.55 min on 16 virtual CPU cores (AMD EPYC)
VASP, r²SCAN, permittivity, LiH2N, 16 atoms, 450 eV, 5×5×4 k-points: 1.1 min on 16 virtual CPU cores (AMD EPYC)
VASP, r²SCAN, ground state, a hole in Li1's 1s and its K edge, LiH2N, 80 atoms, 450 eV, 3×3×2 k-points, then 432 bands on 4×4×3: 10.9 min on 16 virtual CPU cores (AMD EPYC)
VASP, r²SCAN, ground state, a hole in Li2's 1s and its K edge, LiH2N, 80 atoms, 450 eV, 3×3×2 k-points, then 432 bands on 4×4×3: 11.9 min on 16 virtual CPU cores (Intel(R) Xeon(R) Processor)
VASP, r²SCAN, ground state, a hole in Li3's 1s and its K edge, LiH2N, 80 atoms, 450 eV, 3×3×2 k-points, then 432 bands on 4×4×3: 6.8 min on 16 virtual CPU cores (Intel(R) Xeon(R) Processor)
VASP, r²SCAN, ground state, a hole in N1's 1s and its K edge, LiH2N, 80 atoms, 450 eV, 3×3×2 k-points, then 432 bands on 4×4×3: 10.1 min on 16 virtual CPU cores (AMD EPYC)
```

Further known sources of error: a numerical error that none of the above covers.

## X-ray absorption at the K edges of Li5H2NO2, polymorph S26

At a K edge an X-ray lifts a 1s electron into the empty states that have p character at the same atom. The edge's place follows the atom's charge, and its shape the neighbours' arrangement, so it is a fingerprint of the site that needs no long-range order. An electron-loss spectrum at small angles has the same shape.

The hole pulls those states down, so it is put in. For each absorbing site a supercell is converged in r²SCAN at a cutoff of 450 eV, with the atoms held and one electron taken from that atom's 1s shell. With that density held, many more bands are found on a mesh at least as fine, and VASP sums the dipole transitions into the imaginary permittivity ε₂. It prints that multiplied by the factor CH_AMPLIFICATION, and the cross-section is σ = ωε₂V/c, with V the supercell's volume.

A transition's energy is the cost of making the hole, plus the empty level's own energy, which in a metal is counted from the Fermi level. That holds a constant of the absorber's PAW file, so only differences between crystals have meaning. The absorbing atom can have a fuller PAW file than the others, with its hole or without, so one supercell's energy and count of electrons can differ from one absorbing element to the next. The holes are made on sites that are picked to differ in the ground state's core levels and in neighbours, and each stands for the sites that are most like it in both. Quadrupole transitions, spin–orbit coupling, vibrations, multiplets and the hole's lifetime are left out.

Polymorph S26 has the space group P1 and 60 atoms in its cell.

For reference, Li2O and LiH2N are relaxed in the same way and put through the same calculation. They made up the lowest mixture of competing phases at 0 K in the learned potential of the structure search. DFT may favour another mixture, so a sample that split could hold other phases, with other spectra.

### Li5H2NO2, polymorph S26

Within 0.02 Å its space group is P1, and its cell of 60 atoms has these vectors in Å, which fix x, y and z: a₁ = (4.6268, -0.0016, -0.0002); a₂ = (2.2800, 6.9673, -0.0007); a₃ = (2.2970, 2.3227, 14.4397). Each atom's number in VASP's tables for this cell (a supercell has its own), its site and its fractional coordinates are:

(This output is printed above, under “Core-level photoemission of Li5H2NO2, polymorph S26”.)

(This table is printed above, under “NMR shieldings of Li5H2NO2, polymorph S26”.)

Its holes are made in a supercell of 120 atoms, in which a hole's images lie at least 7.4 Å away. The electron leaves the cell, whose charge a uniform background cancels.

With this electronic permittivity, from r²SCAN for independent particles, the images' energy is 0.655 eV.

```
  frequency dependent      REAL DIELECTRIC FUNCTION (independent particle, no local field effects) density-density
     E(ev)        X           Y           Z
  ------------------------------------------------
    0.000000    2.721591    2.750722    2.754769
```

Only the diagonal is shown and used.

A hole in Li5's 1s shell, on a 3×2×2 mesh. The settings with the hole are below, and then the last cycles without it and with it.

(This output is printed above, under “Core-level photoemission of Li5H2NO2, polymorph S26”.)

The transitions use 672 bands on a 4×3×2 mesh, and are amplified 80 times. These are VASP's rows round the strongest, with the energy in eV on its own scale and ε₂ along xx, yy and zz, cut of the off-diagonal columns, which aren't used:

```
     57.936210601674      0.066941347446      0.056159120518      0.055458862132
     57.953418774986      0.100698274450      0.083549740837      0.098348949835
     57.970626948298      0.216275810711      0.168126760155      0.212596817230
     57.987835121611      0.424324328737      0.308075110299      0.405024822729
     58.005043294923      0.700335746812      0.478448463416      0.646506211021
     58.022251468235      0.964382236168      0.621998005606      0.860098966362
     58.039459641548      1.114725066560      0.675490586774      0.958630221633
     58.056667814860      1.098234792483      0.621103895958      0.908609523334
     58.073875988173      0.945601601199      0.510515312591      0.753644938166
     58.091084161485      0.737868589431      0.427943398716      0.574247459753
     58.108292334797      0.548112497685      0.426387648979      0.432028778142
     58.125500508110      0.409128360506      0.496258895840      0.345143862689
     58.142708681422      0.316955899046      0.585107951371      0.298024091002
```

In the strongest row the mean of xx, yy and zz is 0.916, so before any further broadening σ = 58.0 eV × (0.916/80) × 931 Å³/(ħc = 1973.3 eV Å) = 31.4 Mb, as 1 Å² is 100 Mb. The table's scale differs from the bands' by a constant, and on theirs that row is at 5.83 eV.

With the PAW file's arbitrary constant, the hole changes the energy by (-639.868) − (-645.170) = 5.302 eV, and the lowest empty level is at 4.436 eV. So on the scale with that constant, which isn't the photon's energy, the transitions begin at 9.739 eV. This site stands for Li2, Li5, Li15, Li22, Li25.

A hole in Li12's 1s shell, on a 3×2×2 mesh. The settings with the hole are below, and then the last cycles without it and with it.

(This output is printed above, under “Core-level photoemission of Li5H2NO2, polymorph S26”.)

The transitions use 672 bands on a 4×3×2 mesh, and are amplified 80 times. These are VASP's rows round the strongest, with the energy in eV on its own scale and ε₂ along xx, yy and zz, cut of the off-diagonal columns, which aren't used:

```
     57.116745028005      1.015176761296      0.267700283179      0.025768801257
     57.133905930807      1.218202157354      0.300171598565      0.039729091884
     57.151066833608      1.418899360253      0.411131094640      0.060416701637
     57.168227736410      1.553870122201      0.612467316429      0.084856390833
     57.185388639212      1.603396412101      0.872136864282      0.107119145369
     57.202549542013      1.586342143086      1.112507727339      0.118490682172
     57.219710444815      1.516725218103      1.243292628521      0.112151590588
     57.236871347617      1.388631320922      1.215569328246      0.089148603811
     57.254032250419      1.200283488003      1.053368101581      0.058716772211
     57.271193153220      0.973566808444      0.830079955138      0.031735497247
     57.288354056022      0.740614112974      0.611099101675      0.013978133469
     57.305514958824      0.522359463809      0.422073582602      0.004995853917
     57.322675861625      0.331004854200      0.265352124498      0.001448123267
```

In the strongest row the mean of xx, yy and zz is 0.957, so before any further broadening σ = 57.2 eV × (0.957/80) × 931 Å³/(ħc = 1973.3 eV Å) = 32.3 Mb, as 1 Å² is 100 Mb. The table's scale differs from the bands' by a constant, and on theirs that row is at 5.01 eV.

With the PAW file's arbitrary constant, the hole changes the energy by (-639.225) − (-645.178) = 5.953 eV, and the lowest empty level is at 4.033 eV. So on the scale with that constant, which isn't the photon's energy, the transitions begin at 9.986 eV. This site stands for Li12.

A hole in Li18's 1s shell, on a 3×2×2 mesh. The settings with the hole are below, and then the last cycles without it and with it.

(This output is printed above, under “Core-level photoemission of Li5H2NO2, polymorph S26”.)

The transitions use 672 bands on a 4×3×2 mesh, and are amplified 90 times. These are VASP's rows round the strongest, with the energy in eV on its own scale and ε₂ along xx, yy and zz, cut of the off-diagonal columns, which aren't used:

```
     57.216143486964      0.339477327565      0.262898548558      1.630987021428
     57.233680933126      0.376870558788      0.265904459199      1.582123524294
     57.251218379287      0.541489881631      0.344336786198      1.410025115337
     57.268755825448      0.846449028558      0.521718532077      1.221845260712
     57.286293271609      1.247546363006      0.776381873968      1.038434403329
     57.303830717770      1.605789723361      1.015440841556      0.839086503302
     57.321368163931      1.743119891338      1.116202015352      0.625349847442
     57.338905610092      1.598719585885      1.035149087122      0.425428193335
     57.356443056254      1.323326013837      0.873198039161      0.272427442217
     57.373980502415      1.166954963014      0.799977223129      0.185372619978
     57.391517948576      1.264416392901      0.905252579646      0.157106930850
     57.409055394737      1.536089359322      1.125048206547      0.164371309031
     57.426592840898      1.768084838240      1.296125805431      0.199779542567
```

In the strongest row the mean of xx, yy and zz is 1.16, so before any further broadening σ = 57.3 eV × (1.16/90) × 931 Å³/(ħc = 1973.3 eV Å) = 34.9 Mb, as 1 Å² is 100 Mb. The table's scale differs from the bands' by a constant, and on theirs that row is at 5.11 eV.

With the PAW file's arbitrary constant, the hole changes the energy by (-638.640) − (-645.167) = 6.527 eV, and the lowest empty level is at 4.182 eV. So on the scale with that constant, which isn't the photon's energy, the transitions begin at 10.709 eV. This site stands for Li1, Li8, Li11, Li18, Li21, Li28.

A hole in Li26's 1s shell, on a 3×2×2 mesh. The settings with the hole are below, and then the last cycles without it and with it.

(This output is printed above, under “Core-level photoemission of Li5H2NO2, polymorph S26”.)

The transitions use 672 bands on a 4×3×2 mesh, and are amplified 80 times. These are VASP's rows round the strongest, with the energy in eV on its own scale and ε₂ along xx, yy and zz, cut of the off-diagonal columns, which aren't used:

```
     62.719926650520      0.462099879268      0.594568746669      0.114382200347
     62.737229306488      0.655830452826      0.478579503338      0.154573546707
     62.754531962457      0.899721507065      0.464362106568      0.230757128916
     62.771834618426      1.134048222771      0.557525633957      0.328822352990
     62.789137274394      1.309527095121      0.714454649616      0.423154321667
     62.806439930363      1.398720996481      0.873777307253      0.487531415087
     62.823742586332      1.383958057113      0.982964363534      0.508753807900
     62.841045242300      1.253569898540      1.020780673131      0.496567660899
     62.858347898269      1.025192903949      1.019134689306      0.484201712835
     62.875650554238      0.760822107973      1.055013850925      0.509860791630
     62.892953210206      0.535368228332      1.189687739578      0.582114411538
     62.910255866175      0.388680438044      1.404871711061      0.664968285371
     62.927558522144      0.316976027420      1.613796144823      0.712939469317
```

In the strongest row the mean of xx, yy and zz is 0.959, so before any further broadening σ = 62.8 eV × (0.959/80) × 931 Å³/(ħc = 1973.3 eV Å) = 35.5 Mb, as 1 Å² is 100 Mb. The table's scale differs from the bands' by a constant, and on theirs that row is at 10.61 eV.

With the PAW file's arbitrary constant, the hole changes the energy by (-640.493) − (-645.166) = 4.673 eV, and the lowest empty level is at 5.039 eV. So on the scale with that constant, which isn't the photon's energy, the transitions begin at 9.711 eV. This site stands for Li3, Li4, Li6, Li7, Li9, Li10, Li13, Li14, Li16, Li17, Li19, Li20, Li23, Li24, Li26, Li27, Li29, Li30.

A hole in N1's 1s shell, on a 3×2×2 mesh. The settings with the hole are below, and then the last cycles without it and with it.

(This output is printed above, under “Core-level photoemission of Li5H2NO2, polymorph S26”.)

The transitions use 672 bands on a 4×3×2 mesh, and are amplified 6000 times. These are VASP's rows round the strongest, with the energy in eV on its own scale and ε₂ along xx, yy and zz, cut of the off-diagonal columns, which aren't used:

```
    389.397408939514      1.280842648426      0.662581140984      0.007640199761
    389.417626615422      1.242774489345      0.602658320012      0.011433396048
    389.437844291330      2.165867708514      1.050469471880      0.022782994643
    389.458061967238      3.855437382813      1.985938082621      0.037683169716
    389.478279643146      5.973254064598      3.334256454840      0.049178871825
    389.498497319053      8.111604714377      4.850740967732      0.052327863958
    389.518714994961      9.484874898352      5.886678631651      0.046583812296
    389.538932670869      9.091051731642      5.686004552412      0.034314463872
    389.559150346777      6.830418801041      4.229739940549      0.020109567950
    389.579368022685      3.916200252398      2.381837583806      0.009004789947
    389.599585698593      1.689497026763      1.006902478666      0.002997574400
    389.619803374500      0.543981733669      0.317948575217      0.000730714327
    389.640021050408      0.129932457818      0.074658176596      0.000129492343
```

In the strongest row the mean of xx, yy and zz is 5.14, so before any further broadening σ = 389.5 eV × (5.14/6000) × 931 Å³/(ħc = 1973.3 eV Å) = 15.7 Mb, as 1 Å² is 100 Mb. The table's scale differs from the bands' by a constant, and on theirs that row is at 4.79 eV.

With the PAW file's arbitrary constant, the hole changes the energy by (-729.394) − (-645.185) = -84.209 eV, and the lowest empty level is at 3.352 eV. So on the scale with that constant, which isn't the photon's energy, the transitions begin at -80.857 eV. This site stands for N1.

A hole in N2's 1s shell, on a 3×2×2 mesh. The settings with the hole are below, and then the last cycles without it and with it.

(This output is printed above, under “Core-level photoemission of Li5H2NO2, polymorph S26”.)

The transitions use 672 bands on a 4×3×2 mesh, and are amplified 6000 times. These are VASP's rows round the strongest, with the energy in eV on its own scale and ε₂ along xx, yy and zz, cut of the off-diagonal columns, which aren't used:

```
    389.275960314457      0.050883469572      0.006670388056      0.000247974757
    389.296008344169      0.271952672468      0.034878011298      0.001456942385
    389.316056373882      1.061328267020      0.133098830195      0.006353617704
    389.336104403594      3.034128745448      0.372124174023      0.020816884425
    389.356152433306      6.391016449000      0.767717710295      0.052095756686
    389.376200463018     10.023013829678      1.184205591136      0.101406263997
    389.396248492730     11.921127578631      1.398211127112      0.155603189829
    389.416296522442     11.099989844001      1.315962798800      0.188569290087
    389.436344552154      8.542745407742      1.055410793212      0.178561103564
    389.456392581867      5.950778425599      0.795617584167      0.130007218444
    389.476440611579      4.288321712220      0.628190240568      0.072466637776
    389.496488641291      3.674704160735      0.560734558514      0.033279730464
    389.516536671003      3.886489216289      0.576696833197      0.017897312228
```

In the strongest row the mean of xx, yy and zz is 4.49, so before any further broadening σ = 389.4 eV × (4.49/6000) × 931 Å³/(ħc = 1973.3 eV Å) = 13.8 Mb, as 1 Å² is 100 Mb. The table's scale differs from the bands' by a constant, and on theirs that row is at 4.67 eV.

With the PAW file's arbitrary constant, the hole changes the energy by (-730.100) − (-645.185) = -84.915 eV, and the lowest empty level is at 3.438 eV. So on the scale with that constant, which isn't the photon's energy, the transitions begin at -81.477 eV. This site stands for N2, N4, N6.

A hole in N5's 1s shell, on a 3×2×2 mesh. The settings with the hole are below, and then the last cycles without it and with it.

(This output is printed above, under “Core-level photoemission of Li5H2NO2, polymorph S26”.)

The transitions use 672 bands on a 4×3×2 mesh, and are amplified 6000 times. These are VASP's rows round the strongest, with the energy in eV on its own scale and ε₂ along xx, yy and zz, cut of the off-diagonal columns, which aren't used:

```
    389.472468825641      0.644189543189      0.512440307400      0.005187701207
    389.492683783673      0.483984335204      0.306404279331      0.012585878710
    389.512898741705      1.147845094884      0.617180548861      0.040599466057
    389.533113699738      2.890318389442      1.522281368209      0.102104478534
    389.553328657771      5.578625739604      2.909439093995      0.191810680046
    389.573543615803      8.186063380188      4.189460387711      0.272058877502
    389.593758573835      9.344658270834      4.606143896423      0.296605826863
    389.613973531868      8.529711639287      3.938799152055      0.253598140349
    389.634188489901      6.355736071043      2.668784225979      0.173107958628
    389.654403447933      3.898138420922      1.460291678416      0.095698922230
    389.674618405965      2.046863788102      0.688157729347      0.044909094320
    389.694833363998      1.208374599142      0.391320961448      0.023712681349
    389.715048322030      1.238269719601      0.421916315846      0.023053624175
```

In the strongest row the mean of xx, yy and zz is 4.75, so before any further broadening σ = 389.6 eV × (4.75/6000) × 931 Å³/(ħc = 1973.3 eV Å) = 14.6 Mb, as 1 Å² is 100 Mb. The table's scale differs from the bands' by a constant, and on theirs that row is at 4.87 eV.

With the PAW file's arbitrary constant, the hole changes the energy by (-729.177) − (-645.185) = -83.992 eV, and the lowest empty level is at 3.462 eV. So on the scale with that constant, which isn't the photon's energy, the transitions begin at -80.530 eV. This site stands for N3, N5.

A hole in O4's 1s shell, on a 3×2×2 mesh. The settings with the hole are below, and then the last cycles without it and with it.

(This output is printed above, under “Core-level photoemission of Li5H2NO2, polymorph S26”.)

The transitions use 672 bands on a 4×3×2 mesh, and are amplified 10000 times. These are VASP's rows round the strongest, with the energy in eV on its own scale and ε₂ along xx, yy and zz, cut of the off-diagonal columns, which aren't used:

```
    527.459924036346      0.719977876484      1.286079272292      0.258756080202
    527.480715994360      0.742587276001      1.393188299405      0.286234531015
    527.501507952375      0.737562825827      1.562028729348      0.326174266904
    527.522299910390      0.732122343335      1.727806948784      0.361255196650
    527.543091868405      0.740848981977      1.819125549556      0.383945793032
    527.563883826420      0.758964542842      1.835997056301      0.407414811346
    527.584675784435      0.769724132015      1.809585716553      0.438204738914
    527.605467742450      0.756619372581      1.737439758707      0.458146566866
    527.626259700465      0.708676404750      1.597681016027      0.453748376155
    527.647051658479      0.635122958775      1.402058541064      0.440278180330
    527.667843616494      0.580946080442      1.210943393323      0.443464761927
    527.688635574509      0.579657473280      1.103473124621      0.473637073577
    527.709427532524      0.597348692188      1.118564160522      0.518786027591
```

In the strongest row the mean of xx, yy and zz is 1.01, so before any further broadening σ = 527.6 eV × (1.01/10000) × 931 Å³/(ħc = 1973.3 eV Å) = 2.5 Mb, as 1 Å² is 100 Mb. The table's scale differs from the bands' by a constant, and on theirs that row is at 12.88 eV.

With the PAW file's arbitrary constant, the hole changes the energy by (-774.786) − (-645.171) = -129.614 eV, and the lowest empty level is at 4.843 eV. So on the scale with that constant, which isn't the photon's energy, the transitions begin at -124.771 eV. This site stands for O1, O4, O5, O9.

A hole in O6's 1s shell, on a 3×2×2 mesh. The settings with the hole are below, and then the last cycles without it and with it.

(This output is printed above, under “Core-level photoemission of Li5H2NO2, polymorph S26”.)

The transitions use 672 bands on a 4×3×2 mesh, and are amplified 10000 times. These are VASP's rows round the strongest, with the energy in eV on its own scale and ε₂ along xx, yy and zz, cut of the off-diagonal columns, which aren't used:

```
    521.308682349900      1.421905661045      0.758075061310      0.567999088237
    521.329580196831      0.931355451296      0.614363071904      0.422045217846
    521.350478043762      0.564493044042      0.729794479591      0.463279087911
    521.371375890693      0.539095854651      1.192327565074      0.694375518768
    521.392273737624      0.832688965973      1.854630074536      1.024008775389
    521.413171584555      1.226220044634      2.397830933266      1.320102607472
    521.434069431486      1.436580122742      2.522462629489      1.456745111951
    521.454967278417      1.330382386191      2.181195656865      1.381526119891
    521.475865125348      1.044091325719      1.628348258584      1.229805213683
    521.496762972279      0.857311565226      1.176020467849      1.270961364586
    521.517660819210      0.983372161936      0.926735828659      1.592045991521
    521.538558666142      1.434794177369      0.782522730403      1.951786781966
    521.559456513073      1.949114859454      0.653255512938      2.066533831972
```

In the strongest row the mean of xx, yy and zz is 1.81, so before any further broadening σ = 521.4 eV × (1.81/10000) × 931 Å³/(ħc = 1973.3 eV Å) = 4.44 Mb, as 1 Å² is 100 Mb. The table's scale differs from the bands' by a constant, and on theirs that row is at 6.73 eV.

With the PAW file's arbitrary constant, the hole changes the energy by (-774.222) − (-645.172) = -129.050 eV, and the lowest empty level is at 5.092 eV. So on the scale with that constant, which isn't the photon's energy, the transitions begin at -123.958 eV. This site stands for O2, O6, O10.

A hole in O11's 1s shell, on a 3×2×2 mesh. The settings with the hole are below, and then the last cycles without it and with it.

(This output is printed above, under “Core-level photoemission of Li5H2NO2, polymorph S26”.)

The transitions use 672 bands on a 4×3×2 mesh, and are amplified 10000 times. These are VASP's rows round the strongest, with the energy in eV on its own scale and ε₂ along xx, yy and zz, cut of the off-diagonal columns, which aren't used:

```
    520.797925394192      1.019889966637      0.633116101075      0.350031525485
    520.818911307304      1.296720018619      0.834521287583      0.433514514290
    520.839897220416      1.531984772644      0.966915482766      0.452737386886
    520.860883133528      1.701916011415      1.025009807734      0.405495808635
    520.881869046640      1.926159253206      1.090950057694      0.352297390697
    520.902854959752      2.181109826305      1.202003043060      0.330046514907
    520.923840872863      2.210408313462      1.315824538121      0.317742551053
    520.944826785975      1.873170882503      1.414630900932      0.304840318475
    520.965812699087      1.378054885128      1.542459285146      0.350945614143
    520.986798612199      1.018292739867      1.662246687752      0.549992992264
    521.007784525311      0.857939713235      1.612028770952      0.928360971592
    521.028770438423      0.806696623046      1.336506455898      1.352822695889
    521.049756351534      0.811829854091      1.001061168949      1.574442146476
```

In the strongest row the mean of xx, yy and zz is 1.28, so before any further broadening σ = 520.9 eV × (1.28/10000) × 931 Å³/(ħc = 1973.3 eV Å) = 3.15 Mb, as 1 Å² is 100 Mb. The table's scale differs from the bands' by a constant, and on theirs that row is at 6.22 eV.

With the PAW file's arbitrary constant, the hole changes the energy by (-773.762) − (-645.171) = -128.590 eV, and the lowest empty level is at 4.638 eV. So on the scale with that constant, which isn't the photon's energy, the transitions begin at -123.952 eV. This site stands for O3, O7, O11.

A hole in O12's 1s shell, on a 3×2×2 mesh. The settings with the hole are below, and then the last cycles without it and with it.

(This output is printed above, under “Core-level photoemission of Li5H2NO2, polymorph S26”.)

The transitions use 672 bands on a 4×3×2 mesh, and are amplified 10000 times. These are VASP's rows round the strongest, with the energy in eV on its own scale and ε₂ along xx, yy and zz, cut of the off-diagonal columns, which aren't used:

```
    527.233597722439      0.557140378161      0.933527009099      0.588793866215
    527.254376953606      0.530200909489      0.904616929885      0.625592480335
    527.275156184773      0.539535588864      0.967750122020      0.690166039363
    527.295935415940      0.568606260607      1.142865235920      0.726356403785
    527.316714647107      0.576494382960      1.407288176572      0.679909679065
    527.337493878274      0.557551798667      1.680729585544      0.581430935907
    527.358273109441      0.545351582267      1.843629405610      0.508220727702
    527.379052340608      0.556787013624      1.822927929801      0.476383836162
    527.399831571774      0.576020630704      1.653527572773      0.441399313334
    527.420610802941      0.596147048680      1.424559024756      0.389298446089
    527.441390034108      0.642916128060      1.201527664768      0.355698714839
    527.462169265275      0.740566156068      1.019219790567      0.362435841056
    527.482948496442      0.868564888563      0.889945186943      0.390762372532
```

In the strongest row the mean of xx, yy and zz is 0.966, so before any further broadening σ = 527.4 eV × (0.966/10000) × 931 Å³/(ħc = 1973.3 eV Å) = 2.4 Mb, as 1 Å² is 100 Mb. The table's scale differs from the bands' by a constant, and on theirs that row is at 12.65 eV.

With the PAW file's arbitrary constant, the hole changes the energy by (-775.074) − (-645.171) = -129.903 eV, and the lowest empty level is at 4.884 eV. So on the scale with that constant, which isn't the photon's energy, the transitions begin at -125.019 eV. This site stands for O8, O12.

### Li2O, a competing phase

Within 0.02 Å its space group is Fm-3m, and its cell of 3 atoms has these vectors in Å, which fix x, y and z: a₁ = (0.0000, 2.2863, 2.2863); a₂ = (2.2863, 0.0000, 2.2863); a₃ = (2.2863, 2.2863, 0.0000). Each atom's number in VASP's tables for this cell (a supercell has its own), its site and its fractional coordinates are:

```
  1 Li1   0.75000 0.75000 0.75000
  2 Li1   0.25000 0.25000 0.25000
  3 O1    0.00000 0.00000 0.00000
```

| Site | Atoms in the cell | Neighbours (within 1.2 times either atom's nearest, as they are or scaled by covalent radii, with no atom but hydrogen between; a cation among anions lists only those) |
| --- | --- | --- |
| Li1 | 2 | 4 O at 1.98 Å |
| O1 | 1 | 8 Li at 1.98 Å |

Its holes are made in a supercell of 60 atoms, in which a hole's images lie at least 8.6 Å away. The electron leaves the cell, whose charge a uniform background cancels.

With this electronic permittivity, from r²SCAN for independent particles, the images' energy is 0.986 eV.

(This output is printed above, under “Core-level photoemission of Li5H2NO2, polymorph S26”.)

A hole in Li1's 1s shell, on a 3×3×3 mesh. The settings with the hole are below, and then the last cycles without it and with it.

(This output is printed above, under “Core-level photoemission of Li5H2NO2, polymorph S26”.)

The transitions use 352 bands on a 4×4×4 mesh, and are amplified 80 times. These are VASP's rows round the strongest, with the energy in eV on its own scale and ε₂ along xx, yy and zz, cut of the off-diagonal columns, which aren't used:

```
     63.241745732200      2.538228501520      2.694725668364      2.694725668364
     63.258996192239      2.888317497917      2.712344203623      2.712344203623
     63.276246652279      3.424856223250      2.624281182435      2.624281182435
     63.293497112318      3.916710960331      2.571599732521      2.571599732521
     63.310747572357      4.116334265703      2.690212383818      2.690212383818
     63.327998032397      3.964948759990      2.975557107751      2.975557107751
     63.345248492436      3.589953515054      3.251579051360      3.251579051360
     63.362498952476      3.187824578916      3.318908229065      3.318908229065
     63.379749412515      2.949522267130      3.163416349074      3.163416349074
     63.396999872555      2.994462935083      2.975747435597      2.975747435597
     63.414250332594      3.276054380057      2.930294392474      2.930294392474
     63.431500792634      3.584916015043      2.989975041908      2.989975041908
     63.448751252673      3.693772179600      2.970839164707      2.970839164707
```

In the strongest row the mean of xx, yy and zz is 3.36, so before any further broadening σ = 63.3 eV × (3.36/80) × 478 Å³/(ħc = 1973.3 eV Å) = 64.5 Mb, as 1 Å² is 100 Mb. The table's scale differs from the bands' by a constant, and on theirs that row is at 11.13 eV.

With the PAW file's arbitrary constant, the hole changes the energy by (-328.474) − (-333.055) = 4.581 eV, and the lowest empty level is at 6.152 eV. So on the scale with that constant, which isn't the photon's energy, the transitions begin at 10.733 eV. This site stands for Li1.

A hole in O1's 1s shell, on a 3×3×3 mesh. The settings with the hole are below, and then the last cycles without it and with it.

(This output is printed above, under “Core-level photoemission of Li5H2NO2, polymorph S26”.)

The transitions use 352 bands on a 4×4×4 mesh, and are amplified 10000 times. These are VASP's rows round the strongest, with the energy in eV on its own scale and ε₂ along xx, yy and zz, cut of the off-diagonal columns, which aren't used:

```
    528.508640240680      1.947642457847      2.246571744040      2.246571744040
    528.529481579924      2.061740878027      2.248042192833      2.248042192833
    528.550322919168      2.781219376195      1.958545208343      1.958545208343
    528.571164258412      4.859560346364      1.569421149293      1.569421149293
    528.592005597656      8.097621209334      1.332339011891      1.332339011891
    528.612846936900     10.796861556046      1.309226367924      1.309226367924
    528.633688276144     11.078073739699      1.361203951558      1.361203951558
    528.654529615388      8.988143868443      1.361230885761      1.361230885761
    528.675370954632      6.359735057427      1.307208930857      1.307208930857
    528.696212293876      4.599839196474      1.250728102487      1.250728102487
    528.717053633120      3.652103086272      1.235042733825      1.235042733825
    528.737894972364      2.950581519409      1.278771763979      1.278771763979
    528.758736311608      2.275674052306      1.362498116472      1.362498116472
```

In the strongest row the mean of xx, yy and zz is 4.6, so before any further broadening σ = 528.6 eV × (4.6/10000) × 478 Å³/(ħc = 1973.3 eV Å) = 5.89 Mb, as 1 Å² is 100 Mb. The table's scale differs from the bands' by a constant, and on theirs that row is at 13.93 eV.

With the PAW file's arbitrary constant, the hole changes the energy by (-462.915) − (-333.060) = -129.856 eV, and the lowest empty level is at 6.314 eV. So on the scale with that constant, which isn't the photon's energy, the transitions begin at -123.541 eV. This site stands for O1.

### LiH2N, a competing phase

Within 0.02 Å its space group is I-4, and its cell of 16 atoms has these vectors in Å, which fix x, y and z: a₁ = (-4.9128, 0.0000, 0.0000); a₂ = (0.0000, 4.9128, 0.0000); a₃ = (2.4564, -2.4564, -5.1060). Each atom's number in VASP's tables for this cell (a supercell has its own), its site and its fractional coordinates are:

(This output is printed above, under “NMR shieldings of Li5H2NO2, polymorph S26”.)

(This table is printed above, under “NMR shieldings of Li5H2NO2, polymorph S26”.)

Its holes are made in a supercell of 80 atoms, in which a hole's images lie at least 9.3 Å away. The electron leaves the cell, whose charge a uniform background cancels.

With this electronic permittivity, from r²SCAN for independent particles, the images' energy is 0.914 eV.

```
  frequency dependent      REAL DIELECTRIC FUNCTION (independent particle, no local field effects) density-density
     E(ev)        X           Y           Z
  ------------------------------------------------
    0.000000    2.665150    2.665150    2.691752
```

Only the diagonal is shown and used.

A hole in Li1's 1s shell, on a 3×3×2 mesh. The settings with the hole are below, and then the last cycles without it and with it.

(This output is printed above, under “Core-level photoemission of Li5H2NO2, polymorph S26”.)

The transitions use 432 bands on a 4×4×3 mesh, and are amplified 90 times. These are VASP's rows round the strongest, with the energy in eV on its own scale and ε₂ along xx, yy and zz, cut of the off-diagonal columns, which aren't used:

```
     60.935083016121      0.501256022534      0.501256022534      1.234159950477
     60.952212341233      0.547559427022      0.547559427022      0.956932331806
     60.969341666345      0.673568138664      0.673568138664      0.754272171905
     60.986470991457      0.875934616820      0.875934616820      0.686383113457
     61.003600316569      1.100404372962      1.100404372962      0.723043517507
     61.020729641681      1.268367667579      1.268367667579      0.786534688972
     61.037858966793      1.324864137983      1.324864137983      0.815753589833
     61.054988291905      1.274453800784      1.274453800784      0.798447215799
     61.072117617017      1.172365802912      1.172365802912      0.754710016390
     61.089246942129      1.076547043611      1.076547043611      0.700441931779
     61.106376267241      1.008541591536      1.008541591536      0.633757536633
     61.123505592353      0.955511827250      0.955511827250      0.551555794632
     61.140634917464      0.897301131255      0.897301131255      0.463789175747
```

In the strongest row the mean of xx, yy and zz is 1.16, so before any further broadening σ = 61.0 eV × (1.16/90) × 616 Å³/(ħc = 1973.3 eV Å) = 24.5 Mb, as 1 Å² is 100 Mb. The table's scale differs from the bands' by a constant, and on theirs that row is at 8.82 eV.

With the PAW file's arbitrary constant, the hole changes the energy by (-406.822) − (-413.402) = 6.580 eV, and the lowest empty level is at 3.202 eV. So on the scale with that constant, which isn't the photon's energy, the transitions begin at 9.782 eV. This site stands for Li1.

A hole in Li2's 1s shell, on a 3×3×2 mesh. The settings with the hole are below, and then the last cycles without it and with it.

(This output is printed above, under “Core-level photoemission of Li5H2NO2, polymorph S26”.)

The transitions use 432 bands on a 4×4×3 mesh, and are amplified 90 times. These are VASP's rows round the strongest, with the energy in eV on its own scale and ε₂ along xx, yy and zz, cut of the off-diagonal columns, which aren't used:

```
     59.757448064602      0.488084292643      0.297493464379      0.853276887298
     59.774606177088      0.475343787295      0.255766390992      0.939327787271
     59.791764289574      0.527509896784      0.276852443961      1.077071334034
     59.808922402060      0.647951466632      0.367891634123      1.237473663714
     59.826080514546      0.803300937923      0.514967219263      1.356780815737
     59.843238627032      0.939130830282      0.677918647325      1.372575784962
     59.860396739518      1.012064712140      0.796230845182      1.273074818825
     59.877554852004      1.012911399201      0.818972844349      1.115248815993
     59.894712964490      0.961235250503      0.741934065779      0.990744750955
     59.911871076976      0.884484390096      0.610758194691      0.971222627667
     59.929029189462      0.807854199157      0.482250858640      1.077153142493
     59.946187301948      0.752349349962      0.386683615635      1.275639935285
     59.963345414434      0.722296531791      0.325424715146      1.491903395062
```

In the strongest row the mean of xx, yy and zz is 1.03, so before any further broadening σ = 59.9 eV × (1.03/90) × 616 Å³/(ħc = 1973.3 eV Å) = 21.3 Mb, as 1 Å² is 100 Mb. The table's scale differs from the bands' by a constant, and on theirs that row is at 7.65 eV.

With the PAW file's arbitrary constant, the hole changes the energy by (-406.894) − (-413.396) = 6.502 eV, and the lowest empty level is at 3.201 eV. So on the scale with that constant, which isn't the photon's energy, the transitions begin at 9.703 eV. This site stands for Li2.

A hole in Li3's 1s shell, on a 3×3×2 mesh. The settings with the hole are below, and then the last cycles without it and with it.

(This output is printed above, under “Core-level photoemission of Li5H2NO2, polymorph S26”.)

The transitions use 432 bands on a 4×4×3 mesh, and are amplified 90 times. These are VASP's rows round the strongest, with the energy in eV on its own scale and ε₂ along xx, yy and zz, cut of the off-diagonal columns, which aren't used:

```
     60.335993465775      0.758257633388      0.758257633388      0.160128753904
     60.353123351642      0.800441969457      0.800441969457      0.189515537963
     60.370253237510      0.984497082047      0.984497082047      0.244889788688
     60.387383123377      1.216542452040      1.216542452040      0.311602441050
     60.404513009245      1.395794299041      1.395794299041      0.374916011915
     60.421642895112      1.477580174722      1.477580174722      0.423152994395
     60.438772780980      1.476821480807      1.476821480807      0.444182283306
     60.455902666847      1.423032917608      1.423032917608      0.427688464563
     60.473032552715      1.328014325817      1.328014325817      0.377367140211
     60.490162438582      1.196742836222      1.196742836222      0.317504449262
     60.507292324449      1.048849327068      1.048849327068      0.279570582247
     60.524422210317      0.916182396647      0.916182396647      0.278809245479
     60.541552096184      0.823275561368      0.823275561368      0.305005638167
```

In the strongest row the mean of xx, yy and zz is 1.13, so before any further broadening σ = 60.4 eV × (1.13/90) × 616 Å³/(ħc = 1973.3 eV Å) = 23.8 Mb, as 1 Å² is 100 Mb. The table's scale differs from the bands' by a constant, and on theirs that row is at 8.23 eV.

With the PAW file's arbitrary constant, the hole changes the energy by (-407.053) − (-413.398) = 6.344 eV, and the lowest empty level is at 3.211 eV. So on the scale with that constant, which isn't the photon's energy, the transitions begin at 9.555 eV. This site stands for Li3.

A hole in N1's 1s shell, on a 3×3×2 mesh. The settings with the hole are below, and then the last cycles without it and with it.

(This output is printed above, under “Core-level photoemission of Li5H2NO2, polymorph S26”.)

The transitions use 432 bands on a 4×4×3 mesh, and are amplified 6000 times. These are VASP's rows round the strongest, with the energy in eV on its own scale and ε₂ along xx, yy and zz, cut of the off-diagonal columns, which aren't used:

```
    388.928915992167      2.889585898532      4.702813258801      1.702175656231
    388.949103327758      2.741248230468      4.283791022119      1.601296779916
    388.969290663349      2.571847420631      3.856468746198      1.488505911983
    388.989477998941      2.766205897214      4.037773874147      1.559654275687
    389.009665334532      3.398442768647      4.851580825566      1.827085819935
    389.029852670123      4.152675451157      5.755087807334      2.111637006041
    389.050040005714      4.502026605543      6.038740255178      2.160968578794
    389.070227341306      4.083023916997      5.325471224758      1.840456588866
    389.090414676897      3.066576211236      3.939645564761      1.297310328211
    389.110602012488      2.037069693877      2.666864880318      0.860270588607
    389.130789348080      1.437646976397      2.061593251978      0.746216748883
    389.150976683671      1.296782841160      2.121633213616      0.933251779699
    389.171164019262      1.433370380575      2.514835380812      1.252820716780
```

In the strongest row the mean of xx, yy and zz is 4.23, so before any further broadening σ = 389.1 eV × (4.23/6000) × 616 Å³/(ħc = 1973.3 eV Å) = 8.57 Mb, as 1 Å² is 100 Mb. The table's scale differs from the bands' by a constant, and on theirs that row is at 4.32 eV.

With the PAW file's arbitrary constant, the hole changes the energy by (-497.280) − (-413.400) = -83.880 eV, and the lowest empty level is at 2.769 eV. So on the scale with that constant, which isn't the photon's energy, the transitions begin at -81.112 eV. This site stands for N1.

### The spectra

Each is the mean over directions and sites, broadened by a Gaussian of 0.7 eV and a Lorentzian of 0.4 eV. Energies are counted from where the reference's curve first reaches half its greatest height. Two crystals' maxima need not be the same features. So the reference's whole curve is moved, in steps of 0.01 eV up to 4 either way, and scaled, until it fits the other best by least squares, leaving out the last 4 eV. The misfit is the root mean square of what is left, as a share of the curve's own, and the shift is given only where that is under 15%. Transitions are kept up to 20 eV above the lowest empty level, or until bands run out, so an edge with weak low states ends soon after its main peak. A charged cell's images would raise a tightly bound final state by their energy and lower a free one by as much, so they aren't corrected for. The error bar is the largest of the difference between two crystals' image energies, the fit's own uncertainty, taken as half the range of shifts whose misfit is within a tenth of the best, and the spectra's step of 0.05 eV. In S26 these sites' edges stand in for their element's other sites: Li5, Li12, Li18 and Li26 (of 30 sites); N1, N2 and N5 (of 6 sites); O4, O6, O11 and O12 (of 12 sites).

#### Li

The curves' zero, the half height of Li2O's, lies at 11.52 eV on the scale with the file's constant. The cross-sections are in Mb per atom.

| Energy (eV) | Li5H2NO2 (S26) | Li2O | LiH2N |
| --- | --- | --- | --- |
| -4.95 | 0.049 | 0.0399 | 0.0384 |
| -4.70 | 0.0568 | 0.0467 | 0.0448 |
| -4.45 | 0.0657 | 0.0544 | 0.0526 |
| -4.20 | 0.0763 | 0.0632 | 0.0619 |
| -3.95 | 0.0889 | 0.0729 | 0.073 |
| -3.70 | 0.104 | 0.0845 | 0.0866 |
| -3.45 | 0.123 | 0.0987 | 0.104 |
| -3.20 | 0.148 | 0.116 | 0.128 |
| -2.95 | 0.181 | 0.137 | 0.159 |
| -2.70 | 0.228 | 0.165 | 0.199 |
| -2.45 | 0.296 | 0.202 | 0.253 |
| -2.20 | 0.406 | 0.253 | 0.332 |
| -1.95 | 0.602 | 0.333 | 0.464 |
| -1.70 | 0.985 | 0.477 | 0.702 |
| -1.45 | 1.76 | 0.728 | 1.16 |
| -1.20 | 3.13 | 1.22 | 2.02 |
| -0.95 | 5.05 | 2.26 | 3.45 |
| -0.70 | 6.93 | 4.15 | 5.19 |
| -0.45 | 8.14 | 6.95 | 6.55 |
| -0.20 | 8.5 | 9.82 | 7.1 |
| +0.05 | 8.23 | 10.9 | 7.15 |
| +0.30 | 7.5 | 9.05 | 6.96 |
| +0.55 | 6.51 | 6.32 | 6.39 |
| +0.80 | 5.52 | 4.84 | 5.61 |
| +1.05 | 4.77 | 4.56 | 5.13 |
| +1.30 | 4.34 | 4.51 | 5.18 |
| +1.55 | 4.14 | 4.24 | 5.57 |
| +1.80 | 4.09 | 3.87 | 6.19 |
| +2.05 | 4.18 | 3.59 | 7.22 |
| +2.30 | 4.51 | 3.41 | 8.78 |
| +2.55 | 5.22 | 3.28 | 10.5 |
| +2.80 | 6.43 | 3.29 | 11.6 |
| +3.05 | 8.21 | 3.67 | 11.8 |
| +3.30 | 10.4 | 4.87 | 11 |
| +3.55 | 12.4 | 7.86 | 10 |
| +3.80 | 13.5 | 13.5 | 9.15 |
| +4.05 | 13.1 | 19.7 | 8.59 |
| +4.30 | 11.5 | 21.4 | 8.38 |
| +4.55 | 9.85 | 17 | 8.3 |
| +4.80 | 8.55 | 10.5 | 7.89 |
| +5.05 | 7.44 | 6.24 | 7.01 |
| +5.30 | 6.45 | 4.74 | 5.9 |
| +5.55 | 5.59 | 4.57 | 4.93 |
| +5.80 | 4.81 | 4.7 | 4.24 |
| +6.05 | 4.09 | 4.79 | 3.78 |
| +6.30 | 3.53 | 4.71 | 3.47 |
| +6.55 | 3.15 | 4.28 | 3.27 |
| +6.80 | 2.93 | 3.56 | 3.13 |
| +7.05 | 2.79 | 2.85 | 3.04 |
| +7.30 | 2.64 | 2.4 | 3.04 |
| +7.55 | 2.47 | 2.19 | 3.11 |
| +7.80 | 2.28 | 2.07 | 3.21 |
| +8.05 | 2.13 | 1.93 | 3.25 |
| +8.30 | 2.02 | 1.77 | 3.19 |
| +8.55 | 1.96 | 1.59 | 3.06 |
| +8.80 | 1.96 | 1.45 | 2.92 |
| +9.05 | 2.01 | 1.38 | 2.84 |
| +9.30 | 2.1 | 1.4 | 2.85 |
| +9.55 | 2.21 | 1.53 | 2.9 |
| +9.80 | 2.36 | 1.78 | 2.95 |
| +10.05 | 2.54 | 2.12 | 3.04 |
| +10.30 | 2.74 | 2.48 | 3.27 |
| +10.55 | 2.95 | 2.78 | 3.58 |
| +10.80 | 3.19 | 3.01 | 3.82 |
| +11.05 | 3.45 | 3.23 | 3.93 |
| +11.30 | 3.67 | 3.45 | 4 |
| +11.55 | 3.8 | 3.61 | 4.05 |
| +11.80 | 3.86 | 3.68 | 4.1 |
| +12.05 | 3.91 | 3.74 | 4.19 |
| +12.30 | 3.95 | 3.83 | 4.33 |
| +12.55 | 3.97 | 3.92 | 4.46 |
| +12.80 | 3.97 | 4.05 | 4.59 |
| +13.05 | 3.94 | 4.22 | 4.72 |
| +13.30 | 3.87 | 4.2 | 4.82 |
| +13.55 | 3.76 | 3.85 | 4.86 |
| +13.80 | 3.67 | 3.37 | 4.85 |
| +14.05 | 3.64 | 3.04 | 4.75 |
| +14.30 | 3.66 | 2.91 | 4.51 |
| +14.55 | 3.74 | 2.93 | 4.18 |
| +14.80 | 3.92 | 2.99 | 3.89 |
| +15.05 | 4.16 | 3.05 | 3.73 |
| +15.30 | 4.34 | 3.15 | 3.64 |
| +15.55 | 4.42 | 3.45 | 3.53 |
| +15.80 | 4.41 | 3.95 | 3.36 |
| +16.05 | 4.31 | 4.44 | 3.16 |
| +16.30 | 4.16 | 4.71 | 2.98 |
| +16.55 | 4.01 | 4.69 | 2.78 |
| +16.80 | 3.89 | 4.51 | 2.57 |
| +17.05 | 3.81 | 4.37 |  |
| +17.30 |  | 4.31 |  |
| +17.55 |  | 4.23 |  |
| +17.80 |  | 4.19 |  |
| +18.05 |  | 4.32 |  |

#### N

The curves' zero, the half height of LiH2N's, lies at -80.09 eV on the scale with the file's constant. The cross-sections are in Mb per atom.

| Energy (eV) | Li5H2NO2 (S26) | LiH2N |
| --- | --- | --- |
| -4.40 | 0.0143 | 0.0135 |
| -4.15 | 0.0167 | 0.0156 |
| -3.90 | 0.0196 | 0.0182 |
| -3.65 | 0.0232 | 0.0215 |
| -3.40 | 0.0279 | 0.0254 |
| -3.15 | 0.0341 | 0.0304 |
| -2.90 | 0.0424 | 0.0367 |
| -2.65 | 0.0542 | 0.045 |
| -2.40 | 0.0732 | 0.0566 |
| -2.15 | 0.109 | 0.0745 |
| -1.90 | 0.187 | 0.106 |
| -1.65 | 0.34 | 0.171 |
| -1.40 | 0.552 | 0.319 |
| -1.15 | 0.724 | 0.598 |
| -0.90 | 0.824 | 0.928 |
| -0.65 | 0.994 | 1.07 |
| -0.40 | 1.31 | 0.987 |
| -0.15 | 1.55 | 1.01 |
| +0.10 | 1.52 | 1.44 |
| +0.35 | 1.43 | 2.09 |
| +0.60 | 1.52 | 2.42 |
| +0.85 | 1.65 | 2.17 |
| +1.10 | 1.61 | 1.66 |
| +1.35 | 1.43 | 1.28 |
| +1.60 | 1.24 | 1.13 |
| +1.85 | 1.15 | 1.13 |
| +2.10 | 1.18 | 1.18 |
| +2.35 | 1.27 | 1.22 |
| +2.60 | 1.35 | 1.21 |
| +2.85 | 1.36 | 1.16 |
| +3.10 | 1.31 | 1.09 |
| +3.35 | 1.21 | 1.06 |
| +3.60 | 1.07 | 1.09 |
| +3.85 | 0.932 | 1.14 |
| +4.10 | 0.819 | 1.14 |
| +4.35 | 0.74 | 1.11 |
| +4.60 | 0.688 | 1.09 |
| +4.85 | 0.673 | 1.1 |
| +5.10 | 0.719 | 1.13 |
| +5.35 | 0.82 | 1.15 |
| +5.60 | 0.917 | 1.15 |
| +5.85 | 0.96 | 1.16 |
| +6.10 | 0.978 | 1.21 |
| +6.35 | 1.04 | 1.29 |
| +6.60 | 1.16 | 1.36 |
| +6.85 | 1.32 | 1.39 |
| +7.10 | 1.47 | 1.37 |
| +7.35 | 1.61 | 1.31 |
| +7.60 | 1.7 | 1.23 |
| +7.85 | 1.75 | 1.15 |
| +8.10 | 1.74 | 1.08 |
| +8.35 | 1.7 | 1.03 |
| +8.60 | 1.62 | 0.993 |
| +8.85 | 1.5 | 0.981 |
| +9.10 | 1.38 | 0.979 |
| +9.35 | 1.26 | 0.961 |
| +9.60 | 1.15 | 0.917 |
| +9.85 | 1.07 | 0.853 |
| +10.10 | 1 | 0.783 |
| +10.35 | 0.952 | 0.725 |
| +10.60 | 0.904 | 0.695 |
| +10.85 | 0.839 | 0.689 |
| +11.10 | 0.755 | 0.699 |
| +11.35 | 0.672 | 0.73 |
| +11.60 | 0.615 | 0.77 |
| +11.85 | 0.596 | 0.789 |
| +12.10 | 0.605 | 0.78 |
| +12.35 | 0.622 | 0.762 |
| +12.60 | 0.63 | 0.749 |
| +12.85 | 0.629 | 0.743 |
| +13.10 | 0.632 | 0.739 |
| +13.35 | 0.641 | 0.737 |
| +13.60 | 0.643 | 0.738 |
| +13.85 | 0.629 | 0.737 |
| +14.10 | 0.61 | 0.727 |
| +14.35 | 0.599 | 0.711 |
| +14.60 | 0.594 | 0.697 |
| +14.85 | 0.584 | 0.696 |
| +15.10 | 0.571 | 0.718 |
| +15.35 | 0.561 | 0.76 |
| +15.60 | 0.551 | 0.81 |
| +15.85 | 0.53 | 0.849 |
| +16.10 | 0.501 | 0.874 |
| +16.35 | 0.477 | 0.898 |
| +16.60 | 0.468 | 0.93 |
| +16.85 | 0.473 | 0.952 |
| +17.10 | 0.491 | 0.938 |
| +17.35 | 0.523 | 0.897 |
| +17.60 |  | 0.862 |
| +17.85 |  | 0.841 |

#### O

The curves' zero, the half height of Li2O's, lies at -122.43 eV on the scale with the file's constant. The cross-sections are in Mb per atom.

| Energy (eV) | Li5H2NO2 (S26) | Li2O |
| --- | --- | --- |
| -5.60 | 0.00382 | 0 |
| -5.35 | 0.00496 | 0.00333 |
| -5.10 | 0.00605 | 0.00446 |
| -4.85 | 0.00719 | 0.00541 |
| -4.60 | 0.00837 | 0.00642 |
| -4.35 | 0.0097 | 0.0075 |
| -4.10 | 0.0113 | 0.00867 |
| -3.85 | 0.0131 | 0.00993 |
| -3.60 | 0.0153 | 0.0114 |
| -3.35 | 0.0181 | 0.0131 |
| -3.10 | 0.0219 | 0.0152 |
| -2.85 | 0.0275 | 0.0177 |
| -2.60 | 0.036 | 0.0209 |
| -2.35 | 0.0486 | 0.025 |
| -2.10 | 0.0668 | 0.0306 |
| -1.85 | 0.0941 | 0.0386 |
| -1.60 | 0.139 | 0.0509 |
| -1.35 | 0.216 | 0.072 |
| -1.10 | 0.343 | 0.11 |
| -0.85 | 0.534 | 0.181 |
| -0.60 | 0.786 | 0.316 |
| -0.35 | 1.07 | 0.562 |
| -0.10 | 1.31 | 0.946 |
| +0.15 | 1.41 | 1.38 |
| +0.40 | 1.33 | 1.64 |
| +0.65 | 1.15 | 1.56 |
| +0.90 | 0.957 | 1.26 |
| +1.15 | 0.794 | 0.988 |
| +1.40 | 0.669 | 0.806 |
| +1.65 | 0.576 | 0.669 |
| +1.90 | 0.495 | 0.549 |
| +2.15 | 0.421 | 0.454 |
| +2.40 | 0.362 | 0.384 |
| +2.65 | 0.323 | 0.331 |
| +2.90 | 0.311 | 0.281 |
| +3.15 | 0.329 | 0.233 |
| +3.40 | 0.388 | 0.197 |
| +3.65 | 0.5 | 0.191 |
| +3.90 | 0.673 | 0.223 |
| +4.15 | 0.893 | 0.301 |
| +4.40 | 1.12 | 0.458 |
| +4.65 | 1.32 | 0.749 |
| +4.90 | 1.47 | 1.16 |
| +5.15 | 1.6 | 1.57 |
| +5.40 | 1.71 | 1.84 |
| +5.65 | 1.77 | 1.95 |
| +5.90 | 1.72 | 2.03 |
| +6.15 | 1.56 | 2.11 |
| +6.40 | 1.34 | 2.12 |
| +6.65 | 1.15 | 1.93 |
| +6.90 | 0.99 | 1.61 |
| +7.15 | 0.85 | 1.31 |
| +7.40 | 0.721 | 1.08 |
| +7.65 | 0.601 | 0.872 |
| +7.90 | 0.495 | 0.683 |
| +8.15 | 0.406 | 0.531 |
| +8.40 | 0.335 | 0.418 |
| +8.65 | 0.279 | 0.335 |
| +8.90 | 0.237 | 0.273 |
| +9.15 | 0.206 | 0.224 |
| +9.40 | 0.187 | 0.18 |
| +9.65 | 0.179 | 0.14 |
| +9.90 | 0.18 | 0.11 |
| +10.15 | 0.186 | 0.0947 |
| +10.40 | 0.195 | 0.0935 |
| +10.65 | 0.207 | 0.101 |
| +10.90 | 0.224 | 0.111 |
| +11.15 | 0.248 | 0.122 |
| +11.40 | 0.28 | 0.137 |
| +11.65 | 0.31 | 0.161 |
| +11.90 | 0.337 | 0.195 |
| +12.15 | 0.357 | 0.237 |
| +12.40 | 0.371 | 0.287 |
| +12.65 | 0.374 | 0.347 |
| +12.90 | 0.367 | 0.401 |
| +13.15 | 0.356 | 0.414 |
| +13.40 | 0.343 | 0.385 |
| +13.65 | 0.33 | 0.346 |
| +13.90 | 0.317 | 0.314 |
| +14.15 | 0.31 | 0.286 |
| +14.40 | 0.311 | 0.259 |
| +14.65 | 0.322 | 0.232 |
| +14.90 | 0.342 | 0.205 |
| +15.15 | 0.376 | 0.186 |
| +15.40 | 0.425 | 0.188 |
| +15.65 | 0.486 | 0.217 |
| +15.90 | 0.558 | 0.267 |
| +16.15 | 0.63 | 0.346 |
| +16.40 |  | 0.466 |
| +16.65 |  | 0.621 |
| +16.90 |  | 0.788 |
| +17.15 |  | 0.915 |
| +17.40 |  | 0.947 |
| +17.65 |  | 0.878 |

| Element | Phase | Reference | Up to five most prominent maxima, in eV (height in Mb) | Misfit to the reference (%) | Shift that aligns them (eV) |
| --- | --- | --- | --- | --- | --- |
| Li | Li5H2NO2 (S26) | Li2O | -0.2 (8.5), +3.8 (13.6), +15.6 (4.43) | 27.5 | shapes differ |
| Li | Li2O | Li2O | +0.0 (10.9), +4.2 (21.6), +13.1 (4.25) | the reference |  |
| Li | LiH2N | Li2O | +0.0 (7.16), +2.9 (11.8), +13.6 (4.86) | 47.3 | shapes differ |
| N | Li5H2NO2 (S26) | LiH2N | +0.0 (1.57), +1.0 (1.66), +2.8 (1.37), +7.9 (1.75) | 26.9 | shapes differ |
| N | LiH2N | LiH2N | -0.6 (1.07), +0.6 (2.42), +2.5 (1.22), +6.9 (1.39), +16.9 (0.952) | the reference |  |
| O | Li5H2NO2 (S26) | Li2O | +0.2 (1.41), +5.7 (1.77), +12.6 (0.374) | 15.5 | shapes differ |
| O | Li2O | Li2O | +0.5 (1.65), +6.3 (2.14), +13.1 (0.416), +17.3 (0.949) | the reference |  |

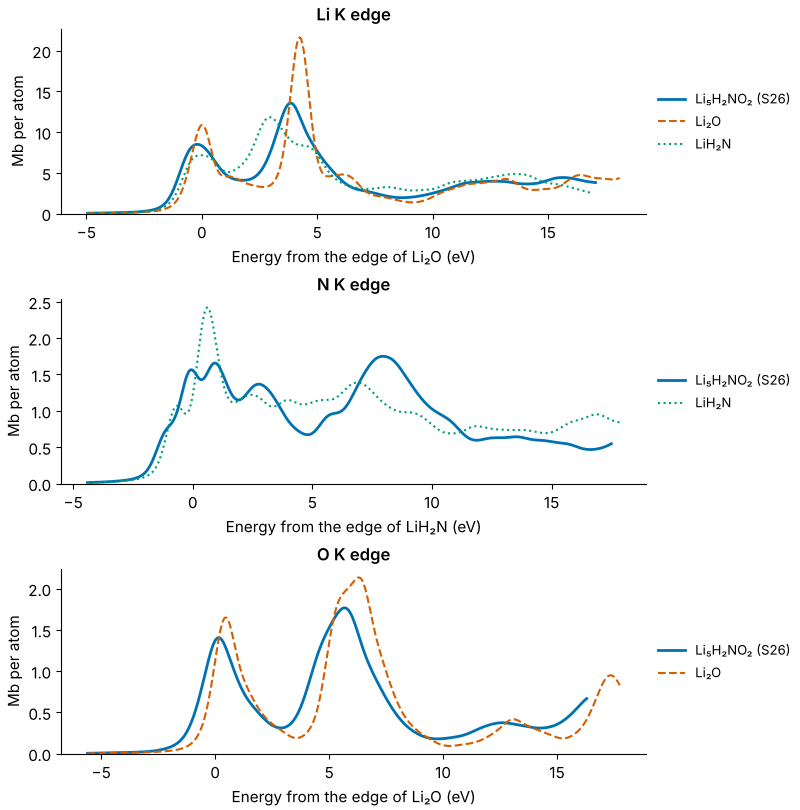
The K edges of a powder of Li5H2NO2 (S26) and of its competing phases, with a whole core hole, in r²SCAN. Lines are broadened by a Gaussian of 0.7 eV and a Lorentzian of 0.4 eV. The hole's lifetime isn't included, and would blur a heavy element's edge much more.

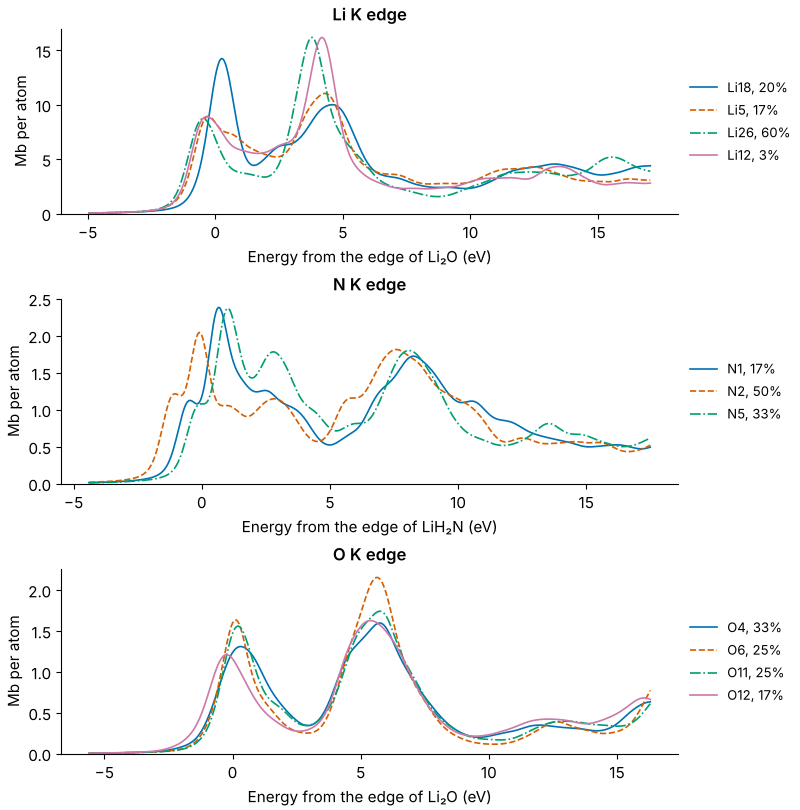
The K edges of single sites of Li5H2NO2 (S26), each with the share of the element's atoms that it stands for.

### Wall times

Each is the whole time from the start to the converged result. Like runs can differ several times over from one machine to another.

```
VASP, r²SCAN, ground state, a hole in Li5's 1s and its K edge, Li5H2NO2 (S26), 120 atoms, 450 eV, 3×2×2 k-points, then 672 bands on 4×3×2: 19.0 min on 16 virtual CPU cores (AMD EPYC)
VASP, r²SCAN, ground state, a hole in Li12's 1s and its K edge, Li5H2NO2 (S26), 120 atoms, 450 eV, 3×2×2 k-points, then 672 bands on 4×3×2: 17.0 min on 16 virtual CPU cores (AMD EPYC)
VASP, r²SCAN, ground state, a hole in Li18's 1s and its K edge, Li5H2NO2 (S26), 120 atoms, 450 eV, 3×2×2 k-points, then 672 bands on 4×3×2: 15.9 min on 16 virtual CPU cores (AMD EPYC)
VASP, r²SCAN, ground state, a hole in Li26's 1s and its K edge, Li5H2NO2 (S26), 120 atoms, 450 eV, 3×2×2 k-points, then 672 bands on 4×3×2: 7.8 min on 16 virtual CPU cores (AMD EPYC)
VASP, r²SCAN, ground state, a hole in N1's 1s and its K edge, Li5H2NO2 (S26), 120 atoms, 450 eV, 3×2×2 k-points, then 672 bands on 4×3×2: 19.2 min on 16 virtual CPU cores (AMD EPYC)
VASP, r²SCAN, ground state, a hole in N2's 1s and its K edge, Li5H2NO2 (S26), 120 atoms, 450 eV, 3×2×2 k-points, then 672 bands on 4×3×2: 14.5 min on 16 virtual CPU cores (AMD EPYC)
VASP, r²SCAN, ground state, a hole in N5's 1s and its K edge, Li5H2NO2 (S26), 120 atoms, 450 eV, 3×2×2 k-points, then 672 bands on 4×3×2: 24.1 min on 16 virtual CPU cores (Intel(R) Xeon(R) Processor)
VASP, r²SCAN, ground state, a hole in O4's 1s and its K edge, Li5H2NO2 (S26), 120 atoms, 450 eV, 3×2×2 k-points, then 672 bands on 4×3×2: 22.9 min on 16 virtual CPU cores (AMD EPYC)
VASP, r²SCAN, ground state, a hole in O6's 1s and its K edge, Li5H2NO2 (S26), 120 atoms, 450 eV, 3×2×2 k-points, then 672 bands on 4×3×2: 19.2 min on 16 virtual CPU cores (AMD EPYC)
VASP, r²SCAN, ground state, a hole in O11's 1s and its K edge, Li5H2NO2 (S26), 120 atoms, 450 eV, 3×2×2 k-points, then 672 bands on 4×3×2: 31.1 min on 16 virtual CPU cores (Intel(R) Xeon(R) Processor)
VASP, r²SCAN, ground state, a hole in O12's 1s and its K edge, Li5H2NO2 (S26), 120 atoms, 450 eV, 3×2×2 k-points, then 672 bands on 4×3×2: 16.9 min on 16 virtual CPU cores (AMD EPYC)
VASP, r²SCAN, ground state, a hole in Li1's 1s and its K edge, Li2O, 60 atoms, 450 eV, 3×3×3 k-points, then 352 bands on 4×4×4: 2.4 min on 16 virtual CPU cores (AMD EPYC)
VASP, r²SCAN, ground state, a hole in O1's 1s and its K edge, Li2O, 60 atoms, 450 eV, 3×3×3 k-points, then 352 bands on 4×4×4: 6.0 min on 16 virtual CPU cores (Intel(R) Xeon(R) Processor @ 2.80GHz)
VASP, r²SCAN, ground state, a hole in Li1's 1s and its K edge, LiH2N, 80 atoms, 450 eV, 3×3×2 k-points, then 432 bands on 4×4×3: 10.9 min on 16 virtual CPU cores (AMD EPYC)
VASP, r²SCAN, ground state, a hole in Li2's 1s and its K edge, LiH2N, 80 atoms, 450 eV, 3×3×2 k-points, then 432 bands on 4×4×3: 11.9 min on 16 virtual CPU cores (Intel(R) Xeon(R) Processor)
VASP, r²SCAN, ground state, a hole in Li3's 1s and its K edge, LiH2N, 80 atoms, 450 eV, 3×3×2 k-points, then 432 bands on 4×4×3: 6.8 min on 16 virtual CPU cores (Intel(R) Xeon(R) Processor)
VASP, r²SCAN, ground state, a hole in N1's 1s and its K edge, LiH2N, 80 atoms, 450 eV, 3×3×2 k-points, then 432 bands on 4×4×3: 10.1 min on 16 virtual CPU cores (AMD EPYC)
```

## Native point defects in polymorph S26 of Li₅H₂NO₂

### The set-up

The host is state S26. Its space group is P1, with 60 atoms in its smallest cell.

Each defect is put in a supercell of 120 atoms, whose edges are 7.35, 9.25 and 14.80 Å and whose angles are 81.1°, 84.3° and 108.6°. A defect lies 7.35 Å from its nearest image. The supercell's vectors are the rows (1, −1, 0), (−2, 0, 0) and (0, 0, −1) in the small cell's. The cell is held at the perfect crystal's size and shape, as suits a dilute defect, and all the atoms move, with no symmetry imposed.

The energies are from VASP in r²SCAN+rVV10, with plane waves to 420 eV and lighter PAW datasets than the crystal's own relaxation had, as is usual for supercells. The supercell has one k-point, (0.230, −0.313, 0.417), chosen so that the waves of the shortest lattice vectors are small there, which is meant to average a defect level's dispersion. A second point, (0.147, 0.437, −0.458), is used to measure the error of that choice. VASP's output for the small cell, with these settings, ended as follows.

```
       N       E                     dE             d eps       ncg     rms          rms(c)
...
DAV:   3    -0.318560117346E+03    0.25013E-01   -0.10574E-02  7490   0.710E-01    0.598E-01
DAV:   4    -0.318532654548E+03    0.27463E-01   -0.23618E-02  7400   0.127E+00    0.178E-01
DAV:   5    -0.318531621979E+03    0.10326E-02   -0.28570E-02  7000   0.465E-01    0.211E-01
DAV:   6    -0.318530504122E+03    0.11179E-02   -0.50449E-03  7100   0.213E-01    0.106E-01
DAV:   7    -0.318529999842E+03    0.50428E-03   -0.28346E-04  7780   0.125E-01    0.894E-02
DAV:   8    -0.318529670944E+03    0.32890E-03   -0.66479E-04  8390   0.162E-01    0.328E-02
DAV:   9    -0.318529715325E+03   -0.44381E-04   -0.61514E-04  6800   0.570E-02    0.113E-02
DAV:  10    -0.318529717419E+03   -0.20936E-05   -0.13633E-05  4580   0.108E-02
   1 F= -.31852972E+03 E0= -.31852972E+03  d E =-.969171E-30

  free  energy   TOTEN  =      -318.52971742 eV
  energy  without entropy=     -318.52971742  energy(sigma->0) =     -318.52971742
```

The perfect supercell's runs took 7 min of wall time on 16 CPU cores. VASP's last iterations for it, and its energy in eV, were these.

```
       N       E                     dE             d eps       ncg     rms          rms(c)
...
DAV:   4    -0.636905319636E+03   -0.54901E-02   -0.41764E-01   336   0.203E+00    0.672E-01
DAV:   5    -0.636899748136E+03    0.55715E-02   -0.37874E-02   336   0.571E-01    0.348E-01
DAV:   6    -0.636896259196E+03    0.34889E-02   -0.15400E-02   336   0.335E-01    0.200E-01
DAV:   7    -0.636894193954E+03    0.20652E-02   -0.96394E-03   408   0.483E-01    0.139E-01
DAV:   8    -0.636894120959E+03    0.72995E-04   -0.93780E-03   336   0.319E-01    0.151E-01
DAV:   9    -0.636893881646E+03    0.23931E-03   -0.15077E-03   296   0.125E-01
   1 F= -.63689388E+03 E0= -.63689388E+03  d E =-.488391E-22

  free  energy   TOTEN  =      -636.89388165 eV
  energy  without entropy=     -636.89388165  energy(sigma->0) =     -636.89388165
```

With the second sampling of k, which measures the error of the first, it gave this.

```
   1 F= -.63708669E+03 E0= -.63708669E+03  d E =-.609539E-20
```

Its levels round the gap, in eV, were these.

```
 k-point     1 :       0.2300   -0.3130    0.4170
  band No.  band energies     occupation
    139       0.3706      2.00000
    140       0.4050      2.00000
    141       0.4795      2.00000
    142       0.5276      2.00000
    143       0.5790      2.00000
    144       0.6339      2.00000
    145       5.0531      0.00000
    146       5.9667      0.00000
    147       6.2723      0.00000
    148       6.3119      0.00000
    149       6.4830      0.00000
    150       6.6539      0.00000
```

It printed this electrostatic potential at each atom, as an electron's energy in eV. Its atoms are H 1 to 24, Li 25 to 84, N 85 to 96 and O 97 to 120.

```
       1 -39.1815       2 -39.9591       3 -39.2379       4 -39.9472       5 -39.1848
       6 -39.9475       7 -39.1942       8 -39.9664       9 -39.2327      10 -39.8646
      11 -39.1874      12 -39.8847      13 -39.1815      14 -39.9591      15 -39.2379
      16 -39.9472      17 -39.1847      18 -39.9475      19 -39.1942      20 -39.9665
      21 -39.2327      22 -39.8646      23 -39.1874      24 -39.8847      25 -28.7047
      26 -27.3852      27 -27.6040      28 -28.3181      29 -27.8376      30 -27.3294
      31 -28.2380      32 -28.6452      33 -27.8580      34 -27.8703      35 -28.6969
      36 -28.4097      37 -27.6180      38 -28.3002      39 -27.8337      40 -27.5585
      41 -28.2885      42 -29.0287      43 -27.7584      44 -27.9513      45 -28.6248
      46 -27.3809      47 -27.3357      48 -28.2053      49 -27.5297      50 -27.3228
      51 -28.2584      52 -28.6782      53 -27.8407      54 -27.8384      55 -28.7047
      56 -27.3852      57 -27.6041      58 -28.3182      59 -27.8376      60 -27.3294
      61 -28.2380      62 -28.6452      63 -27.8580      64 -27.8703      65 -28.6969
      66 -28.4097      67 -27.6180      68 -28.3002      69 -27.8337      70 -27.5586
      71 -28.2884      72 -29.0287      73 -27.7584      74 -27.9512      75 -28.6248
      76 -27.3809      77 -27.3356      78 -28.2053      79 -27.5297      80 -27.3228
      81 -28.2584      82 -28.6782      83 -27.8407      84 -27.8384      85 -69.3541
      86 -68.5487      87 -69.4386      88 -68.5921      89 -69.4450      90 -68.5913
      91 -69.3540      92 -68.5487      93 -69.4386      94 -68.5921      95 -69.4450
      96 -68.5913      97 -75.1679      98 -75.5430      99 -75.9341     100 -74.9774
     101 -75.1024     102 -75.5233     103 -75.9480     104 -74.6877     105 -75.0898
     106 -75.5432     107 -75.9598     108 -74.6835     109 -75.1679     110 -75.5430
     111 -75.9340     112 -74.9774     113 -75.1024     114 -75.5233     115 -75.9480
     116 -74.6877     117 -75.0898     118 -75.5432     119 -75.9598     120 -74.6836
```

With these settings the largest force in the small cell was 0.139 eV/Å, so its atoms were relaxed again, which left 0.012 eV/Å on a 5×4×2 mesh. All the work on the small cell took 5 min of wall time on 60 CPU cores. The perfect supercell's energy is −636.8939 eV, or −5.3074 eV per atom, against −318.5297/60 = −5.3088 from the small cell on that mesh. Defects are compared with the perfect supercell, and the second sampling shows how much of that difference cancels.

A defect's formation energy is

E_f = E_defect − E_perfect + E_corr − Σ n_i μ_i + q (E_v + E_F),

where n_i atoms of element i are added from a reservoir at the chemical potential μ_i, q is the defect's charge, E_v is the top of the valence band, E_F is the Fermi level above it, and E_corr removes what the charge owes to the cell's finite size. The sections that follow find each term.

### The band edges and the screening

These are the small cell's levels, in eV, at the k-points that hold the valence band's top and the conduction band's bottom.

```
 k-point     1 :       0.0000    0.0000    0.0000
  band No.  band energies     occupation
     69       0.3382      2.00000
     70       0.4693      2.00000
     71       0.4907      2.00000
     72       0.6836      2.00000
     73       4.6959      0.00000
     74       5.7842      0.00000
     75       6.3767      0.00000

 k-point     1 :       0.0000    0.0000    0.0000
  band No.  band energies     occupation
     70       0.4690      2.00000
     71       0.4900      2.00000
     72       0.6831      2.00000
     73       4.6956      0.00000
     74       5.7844      0.00000
     75       6.3766      0.00000
     76       6.3918      0.00000
```

In the small cell the valence band's top is at 0.684 eV and the conduction band's bottom at 4.696 eV, from the cell's mean electrostatic potential. That is a gap of 4.01 eV, against 4.01 eV with the fuller PAW datasets and cutoff of the crystal's own relaxation.

A semilocal gap is too narrow, and it's mostly the edges that are wrong, while a localised level stays nearly put against the mean potential. So the edges were also calculated in HSE06, at the same geometry, and both functionals were given the same 3×2×1 mesh. Together the two took 6 min of wall time on 60 CPU cores.

r²SCAN+rVV10 gave these levels at the two edges.

```
 k-point     1 :       0.0000    0.0000    0.0000
  band No.  band energies     occupation
     69       0.3385      2.00000
     70       0.4698      2.00000
     71       0.4914      2.00000
     72       0.6824      2.00000
     73       4.6935      0.00000
     74       5.7846      0.00000
     75       6.3758      0.00000
     76       6.3922      0.00000
```

HSE06 gave these levels at the two edges.

```
 k-point     1 :       0.0000    0.0000    0.0000
  band No.  band energies     occupation
     69      -0.4564      2.00000
     70      -0.3165      2.00000
     71      -0.3088      2.00000
     72      -0.0551      2.00000
     73       5.0014      0.00000
     74       5.9873      0.00000
     75       6.6190      0.00000
     76       6.6520      0.00000
```

| Edge on that mesh | r²SCAN+rVV10 (eV) | HSE06 (eV) | Shift (eV) |
|---|---|---|---|
| Valence top | 0.682 | −0.055 | −0.738 |
| Conduction bottom | 4.694 | 5.001 | +0.308 |

With those shifts E_v = 0.684 + (−0.738) = −0.054 eV, and the gap is 4.696 + (0.308) − (−0.054) = 5.06 eV. All Fermi levels and transition levels below are measured from this E_v. The defects' own energies stay those of r²SCAN+rVV10. Spin–orbit coupling is left out.

A charged defect is screened by both the electrons and the relaxed ions, so its correction needs the static permittivity.

The tensor is the one that DFT gave for this polymorph's dielectric response, and its principal values are 6.6, 7.1 and 8.2.

| Static permittivity | x | y | z |
|---|---|---|---|
| x | 7.50 | 0.53 | −0.01 |
| y | 0.53 | 7.85 | −0.01 |
| z | −0.01 | −0.01 | 6.58 |

### The chemical potentials

The potentials must add up to the crystal's energy, and mustn't be so high that another phase would grow instead. From the competing phases that the structure search had relaxed in its learned potential, those that bound this region were picked, with the pure elements, and calculated with the supercells' settings. Each takes the form that that potential puts lowest at 0 K, or a nearly equal one, so molecular elements are solids or lone molecules with no thermal energy. A phase whose cell had already been relaxed in DFT, for the crystal's stability, keeps that cell, and only its atoms move.

VASP's last line for each phase is this, with the cell that it's for.

```
Li1H1           1 F= -.66865095E+01 E0= -.66865095E+01  d E =-.843272E-20
H12N4           1 F= -.82474348E+02 E0= -.82474348E+02  d E =-.286807E-27
Li2O1           1 F= -.16435675E+02 E0= -.16435675E+02  d E =-.210777E-18
H8Li4N4         1 F= -.81714175E+02 E0= -.81714175E+02  d E =-.583266E-49
H8Li8O8         1 F= -.13178712E+03 E0= -.13178712E+03  d E =-.732969E-43
Li4             1 F= -.92860598E+01 E0= -.92821023E+01  d E =-.791509E-02
H2              1 F= -.68199768E+01 E0= -.68199768E+01  d E =-.303716E-40
H4Li8N4         1 F= -.77710680E+02 E0= -.77710680E+02  d E =-.171584E-37
O2              1 F= -.11352063E+02 E0= -.11352063E+02  d E =-.307837E-23  mag=     2.0000
N8              1 F= -.71351664E+02 E0= -.71351664E+02  d E =-.100666E-36
```

A phase's energy is its E0 over its atoms, and its formation energy is that less the pure elements' in the same proportions. For the crystal that is −5.3088 − (0.5000 × (−2.3205) + 0.2000 × (−3.4100) + 0.1000 × (−8.9190) + 0.2000 × (−5.6760)) = −1.439 eV per atom.

| Phase | Space group | Energy (eV/atom) | Formation energy (eV/atom) | In the learned potential | Source |
|---|---|---|---|---|---|
| LiH | Fm-3m | −3.3433 | −0.478 | −0.470 | DFT |
| H₃N | P2_13 | −5.1546 | −0.367 | −0.287 | DFT |
| Li₂O | Fm-3m | −5.4786 | −2.040 | −2.071 | DFT |
| LiH₂N | I-4 | −5.1071 | −0.592 | −0.523 | DFT |
| LiHO | P4_2/mbc | −5.4911 | −1.689 | −1.717 | DFT |
| Li | P6_3/mmc | −2.3205 | 0.000 | 0.000 | DFT |
| H | I4/mmm | −3.4100 | 0.000 | 0.001 | DFT |
| Li₂HN | Pnma | −4.8569 | −0.614 | −0.554 | DFT |
| O | a lone molecule | −5.6760 | 0.000 | 0.000 | DFT |
| N | Pa-3 | −8.9190 | 0.000 | 0.000 | DFT |
| Li₅H₂NO₂ | P1 | −5.3088 | −1.439 |  | DFT |

With these settings the crystal lies 21 meV per atom above a mixture of Li₂O and LiH₂N, so no chemical potentials make it stable. A choice has to be made, and the one made here is to raise every other phase by those 21 meV per atom. The crystal then just touches that mixture, and the potentials can move only as far as the mixture's own can. This describes a metastable crystal that is kept from splitting, and a potential can exceed its pure element's by that much.

Writing Δμ for a potential less the pure element's, the crystal requires 0.5000 Δμ(Li) + 0.2000 Δμ(H) + 0.1000 Δμ(N) + 0.2000 Δμ(O) = −1.439 eV. The region's corners are these, in eV.

| Δμ(Li) | Δμ(N) | Δμ(O) | Phases that it touches |
|---|---|---|---|
| −1.37 | 0.02 | −3.32 | H₃N, Li₂O, LiH₂N, N |
| −0.83 | 0.02 | −4.40 | Li₂O, LiH₂N, Li₂HN, N |
| −0.91 | −1.36 | −4.24 | LiH, H₃N, Li₂O, LiH₂N |
| −0.50 | −0.96 | −5.05 | LiH, Li₂O, LiH₂N, Li₂HN |

Two conditions are followed in full, each the mean of the corners at one extreme. O-rich, where the crystal touches H₃N, Li₂O, LiH₂N and N, has Δμ = −1.37 eV for Li, −0.47 eV for H, 0.02 eV for N and −3.32 eV for O. O-poor, where the crystal touches LiH, Li₂O, LiH₂N and Li₂HN, has Δμ = −0.50 eV for Li, −0.41 eV for H, −0.96 eV for N and −5.05 eV for O.

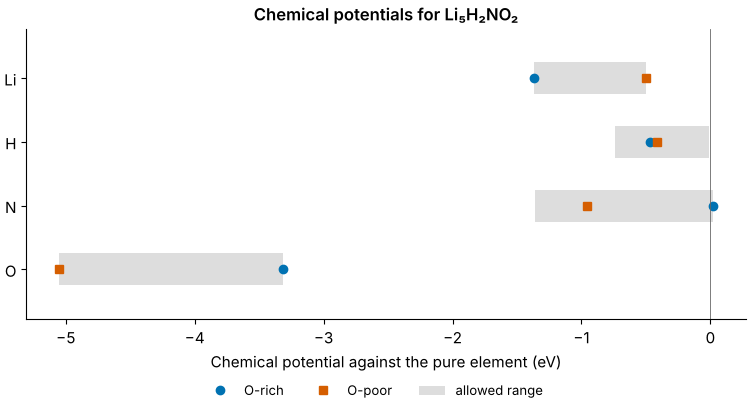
The range over which each element's chemical potential can vary, and its values under the two conditions that are used. The ranges aren't independent, since the potentials must add up to the crystal's own energy.

### Choosing each defect's site

The small cell has 60 distinct sites, and the widest corners of the atoms' Voronoi cells give 8 distinct voids. Its vectors are (4.627, −0.002, 0.000), (2.280, 6.967, −0.001) and (2.297, 2.323, 14.440) Å.

| Site | Fractional coordinates | In the small cell | Nearest atom (Å) |
|---|---|---|---|
| Li1 | 0.835 0.601 0.689 | 1 |  |
| Li2 | 0.128 0.397 0.315 | 1 |  |
| Li3 | 0.033 0.781 0.156 | 1 |  |
| Li4 | 0.790 0.550 0.845 | 1 |  |
| Li5 | 0.970 0.752 0.312 | 1 |  |
| Li6 | 0.177 0.448 0.158 | 1 |  |
| Li7 | 0.956 0.216 0.848 | 1 |  |
| Li8 | 0.018 0.268 0.688 | 1 |  |
| Li9 | 0.239 0.498 0.002 | 1 |  |
| Li10 | 0.740 0.497 0.001 | 1 |  |
| Li11 | 0.515 0.273 0.689 | 1 |  |
| Li12 | 0.242 0.001 0.494 | 1 |  |
| Li13 | 0.676 0.447 0.157 | 1 |  |
| Li14 | 0.456 0.217 0.846 | 1 |  |
| Li15 | 0.636 0.374 0.312 | 1 |  |
| Li16 | 0.849 0.107 0.181 | 1 |  |
| Li17 | 0.624 0.884 0.844 | 1 |  |
| Li18 | 0.676 0.938 0.687 | 1 |  |
| Li19 | 0.904 0.162 0.010 | 1 |  |
| Li20 | 0.406 0.164 0.003 | 1 |  |
| Li21 | 0.179 0.940 0.679 | 1 |  |
| Li22 | 0.476 0.726 0.315 | 1 |  |
| Li23 | 0.356 0.113 0.158 | 1 |  |
| Li24 | 0.125 0.886 0.841 | 1 |  |
| Li25 | 0.302 0.061 0.318 | 1 |  |
| Li26 | 0.532 0.779 0.158 | 1 |  |
| Li27 | 0.290 0.551 0.844 | 1 |  |
| Li28 | 0.332 0.607 0.686 | 1 |  |
| Li29 | 0.573 0.831 0.002 | 1 |  |
| Li30 | 0.073 0.832 0.999 | 1 |  |
| H1 | 0.910 0.296 0.454 | 1 |  |
| H2 | 0.853 0.842 0.558 | 1 |  |
| H3 | 0.080 0.563 0.440 | 1 |  |
| H4 | 0.813 0.552 0.563 | 1 |  |
| H5 | 0.779 0.898 0.420 | 1 |  |
| H6 | 0.626 0.405 0.562 | 1 |  |
| H7 | 0.756 0.155 0.420 | 1 |  |
| H8 | 0.583 0.120 0.558 | 1 |  |
| H9 | 0.438 0.476 0.441 | 1 |  |
| H10 | 0.240 0.251 0.560 | 1 |  |
| H11 | 0.602 0.734 0.453 | 1 |  |
| H12 | 0.194 0.710 0.559 | 1 |  |
| N1 | 0.703 0.464 0.607 | 1 |  |
| N2 | 0.275 0.535 0.396 | 1 |  |
| N3 | 0.380 0.135 0.599 | 1 |  |
| N4 | 0.945 0.203 0.408 | 1 |  |
| N5 | 0.030 0.799 0.599 | 1 |  |
| N6 | 0.597 0.859 0.408 | 1 |  |
| O1 | 0.381 0.640 0.076 | 1 |  |
| O2 | 0.598 0.359 0.920 | 1 |  |
| O3 | 0.150 0.412 0.763 | 1 |  |
| O4 | 0.828 0.587 0.237 | 1 |  |
| O5 | 0.045 0.309 0.079 | 1 |  |
| O6 | 0.268 0.025 0.920 | 1 |  |
| O7 | 0.821 0.077 0.761 | 1 |  |
| O8 | 0.470 0.265 0.234 | 1 |  |
| O9 | 0.717 0.970 0.078 | 1 |  |
| O10 | 0.932 0.693 0.919 | 1 |  |
| O11 | 0.481 0.748 0.760 | 1 |  |
| O12 | 0.189 0.912 0.234 | 1 |  |
| void 1 | 0.327 0.588 0.237 | 1 | 1.99 |
| void 2 | 0.432 0.691 0.923 | 1 | 1.99 |
| void 3 | 0.977 0.743 0.766 | 1 | 1.98 |
| void 4 | 0.323 0.077 0.766 | 1 | 1.98 |
| void 5 | 0.097 0.360 0.923 | 1 | 1.98 |
| void 6 | 0.761 0.025 0.924 | 1 | 1.98 |
| void 7 | 0.882 0.641 0.078 | 1 | 1.98 |
| void 8 | 0.538 0.307 0.080 | 1 | 1.96 |

Every vacancy, interstitial and antisite was first relaxed, shaken and neutral, in the potential PET-MAD, with the far atoms held, and the lowest site of each kind went on to DFT. Cations and anions were put on one another's sites only where their electronegativities are close. Such a potential knows no charge states, so a charged defect may prefer another site. The table gives the energy that it returned for each, in eV, with a star where the relaxation hadn't ended. The perfect supercell's was −615.615.

| Defect | Sites | Chosen |
|---|---|---|
| Li vacancy | Li1 −611.729; Li2 −610.517; Li3 −610.785; Li4 −611.476; Li5 −610.765; Li6 −610.594; Li7 −611.307; Li8 −611.611; Li9 −610.992; Li10 −611.066; Li11 −611.720; Li12 −611.031; Li13 −610.824; Li14 −611.456; Li15 −610.771; Li16 −610.273; Li17 −611.439; Li18 −611.856; Li19 −610.785; Li20 −611.078; Li21 −611.548; Li22 −610.531*; Li23 −610.959*; Li24 −611.255; Li25 −610.223; Li26 −610.599; Li27 −611.415; Li28 −611.657; Li29 −610.997; Li30 −610.980 | Li18 |
| Li interstitial | void 1 −618.012; void 2 −617.215; void 3 −616.885; void 4 −616.881; void 5 −617.280; void 6 −617.262; void 7 −617.482; void 8 −619.152 | void 8 |
| Li-on-H antisite | H1 −613.588; H2 −614.004*; H3 −613.213*; H4 −613.932*; H5 −614.068*; H6 −613.955; H7 −614.072*; H8 −614.007; H9 −613.232*; H10 −614.322; H11 −613.595; H12 −614.348 | H12 |
| H vacancy | H1 −609.352; H2 −610.060; H3 −609.287; H4 −609.742; H5 −609.379; H6 −609.747; H7 −609.391; H8 −610.061; H9 −609.288; H10 −610.023; H11 −609.344; H12 −610.035 | H8 |
| H interstitial | void 1 −616.350; void 2 −616.630; void 3 −616.861; void 4 −616.873; void 5 −616.643; void 6 −616.646; void 7 −616.574; void 8 −616.495 | void 4 |
| H-on-Li antisite | Li1 −615.870; Li2 −615.842*; Li3 −615.641; Li4 −615.868; Li5 −613.859*; Li6 −615.564; Li7 −615.838; Li8 −615.771; Li9 −615.756; Li10 −615.733; Li11 −615.808; Li12 −616.216; Li13 −615.885; Li14 −615.862; Li15 −616.205; Li16 −615.846; Li17 −615.851; Li18 −615.963; Li19 −615.821; Li20 −615.803; Li21 −615.931; Li22 −615.711; Li23 −615.355; Li24 −615.678; Li25 −615.546; Li26 −615.876; Li27 −615.844; Li28 −615.838; Li29 −615.823; Li30 −615.743 | Li12 |
| N vacancy | N1 −604.278; N2 −605.332; N3 −604.156; N4 −605.123*; N5 −604.134; N6 −601.685* | N2 |
| N interstitial | void 1 −620.357*; void 2 −619.606; void 3 −619.669; void 4 −619.907*; void 5 −620.054*; void 6 −620.003*; void 7 −620.069*; void 8 −620.266* | void 1 |
| N-on-O antisite | O1 −612.614; O2 −612.828; O3 −613.132; O4 −612.687; O5 −612.642; O6 −612.814; O7 −613.125; O8 −612.504; O9 −612.637; O10 −612.812; O11 −613.130; O12 −612.511 | O3 |
| O vacancy | O1 −603.549; O2 −603.201; O3 −602.935; O4 −604.238; O5 −603.789; O6 −603.217; O7 −602.906; O8 −604.382; O9 −603.801; O10 −603.167; O11 −602.896; O12 −604.394 | O12 |
| O interstitial | void 1 −618.573*; void 2 −618.940; void 3 −619.383; void 4 −619.425; void 5 −619.018; void 6 −619.009; void 7 −618.770; void 8 −618.613 | void 4 |
| O-on-N antisite | N1 −613.487; N2 −614.252; N3 −613.520; N4 −614.891*; N5 −613.494; N6 −614.256* | N4 |

Together these 152 relaxations took 13 min of wall time on 60 CPU cores.

### How a charged supercell is read

A charged supercell has a neutralising background, and its charge meets its own images. The correction is that of Kumagai and Oba: the energy of a point charge's lattice in the permittivity above is taken away, and so is q times the constant by which the potential at the far atoms differs from that point charge's. The scatter about that constant, to which strain, shifted layers and any carrier held far from the defect also add, goes into the error bar. One thing is added to their method. A host atom whose potential misses the far atoms' median by over 1.5 V, and five times their median miss, has usually changed its charge or its bonds. So it and its nearest neighbours aren't counted among the far atoms.

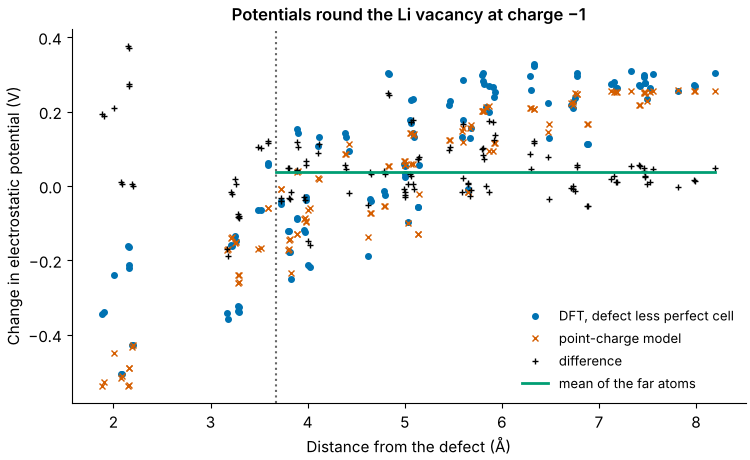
The change in potential at each atom round the Li vacancy at charge −1, against that of a screened point charge. Beyond the dotted line, at 3.68 Å, the difference averages 0.038 V and scatters by 0.069 V.

Each defect's orbitals are measured from the perfect supercell's highest filled level, 0.634 eV, after aligning the two cells' mean potentials. Those well inside its gap, which ends at 4.42 eV on this scale, are listed, with the last filled and first empty ones. That highest level isn't E_v, since the supercell's one k-point misses the true band edges. In the same functional those lie at 0.05 and 4.06 eV on this scale. Atoms are numbered as in each supercell.

An orbital spans 1/Σw² atoms, where w are its shares in the atoms' spheres. The perfect supercell's highest filled and lowest empty orbitals span 13.2 and 27.8. A carrier counts as gone to a band if its orbital spans over 40% as many atoms as that band's, and lies no more than 0.35 eV into the gap from it. If the orbital closely resembles the band's own, twice that depth is allowed. An orbital that spans at most 12 atoms, and is centred within 3.2 Å of the defect, always counts as the defect's own. So does one that is mostly on a single ion, or whose band's edge is itself a level of single ions.

### The defects, one by one

Each energy's error bar adds these in quadrature, in this order: its change with the second sampling of k, the charge times the scatter of the far atoms' potentials, and the energy that the optimiser still expected to gain, or that of the last three steps where a large force was left. The sum goes up to the next 0.01 eV, unless it's within 0.003 eV of the one below, and is never under 0.01 eV. In VASP's lines F is the free energy and E0 the energy without smearing, which is the one used, and the count of steps starts again whenever the program did. Each defect's first charges were guessed from its ions' nominal charges or valence electrons, and go up to three steps towards neutral or just past it. The cheaper defects at least got a further charge where the last had a half-filled level or lost a carrier to a band, and some a second start where two charges had relaxed to different structures. A transition level's error bar is found in the same way, from the difference of its two states' changes with k and from their other parts, over the change of charge.

The nominal charges, +1 for Li, +1 for H, −3 for N and −2 for O, balance the formula and choose the charges and dopants that are tried. They needn't be the ions' real ones.

#### The Li vacancy, on site Li18

##### Charge 0

VASP printed this energy after each step of the relaxation, in eV, and then these last iterations.

```
   1 F= -.63093779E+03 E0= -.63093360E+03  d E =-.838458E-02  mag=     1.0015
   1 F= -.63145895E+03 E0= -.63145576E+03  d E =-.631459E+03  mag=     1.0004
   2 F= -.63150574E+03 E0= -.63150320E+03  d E =-.631506E+03  mag=     1.0000
   3 F= -.63153766E+03 E0= -.63153649E+03  d E =-.631538E+03  mag=     0.9999
   4 F= -.63155582E+03 E0= -.63155578E+03  d E =-.631556E+03  mag=     1.0002
   5 F= -.63156050E+03 E0= -.63156047E+03  d E =-.631560E+03  mag=     1.0001
   6 F= -.63156669E+03 E0= -.63156664E+03  d E =-.631567E+03  mag=     0.9998
   7 F= -.63157059E+03 E0= -.63157052E+03  d E =-.631571E+03  mag=     0.9999
   8 F= -.63157355E+03 E0= -.63157345E+03  d E =-.631574E+03  mag=     1.0000
   9 F= -.63157659E+03 E0= -.63157641E+03  d E =-.631577E+03  mag=     1.0001
  10 F= -.63157792E+03 E0= -.63157769E+03  d E =-.631578E+03  mag=     1.0000
  11 F= -.63157897E+03 E0= -.63157866E+03  d E =-.631579E+03  mag=     0.9999
   1 F= -.63157988E+03 E0= -.63157936E+03  d E =-.104861E-02  mag=     1.0000

       N       E                     dE             d eps       ncg     rms          rms(c)
...
DAV:   2    -0.631593822911E+03    0.22894E-01   -0.21321E-01   688   0.133E+00    0.972E-01
DAV:   3    -0.631587413101E+03    0.64098E-02   -0.77086E-02   704   0.626E-01    0.845E-01
DAV:   4    -0.631582122414E+03    0.52907E-02   -0.44582E-02   744   0.507E-01    0.374E-01
DAV:   5    -0.631580042915E+03    0.20795E-02   -0.15038E-02   672   0.418E-01    0.200E-01
DAV:   6    -0.631580008917E+03    0.33997E-04   -0.55467E-03   696   0.198E-01    0.140E-01
DAV:   7    -0.631579879934E+03    0.12898E-03   -0.65442E-04   400   0.806E-02
   1 F= -.63157988E+03 E0= -.63157936E+03  d E =-.104861E-02  mag=     1.0000

  free  energy   TOTEN  =      -631.57987993 eV
  energy  without entropy=     -631.57883132  energy(sigma->0) =     -631.57935563
```

It started from PET-MAD's structure, with the bonds round one or two ions bent to hold the extra charge, slightly shaken. In 13 steps F fell by 0.64 eV, E0 ended at −631.5794 eV, and the largest force ended at 0.041 eV/Å. The cell's moment is 1.00 μB. The relaxation and the second sampling of k took 13 min of wall time on 16 CPU cores.

Its atoms are H 1 to 24, Li 25 to 83, N 84 to 95 and O 96 to 119. These are the relaxed atoms nearest to the defect, and any others that moved far or hold much spin, with the moments that VASP found in their spheres.

| Atom | From the defect (Å) | Offset x, y, z (Å) | Moved (Å) | Moment (μB) |
|---|---|---|---|---|
| H8 | 1.86 | −0.26 0.87 −1.62 | 0.27 | 0.00 |
| H14 | 1.87 | 0.28 −0.88 −1.63 | 0.25 | 0.00 |
| Li71 | 2.00 | 0.01 −0.01 2.00 | 0.27 | 0.00 |
| O118 | 2.08 | −1.23 −1.22 1.15 | 0.13 | 0.00 |
| O102 | 2.09 | 1.25 1.21 1.16 | 0.14 | 0.00 |
| Li35 | 2.15 | 0.03 2.15 0.04 | 0.19 | 0.00 |
| Li74 | 2.15 | −2.15 0.02 −0.08 | 0.17 | 0.00 |
| Li45 | 2.16 | 2.16 −0.03 −0.08 | 0.16 | 0.00 |
| Li55 | 2.16 | −0.02 −2.16 0.03 | 0.18 | 0.00 |
| N86 | 2.18 | −1.18 1.23 −1.36 | 0.13 | 0.00 |
| N88 | 2.20 | 1.20 −1.24 −1.37 | 0.14 | 0.00 |
| H10 | 3.15 | −1.36 1.93 −2.09 | 0.35 | 0.00 |
| H12 | 3.17 | 1.38 −1.94 −2.10 | 0.34 | 0.00 |
| Li77 | 3.21 | −2.31 −0.02 2.24 | 0.02 | 0.00 |

VASP's levels round the last filled one were these, in eV.

```
 spin component 1
 k-point     1 :       0.2300   -0.3130    0.4170
  band No.  band energies     occupation
    139       0.0219      1.00000
    140       0.0423      1.00000
    141       0.0689      1.00000
    142       0.0926      1.00000
    143       0.1577      1.00000
    144       0.1697      1.00000
    145       4.9401      0.00000
    146       5.8569      0.00000
    147       6.2604      0.00000
    148       6.5871      0.00000
    149       6.6049      0.00000
    150       6.6666      0.00000
 spin component 2
 k-point     1 :       0.2300   -0.3130    0.4170
  band No.  band energies     occupation
    138       0.0437      1.00000
    139       0.0794      1.00000
    140       0.1285      1.00000
    141       0.1348      1.00000
    142       0.1963      1.00000
    143       0.2546      0.98537
    144       0.3162      0.01463
    145       4.9603      0.00000
    146       5.8771      0.00000
    147       6.2733      0.00000
    148       6.5900      0.00000
    149       6.6184      0.00000
```

The mean potential at the atoms differs from the perfect cell's so that +0.071 eV is added to each, and the perfect cell's highest filled level, 0.634 eV, is taken away. The shares are from VASP's projections on the atoms.

| Spin | Band | Level (eV) | Filling | Atoms spanned | Largest shares |
|---|---|---|---|---|---|
| up | 144 | −0.39 | 1.00 | 32.6 | O115 5%, O101 4%, O104 4% |
| up | 145 | 4.38 | 0.00 | 25.9 | N90 8%, N84 7%, N91 7% |
| down | 143 | −0.31 | 0.99 | 14.4 | N91 15%, N85 11%, N87 10% |
| down | 144 | −0.25 | 0.01 | 19.6 | N85 11%, N95 8%, N91 8% |

The orbital that holds the hole, or part of it, spans 19.6 atoms and lies near the valence band's edge, so the hole has gone to the band. From this start the defect doesn't localise that carrier, so this isn't counted as a charge state of its own. The carrier is taken as free, which leaves out any weaker binding.

##### Charge −1

VASP printed this energy after each step of the relaxation, in eV, and then these last iterations.

```
   1 F= -.62992616E+03 E0= -.62992616E+03  d E =-.230636E-27
   1 F= -.63087762E+03 E0= -.63087762E+03  d E =-.630878E+03
   2 F= -.63108677E+03 E0= -.63108677E+03  d E =-.631087E+03
   3 F= -.63114717E+03 E0= -.63114717E+03  d E =-.631147E+03
   4 F= -.63118294E+03 E0= -.63118294E+03  d E =-.631183E+03
   5 F= -.63119805E+03 E0= -.63119805E+03  d E =-.631198E+03
   6 F= -.63120889E+03 E0= -.63120889E+03  d E =-.631209E+03
   7 F= -.63121303E+03 E0= -.63121303E+03  d E =-.631213E+03
   8 F= -.63121629E+03 E0= -.63121629E+03  d E =-.631216E+03
   9 F= -.63121882E+03 E0= -.63121882E+03  d E =-.631219E+03
  10 F= -.63122060E+03 E0= -.63122060E+03  d E =-.631221E+03
  11 F= -.63122168E+03 E0= -.63122168E+03  d E =-.631222E+03
   1 F= -.63122237E+03 E0= -.63122237E+03  d E =-.462750E-12

       N       E                     dE             d eps       ncg     rms          rms(c)
DAV:   1    -0.631233479490E+03   -0.63123E+03   -0.65079E-01   344   0.247E+00    0.654E-01
DAV:   2    -0.631226825866E+03    0.66536E-02   -0.32967E-02   328   0.534E-01    0.375E-01
DAV:   3    -0.631222229499E+03    0.45964E-02   -0.11617E-02   336   0.401E-01    0.113E-01
DAV:   4    -0.631222468442E+03   -0.23894E-03   -0.64262E-03   344   0.244E-01    0.938E-02
DAV:   5    -0.631222368097E+03    0.10035E-03   -0.44145E-04   200   0.759E-02
   1 F= -.63122237E+03 E0= -.63122237E+03  d E =-.462750E-12

  free  energy   TOTEN  =      -631.22236810 eV
  energy  without entropy=     -631.22236810  energy(sigma->0) =     -631.22236810
```

At this charge every ion could keep its nominal one. It started from the perfect crystal's positions, slightly shaken. In 13 steps F fell by 1.30 eV, E0 ended at −631.2224 eV, and the largest force ended at 0.031 eV/Å. Its electrons are even in number, and this run had no unpaired spins. The relaxation and the second sampling of k took 9 min of wall time on 16 CPU cores.

Its atoms are H 1 to 24, Li 25 to 83, N 84 to 95 and O 96 to 119. These are the relaxed atoms nearest to the defect, and any others that moved far.

| Atom | From the defect (Å) | Offset x, y, z (Å) | Moved (Å) |
|---|---|---|---|
| H8 | 1.88 | −0.27 0.87 −1.65 | 0.25 |
| H14 | 1.90 | 0.28 −0.89 −1.66 | 0.22 |
| Li71 | 2.00 | 0.01 −0.01 2.00 | 0.27 |
| O118 | 2.08 | −1.24 −1.22 1.14 | 0.13 |
| O102 | 2.08 | 1.25 1.21 1.15 | 0.14 |
| Li35 | 2.15 | 0.04 2.15 0.03 | 0.20 |
| Li74 | 2.16 | −2.16 0.01 −0.11 | 0.16 |
| Li55 | 2.16 | −0.03 −2.16 0.02 | 0.18 |
| Li45 | 2.16 | 2.16 −0.02 −0.10 | 0.16 |
| N86 | 2.19 | −1.19 1.24 −1.36 | 0.13 |
| N88 | 2.20 | 1.20 −1.25 −1.37 | 0.14 |
| H10 | 3.17 | −1.40 1.92 −2.10 | 0.33 |
| H12 | 3.18 | 1.42 −1.92 −2.10 | 0.31 |
| Li77 | 3.21 | −2.31 −0.02 2.23 | 0.02 |

VASP's levels round the last filled one were these, in eV.

```
 k-point     1 :       0.2300   -0.3130    0.4170
  band No.  band energies     occupation
    139       0.1457      2.00000
    140       0.1634      2.00000
    141       0.2519      2.00000
    142       0.2752      2.00000
    143       0.3461      2.00000
    144       0.4013      2.00000
    145       4.9870      0.00000
    146       5.8882      0.00000
    147       6.2692      0.00000
    148       6.4505      0.00000
    149       6.5806      0.00000
    150       6.6583      0.00000
```

The mean potential at the atoms differs from the perfect cell's so that +0.054 eV is added to each, and the perfect cell's highest filled level, 0.634 eV, is taken away. The shares are from VASP's projections on the atoms.

| Band | Level (eV) | Filling | Atoms spanned | Largest shares |
|---|---|---|---|---|
| 144 | −0.18 | 1.00 | 14.7 | N91 17%, N85 9%, O119 7% |
| 145 | 4.41 | 0.00 | 26.7 | N84 8%, N90 8%, N91 7% |

VASP's potentials at the atoms were these, in eV.

```
       1 -39.3132       2 -39.9455       3 -39.5376       4 -39.9113       5 -39.4381
       6 -39.8814       7 -39.3481       8 -39.6226       9 -39.5358      10 -39.5215
      11 -39.4222      12 -39.5260      13 -39.4118      14 -39.6198      15 -39.5043
      16 -39.8836      17 -39.3279      18 -39.9070      19 -39.4325      20 -39.9425
      21 -39.5009      22 -39.8352      23 -39.2957      24 -39.8460      25 -28.6477
      26 -27.7065      27 -27.8663      28 -28.3094      29 -28.1101      30 -27.5936
      31 -28.0187      32 -28.3094      33 -27.9905      34 -27.9825      35 -28.5356
      36 -28.4723      37 -27.8868      38 -28.1526      39 -28.1327      40 -27.8664
      41 -28.3444      42 -28.8399      43 -27.9133      44 -28.0821      45 -28.4110
      46 -27.7089      47 -27.5985      48 -28.0445      49 -27.8131      50 -27.6262
      51 -28.1396      52 -28.3386      53 -27.9705      54 -28.0075      55 -28.5408
      56 -27.6814      57 -27.8779      58 -28.1828      59 -28.1126      60 -27.6316
      61 -28.1144      62 -28.3206      63 -28.0355      64 -28.0121      65 -28.6403
      66 -28.4660      67 -27.8968      68 -28.2899      69 -28.1032      70 -27.8145
      71 -28.0501      72 -27.8875      73 -28.0646      74 -28.4034      75 -27.6379
      76 -27.6073      77 -28.0477      78 -27.8325      79 -27.5604      80 -28.0466
      81 -28.3550      82 -27.9333      83 -28.0144      84 -69.2317      85 -68.8332
      86 -69.0101      87 -68.7355      88 -69.0161      89 -68.8189      90 -69.2328
      91 -68.7709      92 -69.3494      93 -68.8106      94 -69.3588      95 -68.7224
      96 -75.3862      97 -75.5680      98 -75.6826      99 -75.2757     100 -75.3107
     101 -75.4753     102 -75.4409     103 -74.9845     104 -75.3153     105 -75.6013
     106 -75.7814     107 -74.9866     108 -75.3794     109 -75.5751     110 -75.8382
     111 -75.2534     112 -75.3351     113 -75.5756     114 -75.7711     115 -74.9810
     116 -75.2883     117 -75.5024     118 -75.4546     119 -74.9604
```

The point-charge model gives +0.235 eV for the images. Beyond 3.68 Å the 94 far atoms' potentials differ from the model's by +0.038 V, with a scatter of 0.069 V. So E_corr = 0.235 − (−1)(0.038) = +0.273 eV.

E_defect − E_perfect = −631.2224 − (−636.8939) = 5.672 eV.

With the second sampling of k the same atoms gave this.

```
   1 F= -.63141973E+03 E0= -.63141973E+03  d E =-.165467E-18
```

There the difference is −631.4197 − (−637.0867) = 5.667 eV. The error bar is √(0.005² + 0.069² + 0.001²), which is rounded to 0.07 eV.

Against the pure elements, with E_F = 0, E_f = 5.672 + (0.273) + (−2.321) + (−1)(−0.054) = 3.68 ± 0.07 eV. It becomes 3.68 + (−1.37) = 2.31 eV when O-rich and 3.68 + (−0.50) = 3.18 eV when O-poor.

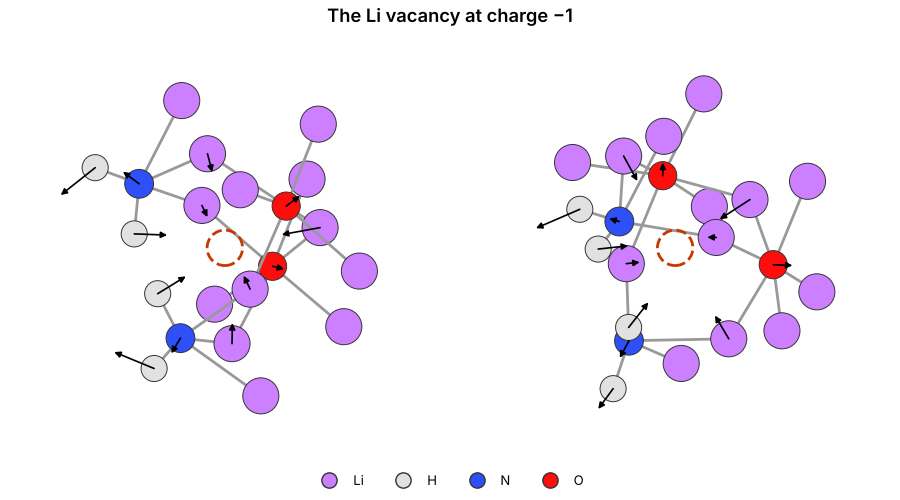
The relaxed atoms within 3.3 Å of the Li vacancy at charge −1, in two views. The dashed ring is the site that was emptied. An arrow starts at an atom's new place and shows the move that brought it there, 3 times enlarged, where that is over 0.1 Å.

##### Its transition levels

Only charge −1 counts as a state of its own, so no level is found.

#### The Li interstitial, from void 8

##### Charge +1

VASP printed this energy after each step of the relaxation, in eV, and then these last iterations.

```
   1 F= -.64315770E+03 E0= -.64315770E+03  d E =-.328976E-12
   1 F= -.64328691E+03 E0= -.64328691E+03  d E =-.643287E+03
   2 F= -.64335970E+03 E0= -.64335970E+03  d E =-.643360E+03
   3 F= -.64338809E+03 E0= -.64338809E+03  d E =-.643388E+03
   4 F= -.64340409E+03 E0= -.64340409E+03  d E =-.643404E+03
   5 F= -.64341326E+03 E0= -.64341326E+03  d E =-.643413E+03
   6 F= -.64341740E+03 E0= -.64341740E+03  d E =-.643417E+03
   7 F= -.64342188E+03 E0= -.64342188E+03  d E =-.643422E+03
   8 F= -.64342336E+03 E0= -.64342336E+03  d E =-.643423E+03
   9 F= -.64342489E+03 E0= -.64342489E+03  d E =-.643425E+03
  10 F= -.64342540E+03 E0= -.64342540E+03  d E =-.643425E+03
   1 F= -.64342582E+03 E0= -.64342582E+03  d E =-.188715E-28

       N       E                     dE             d eps       ncg     rms          rms(c)
DAV:   1    -0.643432011540E+03   -0.64343E+03   -0.24000E-01   336   0.167E+00    0.383E-01
DAV:   2    -0.643429210329E+03    0.28012E-02   -0.24519E-02   336   0.454E-01    0.249E-01
DAV:   3    -0.643426570719E+03    0.26396E-02   -0.33736E-03   336   0.298E-01    0.117E-01
DAV:   4    -0.643425884072E+03    0.68665E-03   -0.64872E-03   400   0.337E-01    0.733E-02
DAV:   5    -0.643425817603E+03    0.66469E-04   -0.15888E-03   312   0.125E-01
   1 F= -.64342582E+03 E0= -.64342582E+03  d E =-.188715E-28

  free  energy   TOTEN  =      -643.42581760 eV
  energy  without entropy=     -643.42581760  energy(sigma->0) =     -643.42581760
```

At this charge every ion could keep its nominal one. It started from PET-MAD's structure, slightly shaken. In 12 steps F fell by 0.27 eV, E0 ended at −643.4258 eV, and the largest force ended at 0.027 eV/Å. Its electrons are even in number, and this run had no unpaired spins. The relaxation and the second sampling of k took 8 min of wall time on 16 CPU cores.

Its atoms are H 1 to 24, Li 25 to 85, N 86 to 97 and O 98 to 121. These are the relaxed atoms nearest to the defect, and any others that moved far.

| Atom | From the defect (Å) | Offset x, y, z (Å) | Moved (Å) |
|---|---|---|---|
| Li85 (the defect's) | 0.00 | 0.00 0.00 0.00 |  |
| O102 | 1.99 | 1.13 1.17 −1.14 | 0.02 |
| O106 | 1.99 | −1.13 −1.17 −1.14 | 0.02 |
| O121 | 2.01 | 1.16 −1.14 1.18 | 0.15 |
| O117 | 2.02 | −1.17 1.14 1.18 | 0.14 |
| Li70 | 2.24 | 0.00 0.00 2.24 | 1.90 |
| Li73 | 2.26 | 0.00 0.00 −2.26 | 0.14 |
| Li47 | 2.31 | 2.31 0.04 0.03 | 0.04 |
| Li77 | 2.31 | −2.31 −0.04 0.03 | 0.04 |
| Li67 | 2.33 | −0.03 2.33 0.00 | 0.04 |
| Li57 | 2.34 | 0.03 −2.33 −0.01 | 0.05 |
| Li74 | 3.22 | −2.32 0.00 −2.23 | 0.01 |
| Li44 | 3.22 | 2.32 0.00 −2.24 | 0.01 |
| Li29 | 3.24 | 0.05 −2.34 2.23 | 0.18 |
| H5 | 4.19 | −0.25 −1.09 4.04 | 0.30 |
| H19 | 4.19 | 0.24 1.10 4.04 | 0.31 |
| H13 | 4.76 | 1.60 1.94 4.05 | 0.34 |
| H11 | 4.76 | −1.60 −1.94 4.05 | 0.34 |

VASP's levels round the last filled one were these, in eV.

```
 k-point     1 :       0.2300   -0.3130    0.4170
  band No.  band energies     occupation
    139       0.2322      2.00000
    140       0.2986      2.00000
    141       0.3237      2.00000
    142       0.3898      2.00000
    143       0.4053      2.00000
    144       0.4786      2.00000
    145       5.1065      0.00000
    146       6.0303      0.00000
    147       6.3610      0.00000
    148       6.5097      0.00000
    149       6.5403      0.00000
    150       6.7545      0.00000
```

The mean potential at the atoms differs from the perfect cell's so that −0.055 eV is added to each, and the perfect cell's highest filled level, 0.634 eV, is taken away. The shares are from VASP's projections on the atoms.

| Band | Level (eV) | Filling | Atoms spanned | Largest shares |
|---|---|---|---|---|
| 144 | −0.21 | 1.00 | 13.2 | N87 20%, O105 9%, O109 9% |
| 145 | 4.42 | 0.00 | 28.6 | N86 7%, N92 7%, N93 6% |

VASP's potentials at the atoms were these, in eV.

```
       1 -39.2382       2 -39.9238       3 -39.2600       4 -39.6891       5 -39.5749
       6 -39.6912       7 -39.2703       8 -39.7648       9 -39.2586      10 -39.6829
      11 -39.4381      12 -39.6797      13 -39.4409      14 -39.7632      15 -39.3860
      16 -39.6972      17 -39.2675      18 -39.6935      19 -39.5770      20 -39.9184
      21 -39.3811      22 -39.6978      23 -39.2385      24 -39.7085      25 -28.4230
      26 -27.6697      27 -27.5495      28 -28.0152      29 -28.0107      30 -27.5087
      31 -27.9299      32 -28.3698      33 -27.6995      34 -27.7292      35 -28.4198
      36 -28.4683      37 -27.5626      38 -27.9956      39 -27.9097      40 -27.5668
      41 -28.0404      42 -28.7382      43 -27.6247      44 -27.7411      45 -28.3304
      46 -27.6705      47 -27.4706      48 -27.9141      49 -27.7970      50 -27.5132
      51 -27.9927      52 -28.3652      53 -27.6943      54 -27.7036      55 -28.4241
      56 -27.7695      57 -27.7375      58 -28.0156      59 -27.9038      60 -27.5091
      61 -27.9836      62 -28.3408      63 -27.7301      64 -27.7061      65 -28.4189
      66 -28.4686      67 -27.7452      68 -28.0032      69 -28.0145      70 -28.2409
      71 -27.9890      72 -28.7136      73 -27.6989      74 -27.7448      75 -28.3322
      76 -27.7636      77 -27.4728      78 -27.9218      79 -27.8012      80 -27.5069
      81 -27.9456      82 -28.3732      83 -27.7218      84 -27.6816      85 -27.6944
      86 -69.1053      87 -68.6667      88 -69.2309      89 -68.6861      90 -69.2297
      91 -68.9602      92 -69.1109      93 -68.7339      94 -69.2861      95 -68.9614
      96 -69.2960      97 -68.6876      98 -75.0927      99 -75.2885     100 -75.6307
     101 -75.1523     102 -75.1191     103 -75.2963     104 -75.6337     105 -74.8328
     106 -75.1151     107 -75.3020     108 -75.6614     109 -74.8308     110 -75.1250
     111 -75.3115     112 -75.6171     113 -75.1497     114 -75.0308     115 -75.2783
     116 -75.6604     117 -75.1623     118 -75.0240     119 -75.2992     120 -75.6450
     121 -75.1601
```

The point-charge model gives +0.235 eV for the images. Beyond 3.68 Å the 98 far atoms' potentials differ from the model's by +0.007 V, with a scatter of 0.176 V. So E_corr = 0.235 − (+1)(0.007) = +0.228 eV.

E_defect − E_perfect = −643.4258 − (−636.8939) = −6.532 eV.

With the second sampling of k the same atoms gave this.

```
   1 F= -.64362427E+03 E0= -.64362427E+03  d E =-.286206E-30
```

There the difference is −643.6243 − (−637.0867) = −6.538 eV. The error bar is √(0.006² + 0.176² + 0.002²), which is rounded to 0.18 eV.

Against the pure elements, with E_F = 0, E_f = −6.532 + (0.228) − (−2.321) + (+1)(−0.054) = −4.04 ± 0.18 eV. It becomes −4.04 − (−1.37) = −2.67 eV when O-rich and −4.04 − (−0.50) = −3.54 eV when O-poor.

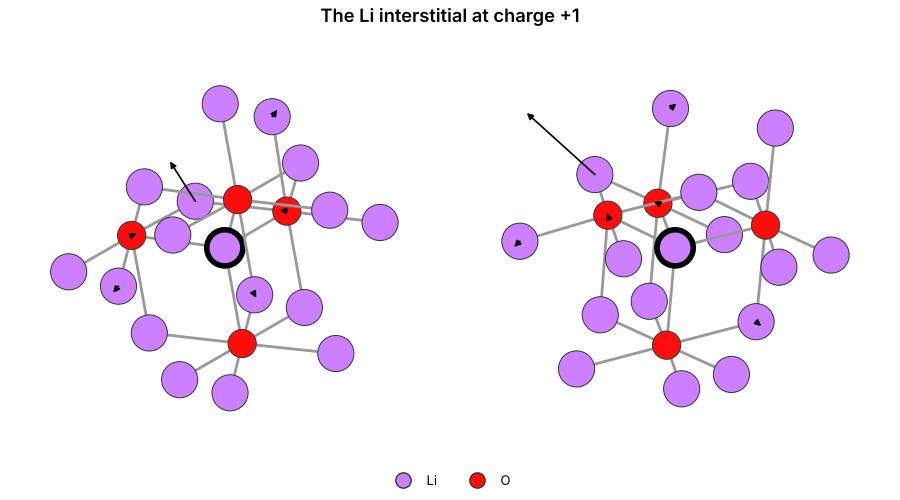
The relaxed atoms within 3.3 Å of the Li interstitial at charge +1, in two views. The defect's own atom has a thick black ring. An arrow starts at an atom's new place and shows the move that brought it there, at true scale, where that is over 0.1 Å.

##### Charge 0

VASP printed this energy after each step of the relaxation, in eV, and then these last iterations.

```
   1 F= -.63749812E+03 E0= -.63749812E+03  d E =-.312377E-14  mag=     1.0022
   1 F= -.63800259E+03 E0= -.63800259E+03  d E =-.638003E+03  mag=     1.0014
   2 F= -.63830052E+03 E0= -.63830052E+03  d E =-.638301E+03  mag=     1.0000
   3 F= -.63834491E+03 E0= -.63834491E+03  d E =-.638345E+03  mag=     0.9998
   4 F= -.63837763E+03 E0= -.63837763E+03  d E =-.638378E+03  mag=     1.0004
   5 F= -.63838168E+03 E0= -.63838168E+03  d E =-.638382E+03  mag=     1.0001
   6 F= -.63838515E+03 E0= -.63838515E+03  d E =-.638385E+03  mag=     0.9998
   1 F= -.63838628E+03 E0= -.63838628E+03  d E =-.229930E-21  mag=     1.0000

       N       E                     dE             d eps       ncg     rms          rms(c)
DAV:   1    -0.638392807285E+03   -0.63839E+03   -0.34781E-01   704   0.174E+00    0.451E-01
DAV:   2    -0.638389077814E+03    0.37295E-02   -0.23549E-02   672   0.435E-01    0.278E-01
DAV:   3    -0.638386463986E+03    0.26138E-02   -0.78424E-03   768   0.346E-01    0.105E-01
DAV:   4    -0.638386438290E+03    0.25695E-04   -0.40670E-03   720   0.200E-01    0.910E-02
DAV:   5    -0.638386282835E+03    0.15546E-03   -0.10764E-03   624   0.102E-01
   1 F= -.63838628E+03 E0= -.63838628E+03  d E =-.229930E-21  mag=     1.0000

  free  energy   TOTEN  =      -638.38628284 eV
  energy  without entropy=     -638.38628284  energy(sigma->0) =     -638.38628284
```

It started from PET-MAD's structure, with the bonds round one or two ions bent to hold the extra charge, slightly shaken. In 8 steps F fell by 0.89 eV, E0 ended at −638.3863 eV, and the largest force ended at 0.033 eV/Å. The cell's moment is 1.00 μB. The relaxation and the second sampling of k took 10 min of wall time on 16 CPU cores.

Its atoms are H 1 to 24, Li 25 to 85, N 86 to 97 and O 98 to 121. These are the relaxed atoms nearest to the defect, and any others that moved far or hold much spin, with the moments that VASP found in their spheres.

| Atom | From the defect (Å) | Offset x, y, z (Å) | Moved (Å) | Moment (μB) |
|---|---|---|---|---|
| Li85 (the defect's) | 0.00 | 0.00 0.00 0.00 |  | 0.00 |
| O106 | 1.98 | −1.13 −1.17 −1.14 | 0.03 | 0.00 |
| O102 | 1.98 | 1.13 1.17 −1.13 | 0.04 | 0.00 |
| O121 | 2.00 | 1.16 −1.14 1.16 | 0.14 | 0.00 |
| O117 | 2.00 | −1.16 1.15 1.16 | 0.13 | 0.00 |
| Li70 | 2.23 | 0.00 0.00 2.23 | 1.85 | 0.00 |
| Li73 | 2.24 | 0.00 0.00 −2.24 | 0.15 | 0.00 |
| Li77 | 2.30 | −2.30 −0.03 0.05 | 0.03 | 0.00 |
| Li47 | 2.30 | 2.30 0.03 0.05 | 0.04 | 0.00 |
| Li57 | 2.33 | 0.03 −2.33 0.01 | 0.04 | 0.00 |
| Li67 | 2.33 | −0.03 2.33 0.02 | 0.04 | 0.00 |
| Li74 | 3.20 | −2.32 0.00 −2.21 | 0.02 | 0.00 |
| Li44 | 3.21 | 2.32 0.00 −2.21 | 0.01 | 0.00 |
| Li64 | 3.23 | −0.02 2.33 −2.24 | 0.02 | 0.00 |
| H13 | 4.75 | 1.54 1.93 4.06 | 0.31 | 0.00 |
| H11 | 4.75 | −1.53 −1.93 4.07 | 0.31 | 0.00 |

VASP's levels round the last filled one were these, in eV.

```
 spin component 1
 k-point     1 :       0.2300   -0.3130    0.4170
  band No.  band energies     occupation
    140       0.1977      1.00000
    141       0.2740      1.00000
    142       0.3208      1.00000
    143       0.5400      1.00000
    144       0.6046      1.00000
    145       4.9589      1.00000
    146       5.8400      0.00000
    147       6.2675      0.00000
    148       6.4470      0.00000
    149       6.5038      0.00000
    150       6.6699      0.00000
    151       6.7660      0.00000
 spin component 2
 k-point     1 :       0.2300   -0.3130    0.4170
  band No.  band energies     occupation
    139       0.1358      1.00000
    140       0.2059      1.00000
    141       0.2935      1.00000
    142       0.3382      1.00000
    143       0.5709      1.00000
    144       0.6352      1.00000
    145       5.2407      0.00000
    146       6.1406      0.00000
    147       6.4473      0.00000
    148       6.4630      0.00000
    149       6.5762      0.00000
    150       6.7594      0.00000
```

The mean potential at the atoms differs from the perfect cell's so that −0.089 eV is added to each, and the perfect cell's highest filled level, 0.634 eV, is taken away. The shares are from VASP's projections on the atoms.

| Spin | Band | Level (eV) | Filling | Atoms spanned | Largest shares |
|---|---|---|---|---|---|
| up | 145 | 4.24 | 1.00 | 25.9 | N86 7%, N92 7%, N93 7% |
| up | 146 | 5.12 | 0.00 | 21.8 | N87 9%, N86 9%, N92 9% |
| down | 144 | −0.09 | 1.00 | 4.1 | N87 48%, N89 7%, N97 7% |
| down | 145 | 4.52 | 0.00 | 28.7 | N86 7%, N92 7%, N93 6% |

The orbital that holds the electron, or part of it, spans 25.9 atoms and lies near the conduction band's edge, so the electron has gone to the band. From this start the defect doesn't localise that carrier, so this isn't counted as a charge state of its own. The carrier is taken as free, which leaves out any weaker binding.

##### Its transition levels

Only charge +1 counts as a state of its own, so no level is found.

#### The Li-on-H antisite, on site H12

##### Charge 0

VASP printed this energy after each step of the relaxation, in eV, and then these last iterations.

```
   1 F= -.63594102E+03 E0= -.63594102E+03  d E =-.145972E-15
   1 F= -.63612056E+03 E0= -.63612056E+03  d E =-.636121E+03
   2 F= -.63614127E+03 E0= -.63614127E+03  d E =-.636141E+03
   3 F= -.63615351E+03 E0= -.63615351E+03  d E =-.636154E+03
   4 F= -.63615817E+03 E0= -.63615817E+03  d E =-.636158E+03
   5 F= -.63616521E+03 E0= -.63616521E+03  d E =-.636165E+03
   6 F= -.63616918E+03 E0= -.63616918E+03  d E =-.636169E+03
   7 F= -.63617844E+03 E0= -.63617844E+03  d E =-.636178E+03
   8 F= -.63618744E+03 E0= -.63618744E+03  d E =-.636187E+03
   9 F= -.63619836E+03 E0= -.63619836E+03  d E =-.636198E+03
  10 F= -.63619538E+03 E0= -.63619538E+03  d E =-.636195E+03
  11 F= -.63621346E+03 E0= -.63621346E+03  d E =-.636213E+03
  12 F= -.63621820E+03 E0= -.63621820E+03  d E =-.636218E+03
  13 F= -.63621889E+03 E0= -.63621889E+03  d E =-.636219E+03
  14 F= -.63622716E+03 E0= -.63622716E+03  d E =-.636227E+03
  15 F= -.63622912E+03 E0= -.63622912E+03  d E =-.636229E+03
  16 F= -.63623185E+03 E0= -.63623185E+03  d E =-.636232E+03
  17 F= -.63623376E+03 E0= -.63623376E+03  d E =-.636234E+03
  18 F= -.63623482E+03 E0= -.63623482E+03  d E =-.636235E+03
   1 F= -.63623656E+03 E0= -.63623656E+03  d E =-.238669E-14

       N       E                     dE             d eps       ncg     rms          rms(c)
DAV:   1    -0.636275043358E+03   -0.63628E+03   -0.27843E+00   336   0.497E+00    0.135E+00
DAV:   2    -0.636252398232E+03    0.22645E-01   -0.13174E-01   328   0.105E+00    0.781E-01
DAV:   3    -0.636235844229E+03    0.16554E-01   -0.43446E-02   336   0.819E-01    0.238E-01
DAV:   4    -0.636237036067E+03   -0.11918E-02   -0.24641E-02   344   0.486E-01    0.204E-01
DAV:   5    -0.636236562625E+03    0.47344E-03   -0.34794E-03   328   0.188E-01    0.910E-02
DAV:   6    -0.636236561569E+03    0.10564E-05   -0.13154E-03   320   0.926E-02
   1 F= -.63623656E+03 E0= -.63623656E+03  d E =-.238669E-14

  free  energy   TOTEN  =      -636.23656157 eV
  energy  without entropy=     -636.23656157  energy(sigma->0) =     -636.23656157
```

At this charge every ion could keep its nominal one. It started from PET-MAD's structure, slightly shaken. In 20 steps F fell by 0.30 eV, E0 ended at −636.2366 eV, and the largest force ended at 0.062 eV/Å. Its electrons are even in number, and this run had no unpaired spins. The relaxation and the second sampling of k took 11 min of wall time on 16 CPU cores.

Its atoms are H 1 to 23, Li 24 to 84, N 85 to 96 and O 97 to 120. These are the relaxed atoms nearest to the defect, and any others that moved far.

| Atom | From the defect (Å) | Offset x, y, z (Å) | Moved (Å) |
|---|---|---|---|
| Li54 (the defect's) | 0.00 | 0.00 0.00 0.00 | 1.07 |
| N95 | 2.05 | −1.00 1.17 1.36 | 0.07 |
| N92 | 2.12 | −0.97 −1.18 −1.47 | 0.11 |
| N96 | 2.15 | 1.20 1.15 −1.35 | 0.08 |
| H23 | 2.24 | 1.96 0.62 −0.90 | 0.90 |
| H15 | 2.26 | −1.83 −0.84 −1.02 | 0.14 |
| N91 | 2.26 | 1.35 −1.18 1.38 | 0.10 |
| H2 | 2.29 | −1.81 1.21 0.73 | 0.17 |
| H18 | 2.36 | 0.98 −1.97 0.84 | 0.40 |
| Li35 | 2.36 | 0.05 2.36 −0.01 | 0.18 |
| H16 | 2.38 | 2.09 −0.82 0.78 | 0.25 |
| H21 | 2.40 | −0.81 −2.05 −0.96 | 0.80 |
| Li82 | 2.50 | 0.10 0.03 2.49 | 0.13 |
| Li76 | 2.70 | 0.17 −0.06 −2.69 | 0.07 |
| H17 | 3.11 | 1.72 1.97 −1.68 | 0.88 |
| H3 | 3.30 | 2.80 −1.46 −0.96 | 0.60 |
| H9 | 4.56 | 4.34 −1.11 −0.89 | 0.36 |

VASP's levels round the last filled one were these, in eV.

```
 k-point     1 :       0.2300   -0.3130    0.4170
  band No.  band energies     occupation
    139       0.3280      2.00000
    140       0.3554      2.00000
    141       0.3989      2.00000
    142       0.4561      2.00000
    143       0.8345      2.00000
    144       1.0163      2.00000
    145       5.1032      0.00000
    146       6.0520      0.00000
    147       6.3194      0.00000
    148       6.4624      0.00000
    149       6.6168      0.00000
    150       6.6650      0.00000
```

The mean potential at the atoms differs from the perfect cell's so that −0.038 eV is added to each, and the perfect cell's highest filled level, 0.634 eV, is taken away. The shares are from VASP's projections on the atoms.

| Band | Level (eV) | Filling | Atoms spanned | Largest shares |
|---|---|---|---|---|
| 143 | 0.16 | 1.00 | 2.5 | N95 63%, Li41 5%, N96 5% |
| 144 | 0.34 | 1.00 | 2.2 | N95 67%, N87 4%, Li75 3% |
| 145 | 4.43 | 0.00 | 26.8 | N86 9%, N91 7%, N85 7% |

E_defect − E_perfect = −636.2366 − (−636.8939) = 0.657 eV.

With the second sampling of k the same atoms gave this.

```
   1 F= -.63644086E+03 E0= -.63644086E+03  d E =-.745627E-11
```

There the difference is −636.4409 − (−637.0867) = 0.646 eV. The error bar is √(0.011² + 0.001²), which is rounded to 0.01 eV.

Against the pure elements, with E_F = 0, E_f = 0.657 − (−2.321) + (−3.410) = −0.43 ± 0.01 eV. It becomes −0.43 − (−1.37) + (−0.47) = 0.47 eV when O-rich and −0.43 − (−0.50) + (−0.41) = −0.34 eV when O-poor.

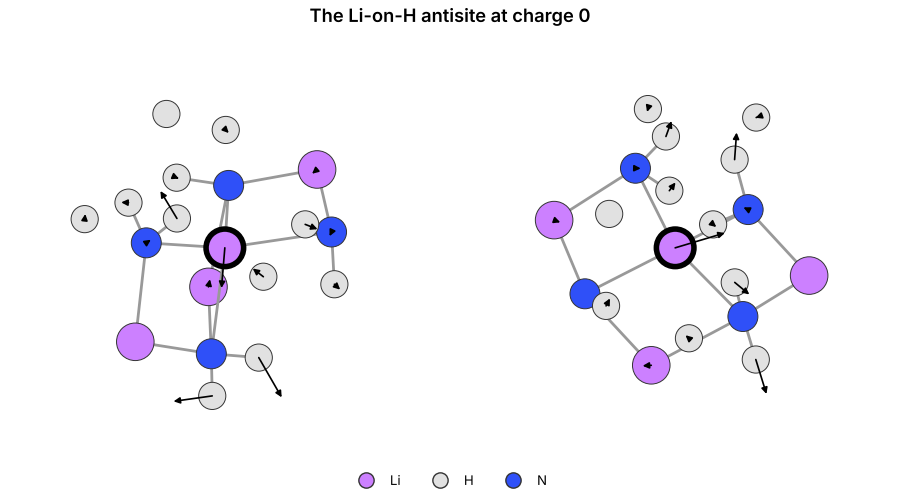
The relaxed atoms within 3.2 Å of the Li-on-H antisite at charge 0, in two views. The defect's own atom has a thick black ring. An arrow starts at an atom's new place and shows the move that brought it there, at true scale, where that is over 0.1 Å.

##### Its transition levels

Only charge 0 counts as a state of its own, so no level is found.

#### The H vacancy, on site H8

##### Charge +1

VASP printed this energy after each step of the relaxation, in eV, and then these last iterations.

```
   1 F= -.63039137E+03 E0= -.63039121E+03  d E =-.306161E-03  mag=     2.0000
   1 F= -.63145745E+03 E0= -.63145743E+03  d E =-.631457E+03  mag=     2.0000
   2 F= -.63156468E+03 E0= -.63156466E+03  d E =-.631565E+03  mag=     2.0000
   3 F= -.63164905E+03 E0= -.63164903E+03  d E =-.631649E+03  mag=     2.0000
   4 F= -.63168665E+03 E0= -.63168663E+03  d E =-.631687E+03  mag=     2.0000
   5 F= -.63171119E+03 E0= -.63171117E+03  d E =-.631711E+03  mag=     2.0000
   6 F= -.63172282E+03 E0= -.63172280E+03  d E =-.631723E+03  mag=     2.0000
   7 F= -.63173214E+03 E0= -.63173212E+03  d E =-.631732E+03  mag=     2.0000
   8 F= -.63173919E+03 E0= -.63173917E+03  d E =-.631739E+03  mag=     2.0000
   9 F= -.63174220E+03 E0= -.63174216E+03  d E =-.631742E+03  mag=     2.0000
  10 F= -.63174810E+03 E0= -.63174806E+03  d E =-.631748E+03  mag=     2.0000
  11 F= -.63175357E+03 E0= -.63175353E+03  d E =-.631754E+03  mag=     2.0000
  12 F= -.63175749E+03 E0= -.63175743E+03  d E =-.631757E+03  mag=     2.0000
  13 F= -.63168033E+03 E0= -.63167968E+03  d E =-.631680E+03  mag=     2.0000
  14 F= -.63176000E+03 E0= -.63175988E+03  d E =-.631760E+03  mag=     2.0000
  15 F= -.63175707E+03 E0= -.63175676E+03  d E =-.631757E+03  mag=     2.0000
  16 F= -.63176208E+03 E0= -.63176190E+03  d E =-.631762E+03  mag=     2.0000
  17 F= -.63175491E+03 E0= -.63175482E+03  d E =-.631755E+03  mag=     2.0000
  18 F= -.63176404E+03 E0= -.63176389E+03  d E =-.631764E+03  mag=     2.0000
  19 F= -.63164141E+03 E0= -.63164018E+03  d E =-.631641E+03  mag=     2.0000
  20 F= -.63176200E+03 E0= -.63176170E+03  d E =-.631762E+03  mag=     2.0000
  21 F= -.63176171E+03 E0= -.63176134E+03  d E =-.631762E+03  mag=     2.0000
   1 F= -.63176266E+03 E0= -.63176227E+03  d E =-.792474E-03  mag=     2.0000

       N       E                     dE             d eps       ncg     rms          rms(c)
DAV:   1    -0.631762682339E+03   -0.63176E+03   -0.49165E-04   324   0.342E-02    0.101E-01
DAV:   2    -0.631762673241E+03    0.90986E-05   -0.41317E-05   324   0.164E-02    0.963E-02
DAV:   3    -0.631762664949E+03    0.82915E-05   -0.11333E-05   324   0.653E-03
   1 F= -.63176266E+03 E0= -.63176227E+03  d E =-.792474E-03  mag=     2.0000

  free  energy   TOTEN  =      -631.76266495 eV
  energy  without entropy=     -631.76187248  energy(sigma->0) =     -631.76226871
```

It started from the perfect crystal's positions, with the bonds round one or two ions bent to hold the extra charge, slightly shaken. In 23 steps F fell by 1.37 eV, E0 ended at −631.7623 eV, and the largest force ended at 0.094 eV/Å. The cell's moment is 2.00 μB. The relaxation and the second sampling of k took 38 min of wall time on 16 CPU cores.

Its atoms are H 1 to 23, Li 24 to 83, N 84 to 95 and O 96 to 119. These are the relaxed atoms nearest to the defect, and any others that moved far or hold much spin, with the moments that VASP found in their spheres.

| Atom | From the defect (Å) | Offset x, y, z (Å) | Moved (Å) | Moment (μB) |
|---|---|---|---|---|
| N92 | 1.09 | −0.90 0.18 0.59 | 0.08 | 0.56 |
| H21 | 1.11 | −0.77 0.76 −0.25 | 0.61 | −0.01 |
| H2 | 1.89 | 0.61 −1.79 0.01 | 0.15 | 0.00 |
| H19 | 1.92 | 0.58 0.02 −1.83 | 0.19 | 0.00 |
| H18 | 2.10 | 0.93 1.89 0.04 | 0.13 | 0.00 |
| Li41 | 2.12 | 0.29 −0.98 1.86 | 0.01 | 0.01 |
| Li64 | 2.34 | 0.29 1.37 1.88 | 0.04 | −0.01 |
| Li65 | 2.40 | −2.01 −0.99 −0.87 | 0.05 | 0.00 |
| H13 | 2.53 | 1.84 0.94 −1.46 | 0.19 | 0.00 |
| N94 | 2.61 | 1.40 −2.13 0.57 | 0.03 | 0.01 |
| N93 | 2.65 | 1.52 0.25 −2.15 | 0.04 | 0.08 |
| H5 | 2.73 | 0.07 −1.80 −2.05 | 0.09 | 0.00 |
| Li44 | 2.86 | −2.04 −0.99 1.75 | 0.04 | 0.00 |
| Li35 | 2.93 | 2.62 −0.98 −0.85 | 0.07 | 0.00 |
| N91 | 3.52 | −0.83 2.49 −2.33 | 0.03 | 0.11 |

VASP's levels round the last filled one were these, in eV.

```
 spin component 1
 k-point     1 :       0.2300   -0.3130    0.4170
  band No.  band energies     occupation
    139       0.1723      1.00000
    140       0.1802      1.00000
    141       0.1968      1.00000
    142       0.2748      1.00000
    143       0.2972      1.00000
    144       0.3348      1.00000
    145       4.9980      0.00000
    146       5.9147      0.00000
    147       6.2930      0.00000
    148       6.4110      0.00000
    149       6.5541      0.00000
    150       6.6819      0.00000
 spin component 2
 k-point     1 :       0.2300   -0.3130    0.4170
  band No.  band energies     occupation
    137       0.2097      1.00000
    138       0.2668      1.00000
    139       0.2710      1.00000
    140       0.3302      1.00000
    141       0.3576      1.00000
    142       0.4539      0.98941
    143       0.5191      0.01059
    144       1.6173      0.00000
    145       5.0622      0.00000
    146       5.9598      0.00000
    147       6.3514      0.00000
    148       6.4252      0.00000
```

The mean potential at the atoms differs from the perfect cell's so that +0.038 eV is added to each, and the perfect cell's highest filled level, 0.634 eV, is taken away. The shares are from VASP's projections on the atoms.

| Spin | Band | Level (eV) | Filling | Atoms spanned | Largest shares |
|---|---|---|---|---|---|
| up | 144 | −0.26 | 1.00 | 18.8 | O103 11%, O107 11%, O99 8% |
| up | 145 | 4.40 | 0.00 | 26.7 | N90 8%, N85 7%, N91 7% |
| down | 142 | −0.14 | 0.99 | 12.8 | N85 18%, N91 13%, N87 7% |
| down | 143 | −0.08 | 0.01 | 16.8 | N91 12%, N85 9%, N93 9% |
| down | 144 | 1.02 | 0.00 | 2 | N92 71%, N84 5%, Li61 5% |

The orbital that holds the hole, or part of it, spans 16.8 atoms and lies near the valence band's edge, so the hole has gone to the band. From this start the defect doesn't localise that carrier, so this isn't counted as a charge state of its own. The carrier is taken as free, which leaves out any weaker binding.

##### Charge 0

VASP printed this energy after each step of the relaxation, in eV, and then these last iterations.

```
   1 F= -.63013980E+03 E0= -.63013979E+03  d E =-.297068E-04  mag=     0.9999
   1 F= -.63082785E+03 E0= -.63082785E+03  d E =-.630828E+03  mag=     1.0046
   2 F= -.63102021E+03 E0= -.63102021E+03  d E =-.631020E+03  mag=     0.9997
   3 F= -.63113108E+03 E0= -.63113108E+03  d E =-.631131E+03  mag=     0.9996
   4 F= -.63117269E+03 E0= -.63117269E+03  d E =-.631173E+03  mag=     1.0030
   5 F= -.63118227E+03 E0= -.63118227E+03  d E =-.631182E+03  mag=     0.9958
   6 F= -.63119004E+03 E0= -.63119004E+03  d E =-.631190E+03  mag=     0.9913
   7 F= -.63119336E+03 E0= -.63119336E+03  d E =-.631193E+03  mag=     0.9990
   8 F= -.63119585E+03 E0= -.63119585E+03  d E =-.631196E+03  mag=     1.0003
   9 F= -.63119906E+03 E0= -.63119906E+03  d E =-.631199E+03  mag=     1.0001
  10 F= -.63119987E+03 E0= -.63119987E+03  d E =-.631200E+03  mag=     0.9998
   1 F= -.63120096E+03 E0= -.63120096E+03  d E =-.542418E-29  mag=     1.0000

       N       E                     dE             d eps       ncg     rms          rms(c)
DAV:   1    -0.631210706569E+03   -0.63121E+03   -0.67929E-01   688   0.251E+00    0.646E-01
DAV:   2    -0.631205314817E+03    0.53918E-02   -0.33921E-02   656   0.547E-01    0.378E-01
DAV:   3    -0.631200977981E+03    0.43368E-02   -0.11178E-02   672   0.404E-01    0.109E-01
DAV:   4    -0.631201135729E+03   -0.15775E-03   -0.54587E-03   672   0.224E-01    0.963E-02
DAV:   5    -0.631200960259E+03    0.17547E-03   -0.10438E-03   592   0.102E-01
   1 F= -.63120096E+03 E0= -.63120096E+03  d E =-.542418E-29  mag=     1.0000

  free  energy   TOTEN  =      -631.20096026 eV
  energy  without entropy=     -631.20096026  energy(sigma->0) =     -631.20096026
```

It has 1 hole more than the nominal charges would give. It started from PET-MAD's structure, with the bonds round one or two ions bent to hold the extra charge, slightly shaken. In 12 steps F fell by 1.06 eV, E0 ended at −631.2010 eV, and the largest force ended at 0.041 eV/Å. The cell's moment is 1.00 μB. The relaxation and the second sampling of k took 13 min of wall time on 16 CPU cores.

Its atoms are H 1 to 23, Li 24 to 83, N 84 to 95 and O 96 to 119. These are the relaxed atoms nearest to the defect, and any others that moved far or hold much spin, with the moments that VASP found in their spheres.

| Atom | From the defect (Å) | Offset x, y, z (Å) | Moved (Å) | Moment (μB) |
|---|---|---|---|---|
| N92 | 1.09 | −0.88 0.19 0.61 | 0.08 | 0.56 |
| H21 | 1.13 | −0.79 0.78 −0.23 | 0.58 | −0.01 |
| H19 | 1.86 | 0.63 0.05 −1.74 | 0.28 | 0.00 |
| H2 | 1.92 | 0.65 −1.81 0.01 | 0.13 | 0.00 |
| H18 | 2.08 | 1.03 1.81 0.06 | 0.25 | 0.00 |
| Li41 | 2.11 | 0.32 −0.97 1.85 | 0.02 | 0.01 |
| Li64 | 2.35 | 0.31 1.37 1.88 | 0.04 | −0.01 |
| Li65 | 2.37 | −1.98 −0.95 −0.90 | 0.03 | −0.01 |
| N94 | 2.64 | 1.43 −2.14 0.59 | 0.01 | 0.01 |
| N93 | 2.65 | 1.57 0.24 −2.12 | 0.06 | 0.01 |
| H13 | 2.67 | 1.89 1.05 −1.58 | 0.24 | 0.00 |
| H5 | 2.69 | 0.08 −1.73 −2.07 | 0.17 | 0.00 |
| Li44 | 2.85 | −2.02 −0.98 1.75 | 0.02 | 0.00 |
| H20 | 2.93 | −0.07 2.42 −1.66 | 0.21 | 0.00 |

VASP's levels round the last filled one were these, in eV.

```
 spin component 1
 k-point     1 :       0.2300   -0.3130    0.4170
  band No.  band energies     occupation
    139       0.3519      1.00000
    140       0.3858      1.00000
    141       0.4550      1.00000
    142       0.5053      1.00000
    143       0.5483      1.00000
    144       0.6024      1.00000
    145       5.0707      0.00000
    146       5.9783      0.00000
    147       6.2464      0.00000
    148       6.3176      0.00000
    149       6.5167      0.00000
    150       6.6594      0.00000
 spin component 2
 k-point     1 :       0.2300   -0.3130    0.4170
  band No.  band energies     occupation
    138       0.3537      1.00000
    139       0.3875      1.00000
    140       0.4516      1.00000
    141       0.5060      1.00000
    142       0.5493      1.00000
    143       0.6071      1.00000
    144       1.4824      0.00000
    145       5.1132      0.00000
    146       6.0055      0.00000
    147       6.2530      0.00000
    148       6.3645      0.00000
    149       6.5394      0.00000
```

The mean potential at the atoms differs from the perfect cell's so that +0.021 eV is added to each, and the perfect cell's highest filled level, 0.634 eV, is taken away. The shares are from VASP's projections on the atoms.

| Spin | Band | Level (eV) | Filling | Atoms spanned | Largest shares |
|---|---|---|---|---|---|
| up | 144 | −0.01 | 1.00 | 12.9 | N91 19%, N85 8%, O115 8% |
| up | 145 | 4.46 | 0.00 | 27.4 | N84 7%, N90 7%, N91 6% |
| down | 143 | −0.01 | 1.00 | 12.9 | N91 19%, N85 8%, O115 8% |
| down | 144 | 0.87 | 0.00 | 2 | N92 70%, N84 5%, Li61 5% |

E_defect − E_perfect = −631.2010 − (−636.8939) = 5.693 eV.

With the second sampling of k the same atoms gave this.

```
   1 F= -.63138918E+03 E0= -.63138918E+03  d E =-.114266E-17  mag=     1.0000
```

There the difference is −631.3892 − (−637.0867) = 5.698 eV. The error bar is √(0.005² + 0.001²), which is rounded to 0.01 eV.

Against the pure elements, with E_F = 0, E_f = 5.693 + (−3.410) = 2.28 ± 0.01 eV. It becomes 2.28 + (−0.47) = 1.81 eV when O-rich and 2.28 + (−0.41) = 1.87 eV when O-poor.

##### Charge −1

VASP printed this energy after each step of the relaxation, in eV, and then these last iterations.

```
   1 F= -.62887095E+03 E0= -.62887095E+03  d E =-.988819E-26
   1 F= -.62954201E+03 E0= -.62954201E+03  d E =-.629542E+03
   2 F= -.62974015E+03 E0= -.62974015E+03  d E =-.629740E+03
   3 F= -.62979000E+03 E0= -.62979000E+03  d E =-.629790E+03
   4 F= -.62981998E+03 E0= -.62981998E+03  d E =-.629820E+03
   5 F= -.62983730E+03 E0= -.62983730E+03  d E =-.629837E+03
   6 F= -.62984560E+03 E0= -.62984560E+03  d E =-.629846E+03
   7 F= -.62985570E+03 E0= -.62985570E+03  d E =-.629856E+03
   8 F= -.62986167E+03 E0= -.62986167E+03  d E =-.629862E+03
   9 F= -.62986552E+03 E0= -.62986552E+03  d E =-.629866E+03
  10 F= -.62986887E+03 E0= -.62986887E+03  d E =-.629869E+03
  11 F= -.62987075E+03 E0= -.62987075E+03  d E =-.629871E+03
  12 F= -.62987225E+03 E0= -.62987225E+03  d E =-.629872E+03
   1 F= -.62987325E+03 E0= -.62987325E+03  d E =-.572885E-21

       N       E                     dE             d eps       ncg     rms          rms(c)
DAV:   1    -0.629885959344E+03   -0.62989E+03   -0.67723E-01   336   0.239E+00    0.725E-01
DAV:   2    -0.629878333758E+03    0.76256E-02   -0.37781E-02   324   0.545E-01    0.395E-01
DAV:   3    -0.629873127661E+03    0.52061E-02   -0.13559E-02   336   0.436E-01    0.114E-01
DAV:   4    -0.629873392858E+03   -0.26520E-03   -0.73709E-03   344   0.261E-01    0.107E-01
DAV:   5    -0.629873253131E+03    0.13973E-03   -0.72512E-04   232   0.937E-02
   1 F= -.62987325E+03 E0= -.62987325E+03  d E =-.572885E-21

  free  energy   TOTEN  =      -629.87325313 eV
  energy  without entropy=     -629.87325313  energy(sigma->0) =     -629.87325313
```

At this charge every ion could keep its nominal one. It started from the perfect crystal's positions, slightly shaken. In 14 steps F fell by 1.00 eV, E0 ended at −629.8732 eV, and the largest force ended at 0.038 eV/Å. Its electrons are even in number, and this run had no unpaired spins. The relaxation and the second sampling of k took 9 min of wall time on 16 CPU cores.

Its atoms are H 1 to 23, Li 24 to 83, N 84 to 95 and O 96 to 119. These are the relaxed atoms nearest to the defect, and any others that moved far.

| Atom | From the defect (Å) | Offset x, y, z (Å) | Moved (Å) |
|---|---|---|---|
| H21 | 1.07 | −0.74 0.76 −0.12 | 0.60 |
| N92 | 1.07 | −0.83 0.11 0.67 | 0.11 |
| H19 | 1.80 | 0.69 0.02 −1.66 | 0.38 |
| H2 | 1.82 | 0.70 −1.68 0.09 | 0.29 |
| H18 | 2.01 | 1.01 1.74 0.12 | 0.31 |
| Li41 | 2.05 | 0.27 −0.96 1.79 | 0.08 |
| Li65 | 2.20 | −1.86 −0.86 −0.82 | 0.21 |
| Li64 | 2.27 | 0.26 1.29 1.85 | 0.12 |
| H5 | 2.65 | 0.03 −1.74 −2.00 | 0.14 |
| N93 | 2.67 | 1.57 0.25 −2.14 | 0.07 |
| N94 | 2.69 | 1.46 −2.18 0.57 | 0.06 |
| H13 | 2.69 | 1.94 1.01 −1.57 | 0.29 |
| H20 | 2.78 | −0.14 2.22 −1.67 | 0.02 |
| Li44 | 2.79 | −2.01 −0.93 1.70 | 0.06 |

VASP's levels round the last filled one were these, in eV.

```
 k-point     1 :       0.2300   -0.3130    0.4170
  band No.  band energies     occupation
    139       0.2795      2.00000
    140       0.3268      2.00000
    141       0.4841      2.00000
    142       0.5555      2.00000
    143       1.2017      2.00000
    144       1.4127      2.00000
    145       5.2269      0.00000
    146       6.1596      0.00000
    147       6.3184      0.00000
    148       6.4226      0.00000
    149       6.5793      0.00000
    150       6.6511      0.00000
```

The mean potential at the atoms differs from the perfect cell's so that +0.006 eV is added to each, and the perfect cell's highest filled level, 0.634 eV, is taken away. The shares are from VASP's projections on the atoms.

| Band | Level (eV) | Filling | Atoms spanned | Largest shares |
|---|---|---|---|---|
| 143 | 0.57 | 1.00 | 2.2 | N92 67%, Li64 7%, Li65 6% |
| 144 | 0.79 | 1.00 | 2 | N92 69%, Li61 6%, Li41 5% |
| 145 | 4.60 | 0.00 | 27.5 | N85 7%, N84 7%, N90 7% |

VASP's potentials at the atoms were these, in eV.

```
       1 -39.1470       2 -39.3675       3 -39.3447       4 -39.7707       5 -39.0788
       6 -39.7965       7 -39.2545       8 -39.9783       9 -39.3232      10 -39.8560
      11 -39.1083      12 -39.6841      13 -39.1465      14 -39.8378      15 -39.2751
      16 -39.7849      17 -39.3573      18 -39.6125      19 -39.0575      20 -39.2086
      21 -38.0377      22 -39.3313      23 -39.5967      24 -28.6034      25 -27.6746
      26 -27.8606      27 -28.3400      28 -27.9578      29 -27.6142      30 -28.2372
      31 -28.5569      32 -28.1147      33 -28.0815      34 -28.6373      35 -28.4972
      36 -27.8974      37 -28.3298      38 -28.0435      39 -27.8232      40 -28.2980
      41 -28.2053      42 -27.9718      43 -28.1800      44 -28.0217      45 -27.5408
      46 -27.6212      47 -28.2607      48 -27.7390      49 -27.5937      50 -28.3204
      51 -28.5435      52 -28.0902      53 -28.0862      54 -28.5882      55 -27.6043
      56 -27.8655      57 -28.3765      58 -28.0002      59 -27.5938      60 -28.3210
      61 -27.8821      62 -28.0872      63 -28.1055      64 -28.1649      65 -28.0412
      66 -27.8643      67 -28.3811      68 -28.0170      69 -27.8660      70 -28.3896
      71 -28.8968      72 -28.0039      73 -28.1613      74 -28.5612      75 -27.6029
      76 -27.5716      77 -28.2870      78 -27.6253      79 -27.6216      80 -28.3162
      81 -28.5275      82 -28.0863      83 -28.0682      84 -69.1300      85 -68.6322
      86 -69.3977      87 -68.5962      88 -69.2257      89 -68.4862      90 -69.1182
      91 -68.5785      92 -66.7722      93 -68.5466      94 -69.1002      95 -68.7295
      96 -75.4361      97 -75.6765      98 -75.9314      99 -75.1950     100 -75.3710
     101 -75.6948     102 -75.8033     103 -74.9534     104 -75.3494     105 -75.6880
     106 -75.8268     107 -74.9087     108 -75.4291     109 -75.6975     110 -75.7717
     111 -75.2063     112 -75.3461     113 -75.6430     114 -75.8339     115 -74.9193
     116 -75.3565     117 -75.7101     118 -75.9494     119 -74.9412
```

The point-charge model gives +0.235 eV for the images. Beyond 3.68 Å the 90 far atoms' potentials differ from the model's by +0.020 V, with a scatter of 0.084 V. So E_corr = 0.235 − (−1)(0.020) = +0.255 eV.

E_defect − E_perfect = −629.8732 − (−636.8939) = 7.021 eV.

With the second sampling of k the same atoms gave this.

```
   1 F= -.63007438E+03 E0= -.63007438E+03  d E =-.610376E-22
```

There the difference is −630.0744 − (−637.0867) = 7.012 eV. The error bar is √(0.008² + 0.084² + 0.001²), which is rounded to 0.09 eV.

Against the pure elements, with E_F = 0, E_f = 7.021 + (0.255) + (−3.410) + (−1)(−0.054) = 3.92 ± 0.09 eV. It becomes 3.92 + (−0.47) = 3.45 eV when O-rich and 3.92 + (−0.41) = 3.51 eV when O-poor.

##### Its transition levels

Its lowest states cross where E_F = (3.92 − (2.28))/1 = 1.64 eV, from 0 to −1.

#### The H interstitial, from void 4

##### Charge +1, from the atoms of charge 0

VASP printed this energy after each step of the relaxation, in eV, and then these last iterations.

```
   1 F= -.63847053E+03 E0= -.63846674E+03  d E =-.757776E-02
   1 F= -.63859218E+03 E0= -.63858953E+03  d E =-.638592E+03
   2 F= -.63910011E+03 E0= -.63910011E+03  d E =-.639100E+03
   3 F= -.63981069E+03 E0= -.63981069E+03  d E =-.639811E+03
   4 F= -.63967164E+03 E0= -.63967164E+03  d E =-.639672E+03
   5 F= -.64038094E+03 E0= -.64038094E+03  d E =-.640381E+03
   6 F= -.64065413E+03 E0= -.64065413E+03  d E =-.640654E+03
   7 F= -.64112566E+03 E0= -.64112566E+03  d E =-.641126E+03
   8 F= -.64136522E+03 E0= -.64136522E+03  d E =-.641365E+03
   9 F= -.64153799E+03 E0= -.64153799E+03  d E =-.641538E+03
  10 F= -.64160310E+03 E0= -.64160310E+03  d E =-.641603E+03
  11 F= -.64162209E+03 E0= -.64162209E+03  d E =-.641622E+03
  12 F= -.64164486E+03 E0= -.64164486E+03  d E =-.641645E+03
  13 F= -.64165353E+03 E0= -.64165353E+03  d E =-.641654E+03
  14 F= -.64165620E+03 E0= -.64165620E+03  d E =-.641656E+03
  15 F= -.64165656E+03 E0= -.64165656E+03  d E =-.641657E+03
  16 F= -.64165995E+03 E0= -.64165995E+03  d E =-.641660E+03
  17 F= -.64164185E+03 E0= -.64164185E+03  d E =-.641642E+03
  18 F= -.64166247E+03 E0= -.64166247E+03  d E =-.641662E+03
   1 F= -.64166280E+03 E0= -.64166280E+03  d E =-.511792E-17

       N       E                     dE             d eps       ncg     rms          rms(c)
DAV:   1    -0.641662803349E+03   -0.64166E+03   -0.26095E-05   184   0.138E-02    0.357E-03
DAV:   2    -0.641662803723E+03   -0.37404E-06   -0.44943E-06   168   0.575E-03    0.462E-03
DAV:   3    -0.641662803739E+03   -0.15663E-07   -0.96899E-07   156   0.229E-03
   1 F= -.64166280E+03 E0= -.64166280E+03  d E =-.511792E-17

  free  energy   TOTEN  =      -641.66280374 eV
  energy  without entropy=     -641.66280374  energy(sigma->0) =     -641.66280374
```

At this charge every ion could keep its nominal one. It started from an earlier relaxed structure of charge 0, whose atoms had ended in other places. In 20 steps F fell by 3.19 eV, E0 ended at −641.6628 eV, and the largest force ended at 0.023 eV/Å. Its electrons are even in number, and this run had no unpaired spins. The relaxation and the second sampling of k took 33 min of wall time on 16 CPU cores.

Its atoms are H 1 to 25, Li 26 to 85, N 86 to 97 and O 98 to 121. These are the relaxed atoms nearest to the defect, and any others that moved far.

| Atom | From the defect (Å) | Offset x, y, z (Å) | Moved (Å) |
|---|---|---|---|
| H25 (the defect's) | 0.00 | 0.00 0.00 0.00 |  |
| O115 | 0.98 | 0.02 0.01 0.97 | 0.11 |
| Li42 | 1.82 | 1.31 −1.26 −0.09 | 0.22 |
| Li32 | 1.82 | −1.29 1.29 −0.01 | 0.16 |
| Li49 | 1.84 | −1.29 −1.30 −0.13 | 0.24 |
| Li69 | 1.85 | 1.29 1.33 −0.05 | 0.21 |
| O104 | 2.56 | −2.27 0.01 −1.18 | 0.05 |
| O108 | 2.57 | 0.01 −2.27 −1.20 | 0.03 |
| O116 | 2.59 | 2.30 0.02 −1.19 | 0.03 |
| O112 | 2.59 | −0.01 2.33 −1.14 | 0.05 |
| Li63 | 2.81 | −1.11 1.17 −2.30 | 0.05 |
| Li55 | 2.82 | −1.22 −1.18 2.26 | 0.08 |
| Li54 | 2.83 | 1.21 −1.17 2.28 | 0.07 |
| Li43 | 2.84 | 1.16 −1.13 −2.34 | 0.06 |

VASP's levels round the last filled one were these, in eV.

```
 k-point     1 :       0.2300   -0.3130    0.4170
  band No.  band energies     occupation
    139       0.5056      2.00000
    140       0.5738      2.00000
    141       0.6296      2.00000
    142       0.6783      2.00000
    143       0.8120      2.00000
    144       0.8530      2.00000
    145       5.1963      0.00000
    146       5.4519      0.00000
    147       6.1241      0.00000
    148       6.1617      0.00000
    149       6.4352      0.00000
    150       6.5764      0.00000
```

The mean potential at the atoms differs from the perfect cell's so that −0.030 eV is added to each, and the perfect cell's highest filled level, 0.634 eV, is taken away. The shares are from VASP's projections on the atoms.

| Band | Level (eV) | Filling | Atoms spanned | Largest shares |
|---|---|---|---|---|
| 143 | 0.15 | 1.00 | 6.9 | N87 29%, N93 21%, O105 5% |
| 144 | 0.19 | 1.00 | 9.4 | N93 24%, N87 16%, O121 6% |
| 145 | 4.53 | 0.00 | 39.1 | N86 6%, N92 5%, N93 5% |

VASP's potentials at the atoms were these, in eV.

```
       1 -38.9026       2 -39.8197       3 -38.9529       4 -39.7876       5 -38.8958
       6 -39.7814       7 -38.8967       8 -39.7873       9 -38.9451      10 -39.7033
      11 -38.9153      12 -39.7268      13 -38.9145      14 -39.8057      15 -38.9438
      16 -39.7923      17 -38.8863      18 -39.7916      19 -38.9060      20 -39.8397
      21 -38.9427      22 -39.7601      23 -38.9076      24 -39.7409      25 -42.3832
      26 -28.7582      27 -27.1503      28 -27.4805      29 -28.6089      30 -27.5733
      31 -27.1799      32 -28.8003      33 -28.6501      34 -27.8268      35 -27.9471
      36 -28.7026      37 -28.2127      38 -27.5284      39 -28.4762      40 -27.5891
      41 -27.4645      42 -28.7780      43 -29.1579      44 -27.9869      45 -27.9480
      46 -28.7113      47 -27.1301      48 -27.1892      49 -28.6766      50 -27.3039
      51 -27.1751      52 -28.4173      53 -28.7018      54 -28.1425      55 -28.1684
      56 -28.6904      57 -27.1392      58 -27.4748      59 -28.3061      60 -27.5800
      61 -27.1472      62 -28.3731      63 -28.7262      64 -27.8085      65 -27.7659
      66 -28.7552      67 -28.1963      68 -27.4466      69 -28.7925      70 -27.5839
      71 -27.3952      72 -28.4504      73 -29.0526      74 -27.7498      75 -28.2616
      76 -28.6211      77 -27.1280      78 -27.2163      79 -28.3634      80 -27.2905
      81 -27.1361      82 -28.3787      83 -28.7271      84 -27.8021      85 -27.8274
      86 -69.2289      87 -68.2768      88 -69.3016      89 -68.3298      90 -69.3307
      91 -68.3327      92 -69.2313      93 -68.2678      94 -69.3640      95 -68.3342
      96 -69.3420      97 -68.3281      98 -75.1982      99 -75.7655     100 -75.9940
     101 -74.7647     102 -75.0149     103 -75.6330     104 -76.1909     105 -74.5292
     106 -75.0991     107 -75.7532     108 -76.2136     109 -74.5172     110 -75.0690
     111 -75.6814     112 -76.1718     113 -74.7574     114 -75.1338     115 -78.6006
     116 -76.1632     117 -74.4906     118 -75.1085     119 -75.6948     120 -76.0199
     121 -74.4862
```

The point-charge model gives +0.235 eV for the images. Beyond 3.68 Å the 97 far atoms' potentials differ from the model's by −0.024 V, with a scatter of 0.038 V. So E_corr = 0.235 − (+1)(−0.024) = +0.259 eV.

E_defect − E_perfect = −641.6628 − (−636.8939) = −4.769 eV.

With the second sampling of k the same atoms gave this.

```
   1 F= -.64184758E+03 E0= -.64184758E+03  d E =-.232164E-32
```

There the difference is −641.8476 − (−637.0867) = −4.761 eV. The error bar is √(0.008² + 0.038² + 0.000²), which is rounded to 0.04 eV.

Against the pure elements, with E_F = 0, E_f = −4.769 + (0.259) − (−3.410) + (+1)(−0.054) = −1.15 ± 0.04 eV. It becomes −1.15 − (−0.47) = −0.69 eV when O-rich and −1.15 − (−0.41) = −0.74 eV when O-poor.

Another start ended at nearly the same energy, in 36 min of wall time on 16 CPU cores.

```
1 F= -.64165858E+03 E0= -.64165858E+03  d E =-.208722E-14
```

##### Charge 0, from the atoms of charge +1

VASP printed this energy after each step of the relaxation, in eV, and then these last iterations.

```
   1 F= -.63638888E+03 E0= -.63638888E+03  d E =-.142566E-09  mag=     0.9997
   1 F= -.63662423E+03 E0= -.63662423E+03  d E =-.636624E+03  mag=     1.0000
   2 F= -.63705477E+03 E0= -.63705477E+03  d E =-.637055E+03  mag=     1.0001
   3 F= -.63719638E+03 E0= -.63719638E+03  d E =-.637196E+03  mag=     1.0000
   4 F= -.63739373E+03 E0= -.63739373E+03  d E =-.637394E+03  mag=     0.9998
   5 F= -.63744559E+03 E0= -.63744559E+03  d E =-.637446E+03  mag=     1.0000
   6 F= -.63758004E+03 E0= -.63758004E+03  d E =-.637580E+03  mag=     0.9998
   7 F= -.63768793E+03 E0= -.63768793E+03  d E =-.637688E+03  mag=     1.0000
   8 F= -.63780214E+03 E0= -.63780214E+03  d E =-.637802E+03  mag=     1.0000
   9 F= -.63788952E+03 E0= -.63788952E+03  d E =-.637890E+03  mag=     1.0001
  10 F= -.63794898E+03 E0= -.63794898E+03  d E =-.637949E+03  mag=     0.9999
  11 F= -.63797680E+03 E0= -.63797680E+03  d E =-.637977E+03  mag=     1.0000
  12 F= -.63798622E+03 E0= -.63798622E+03  d E =-.637986E+03  mag=     1.0001
  13 F= -.63799092E+03 E0= -.63799092E+03  d E =-.637991E+03  mag=     1.0000
  14 F= -.63799506E+03 E0= -.63799506E+03  d E =-.637995E+03  mag=     1.0000
  15 F= -.63799629E+03 E0= -.63799629E+03  d E =-.637996E+03  mag=     1.0000
  16 F= -.63799690E+03 E0= -.63799690E+03  d E =-.637997E+03  mag=     1.0000
   1 F= -.63799739E+03 E0= -.63799739E+03  d E =-.327707E-11  mag=     1.0000

       N       E                     dE             d eps       ncg     rms          rms(c)
DAV:   1    -0.638001678897E+03   -0.63800E+03   -0.20535E-01   680   0.148E+00    0.372E-01
DAV:   2    -0.637999224977E+03    0.24539E-02   -0.12107E-02   656   0.341E-01    0.222E-01
DAV:   3    -0.637997424628E+03    0.18003E-02   -0.41176E-03   672   0.252E-01    0.689E-02
DAV:   4    -0.637997392564E+03    0.32064E-04   -0.21570E-03   664   0.148E-01
   1 F= -.63799739E+03 E0= -.63799739E+03  d E =-.327707E-11  mag=     1.0000

  free  energy   TOTEN  =      -637.99739256 eV
  energy  without entropy=     -637.99739256  energy(sigma->0) =     -637.99739256
```

It has 1 electron more than the nominal charges would give. It started from an earlier relaxed structure of charge +1, whose atoms had ended in other places. In 18 steps F fell by 1.61 eV, E0 ended at −637.9974 eV, and the largest force ended at 0.015 eV/Å. The cell's moment is 1.00 μB. The relaxation and the second sampling of k took 15 min of wall time on 16 CPU cores.

Its atoms are H 1 to 25, Li 26 to 85, N 86 to 97 and O 98 to 121. These are the relaxed atoms nearest to the defect, and any others that moved far or hold much spin, with the moments that VASP found in their spheres.

| Atom | From the defect (Å) | Offset x, y, z (Å) | Moved (Å) | Moment (μB) |
|---|---|---|---|---|
| H25 (the defect's) | 0.00 | 0.00 0.00 0.00 |  | 0.28 |
| Li49 | 1.93 | −1.16 −1.18 1.00 | 0.01 | −0.01 |
| Li69 | 1.95 | 1.14 1.17 1.07 | 0.02 | −0.01 |
| Li42 | 1.95 | 1.17 −1.17 1.05 | 0.02 | −0.01 |
| Li32 | 1.98 | −1.18 1.15 1.09 | 0.01 | −0.01 |
| Li63 | 2.00 | −1.12 1.13 −1.21 | 0.02 | 0.00 |
| Li43 | 2.03 | 1.14 −1.16 −1.22 | 0.01 | 0.00 |
| Li66 | 2.03 | 1.17 1.16 −1.19 | 0.02 | 0.00 |
| Li46 | 2.12 | −1.15 −1.16 −1.35 | 0.02 | 0.00 |
| O115 | 2.18 | 0.00 −0.01 2.18 | 0.05 | 0.13 |
| O104 | 2.36 | −2.36 −0.02 −0.16 | 0.04 | 0.06 |
| O112 | 2.36 | −0.02 2.36 −0.13 | 0.05 | 0.06 |
| O108 | 2.37 | −0.01 −2.36 −0.17 | 0.04 | 0.06 |
| O116 | 2.37 | 2.37 −0.02 −0.16 | 0.06 | 0.06 |

VASP's levels round the last filled one were these, in eV.

```
 spin component 1
 k-point     1 :       0.2300   -0.3130    0.4170
  band No.  band energies     occupation
    140       0.4097      1.00000
    141       0.4596      1.00000
    142       0.5319      1.00000
    143       0.5781      1.00000
    144       0.6116      1.00000
    145       0.6464      1.00000
    146       5.0738      0.00000
    147       5.9898      0.00000
    148       6.3398      0.00000
    149       6.4325      0.00000
    150       6.6009      0.00000
    151       6.7140      0.00000
 spin component 2
 k-point     1 :       0.2300   -0.3130    0.4170
  band No.  band energies     occupation
    139       0.3809      1.00000
    140       0.4103      1.00000
    141       0.4848      1.00000
    142       0.5330      1.00000
    143       0.5853      1.00000
    144       0.6407      1.00000
    145       2.4445      0.00000
    146       5.0767      0.00000
    147       5.9922      0.00000
    148       6.3447      0.00000
    149       6.4411      0.00000
    150       6.6114      0.00000
```

The mean potential at the atoms differs from the perfect cell's so that −0.012 eV is added to each, and the perfect cell's highest filled level, 0.634 eV, is taken away. The shares are from VASP's projections on the atoms.

| Spin | Band | Level (eV) | Filling | Atoms spanned | Largest shares |
|---|---|---|---|---|---|
| up | 145 | 0.00 | 1.00 | 16.2 | N93 16%, N87 11%, O121 7% |
| up | 146 | 4.43 | 0.00 | 27.3 | N92 8%, N86 7%, N87 6% |
| down | 144 | −0.01 | 1.00 | 13.7 | N87 16%, N93 14%, O105 7% |
| down | 145 | 1.80 | 0.00 | 6 | H25 34%, O115 16%, O104 8% |

E_defect − E_perfect = −637.9974 − (−636.8939) = −1.104 eV.

With the second sampling of k the same atoms gave this.

```
   1 F= -.63818502E+03 E0= -.63818502E+03  d E =-.283816E-12  mag=     1.0000
```

There the difference is −638.1850 − (−637.0867) = −1.098 eV. The error bar is √(0.005² + 0.000²), which is rounded to 0.01 eV.

Against the pure elements, with E_F = 0, E_f = −1.104 − (−3.410) = 2.31 ± 0.01 eV. It becomes 2.31 − (−0.47) = 2.78 eV when O-rich and 2.31 − (−0.41) = 2.72 eV when O-poor.

Another start ended at nearly the same energy, in 6 min of wall time on 16 CPU cores.

```
1 F= -.63799709E+03 E0= -.63799709E+03  d E =-.826506E-25  mag=     1.0000
```

##### Charge −1

VASP printed this energy after each step of the relaxation, in eV, and then these last iterations.

```
   1 F= -.63603774E+03 E0= -.63603774E+03  d E =-.121031E-22
   1 F= -.63614070E+03 E0= -.63614070E+03  d E =-.636141E+03
   2 F= -.63615958E+03 E0= -.63615958E+03  d E =-.636160E+03
   3 F= -.63617010E+03 E0= -.63617010E+03  d E =-.636170E+03
   4 F= -.63617357E+03 E0= -.63617357E+03  d E =-.636174E+03
   5 F= -.63617640E+03 E0= -.63617640E+03  d E =-.636176E+03
   6 F= -.63617750E+03 E0= -.63617750E+03  d E =-.636177E+03
   1 F= -.63617865E+03 E0= -.63617865E+03  d E =-.846524E-16

       N       E                     dE             d eps       ncg     rms          rms(c)
DAV:   1    -0.636188622172E+03   -0.63619E+03   -0.67040E-01   336   0.243E+00    0.682E-01
DAV:   2    -0.636182463112E+03    0.61591E-02   -0.31387E-02   336   0.518E-01    0.388E-01
DAV:   3    -0.636178388035E+03    0.40751E-02   -0.12412E-02   352   0.411E-01    0.110E-01
DAV:   4    -0.636178756070E+03   -0.36804E-03   -0.56191E-03   360   0.217E-01    0.102E-01
DAV:   5    -0.636178650937E+03    0.10513E-03   -0.44287E-04   184   0.781E-02
   1 F= -.63617865E+03 E0= -.63617865E+03  d E =-.846524E-16

  free  energy   TOTEN  =      -636.17865094 eV
  energy  without entropy=     -636.17865094  energy(sigma->0) =     -636.17865094
```

It has 2 electrons more than the nominal charges would give. It started from PET-MAD's structure, slightly shaken. In 8 steps F fell by 0.14 eV, E0 ended at −636.1786 eV, and the largest force ended at 0.023 eV/Å. Its electrons are even in number, and this run had no unpaired spins. The relaxation and the second sampling of k took 6 min of wall time on 16 CPU cores.

Its atoms are H 1 to 25, Li 26 to 85, N 86 to 97 and O 98 to 121. These are the relaxed atoms nearest to the defect, and any others that moved far.

| Atom | From the defect (Å) | Offset x, y, z (Å) | Moved (Å) |
|---|---|---|---|
| H25 (the defect's) | 0.00 | 0.00 0.00 0.00 |  |
| Li43 | 1.82 | 1.09 −1.09 −0.98 | 0.13 |
| Li63 | 1.83 | −1.08 1.10 −0.97 | 0.09 |
| Li66 | 1.85 | 1.12 1.10 −0.97 | 0.10 |
| Li49 | 1.92 | −1.10 −1.11 1.11 | 0.10 |
| Li46 | 1.92 | −1.10 −1.10 −1.13 | 0.10 |
| Li69 | 1.97 | 1.09 1.12 1.20 | 0.07 |
| Li42 | 1.98 | 1.12 −1.12 1.20 | 0.07 |
| Li32 | 2.02 | −1.13 1.12 1.24 | 0.06 |
| O108 | 2.44 | −0.02 −2.44 0.02 | 0.12 |
| O112 | 2.45 | −0.01 2.45 0.05 | 0.14 |
| O104 | 2.45 | −2.45 −0.01 0.04 | 0.14 |
| O116 | 2.47 | 2.47 −0.02 0.01 | 0.15 |
| O115 | 2.47 | 0.00 0.00 2.47 | 0.16 |

VASP's levels round the last filled one were these, in eV.

```
 k-point     1 :       0.2300   -0.3130    0.4170
  band No.  band energies     occupation
    140       0.2444      2.00000
    141       0.3313      2.00000
    142       0.3503      2.00000
    143       0.3870      2.00000
    144       0.4571      2.00000
    145       1.5760      2.00000
    146       5.0087      0.00000
    147       5.9316      0.00000
    148       6.3390      0.00000
    149       6.5562      0.00000
    150       6.6521      0.00000
    151       6.7427      0.00000
```

The mean potential at the atoms differs from the perfect cell's so that −0.004 eV is added to each, and the perfect cell's highest filled level, 0.634 eV, is taken away. The shares are from VASP's projections on the atoms.

| Band | Level (eV) | Filling | Atoms spanned | Largest shares |
|---|---|---|---|---|
| 145 | 0.94 | 1.00 | 7.2 | H25 29%, O115 11%, O108 10% |
| 146 | 4.37 | 0.00 | 26.9 | N86 8%, N92 7%, N87 7% |

VASP's potentials at the atoms were these, in eV.

```
       1 -39.4087       2 -39.8659       3 -39.4595       4 -39.9153       5 -39.3928
       6 -39.9178       7 -39.3975       8 -39.9300       9 -39.4444      10 -39.8526
      11 -39.3664      12 -39.8939      13 -39.4083      14 -39.9644      15 -39.4607
      16 -39.8832      17 -39.4081      18 -39.8098      19 -39.4188      20 -39.5500
      21 -39.4340      22 -39.4966      23 -39.3920      24 -39.7989      25 -33.4840
      26 -28.2130      27 -27.5915      28 -27.7792      29 -27.8840      30 -28.0457
      31 -27.5048      32 -28.2909      33 -28.3013      34 -27.9181      35 -27.8987
      36 -28.4226      37 -28.5124      38 -27.7453      39 -28.0312      40 -28.0492
      41 -27.7459      42 -28.3549      43 -28.7964      44 -27.6127      45 -27.9500
      46 -28.6667      47 -27.6083      48 -27.5079      49 -28.2135      50 -27.7375
      51 -27.5344      52 -27.9798      53 -28.3706      54 -27.7304      55 -27.7237
      56 -28.5502      57 -27.6235      58 -27.7803      59 -28.2092      60 -28.0654
      61 -27.4973      62 -28.0042      63 -28.5130      64 -27.9333      65 -27.9430
      66 -28.5921      67 -28.3401      68 -27.8127      69 -28.3254      70 -28.0688
      71 -27.7351      72 -28.0163      73 -28.7014      74 -27.8001      75 -27.8172
      76 -28.3445      77 -27.6191      78 -27.5236      79 -27.9667      80 -27.7537
      81 -27.5045      82 -27.9840      83 -28.3188      84 -27.8942      85 -27.8581
      86 -69.2721      87 -68.7457      88 -69.3603      89 -68.7707      90 -69.3970
      91 -68.7472      92 -69.2244      93 -68.7399      94 -68.9652      95 -68.7728
      96 -69.2920      97 -68.7841      98 -75.2478      99 -75.4106     100 -75.7253
     101 -75.1988     102 -75.2233     103 -75.4251     104 -75.5031     105 -74.8978
     106 -75.1805     107 -75.4260     108 -75.4885     109 -74.9067     110 -75.2998
     111 -75.4651     112 -75.4543     113 -75.2078     114 -75.1788     115 -75.2095
     116 -75.5051     117 -74.9058     118 -75.1702     119 -75.4558     120 -75.7406
     121 -74.8975
```

The point-charge model gives +0.235 eV for the images. Beyond 3.68 Å the 104 far atoms' potentials differ from the model's by −0.048 V, with a scatter of 0.063 V. So E_corr = 0.235 − (−1)(−0.048) = +0.187 eV.

E_defect − E_perfect = −636.1786 − (−636.8939) = 0.715 eV.

With the second sampling of k the same atoms gave this.

```
   1 F= -.63635192E+03 E0= -.63635192E+03  d E =-.159195E-11
```

There the difference is −636.3519 − (−637.0867) = 0.735 eV. The error bar is √(0.020² + 0.063² + 0.001²), which is rounded to 0.07 eV.

Against the pure elements, with E_F = 0, E_f = 0.715 + (0.187) − (−3.410) + (−1)(−0.054) = 4.37 ± 0.07 eV. It becomes 4.37 − (−0.47) = 4.83 eV when O-rich and 4.37 − (−0.41) = 4.78 eV when O-poor.

##### Its transition levels

Its lowest states cross where E_F = (4.37 − (−1.15))/2 = 2.76 eV, from +1 to −1.

#### The H-on-Li antisite, on site Li12

##### Charge 0

VASP printed this energy after each step of the relaxation, in eV, and then these last iterations.

```
   1 F= -.63657421E+03 E0= -.63657421E+03  d E =-.637888E-29
   1 F= -.63687308E+03 E0= -.63687308E+03  d E =-.636873E+03
   2 F= -.63689275E+03 E0= -.63689275E+03  d E =-.636893E+03
   3 F= -.63690289E+03 E0= -.63690289E+03  d E =-.636903E+03
   4 F= -.63690780E+03 E0= -.63690780E+03  d E =-.636908E+03
   5 F= -.63691059E+03 E0= -.63691059E+03  d E =-.636911E+03
   1 F= -.63691271E+03 E0= -.63691271E+03  d E =-.217485E-27

       N       E                     dE             d eps       ncg     rms          rms(c)
DAV:   1    -0.636958913860E+03   -0.63696E+03   -0.25656E+00   336   0.479E+00    0.134E+00
DAV:   2    -0.636930599505E+03    0.28314E-01   -0.12446E-01   324   0.104E+00    0.763E-01
DAV:   3    -0.636911863267E+03    0.18736E-01   -0.48813E-02   336   0.831E-01    0.198E-01
DAV:   4    -0.636913147985E+03   -0.12847E-02   -0.24799E-02   352   0.467E-01    0.192E-01
DAV:   5    -0.636912803793E+03    0.34419E-03   -0.16292E-03   328   0.126E-01    0.112E-01
DAV:   6    -0.636912709603E+03    0.94190E-04   -0.20580E-03   328   0.116E-01
   1 F= -.63691271E+03 E0= -.63691271E+03  d E =-.217485E-27

  free  energy   TOTEN  =      -636.91270960 eV
  energy  without entropy=     -636.91270960  energy(sigma->0) =     -636.91270960
```

At this charge every ion could keep its nominal one. It started from PET-MAD's structure, slightly shaken. In 7 steps F fell by 0.34 eV, E0 ended at −636.9127 eV, and the largest force ended at 0.051 eV/Å. Its electrons are even in number, and this run had no unpaired spins. The relaxation and the second sampling of k took 3 min of wall time on 16 CPU cores.

Its atoms are H 1 to 25, Li 26 to 84, N 85 to 96 and O 97 to 120. These are the relaxed atoms nearest to the defect, and any others that moved far.

| Atom | From the defect (Å) | Offset x, y, z (Å) | Moved (Å) |
|---|---|---|---|
| H25 (the defect's) | 0.00 | 0.00 0.00 0.00 | 1.10 |
| N88 | 1.04 | −0.66 0.76 −0.27 | 0.08 |
| H1 | 1.64 | −0.52 1.50 0.42 | 0.12 |
| H7 | 1.65 | −1.60 0.38 −0.11 | 0.13 |
| Li79 | 1.96 | 0.58 −0.46 −1.82 | 0.21 |
| N90 | 2.21 | 1.50 −1.56 −0.43 | 0.14 |
| H22 | 2.28 | 0.91 0.88 1.89 | 0.67 |
| H12 | 2.38 | 0.03 −1.45 1.88 | 0.87 |
| H11 | 2.40 | 1.23 −2.01 0.45 | 0.43 |
| H17 | 2.52 | −2.05 −1.47 −0.04 | 0.21 |
| H5 | 2.59 | 2.36 −1.07 −0.17 | 0.30 |
| Li57 | 2.67 | 0.45 1.98 −1.73 | 0.06 |
| H14 | 2.91 | −1.54 −1.58 1.90 | 0.24 |
| H8 | 2.93 | −2.13 0.50 1.95 | 0.14 |
| H21 | 3.32 | 2.09 2.57 0.23 | 0.35 |
| H9 | 3.65 | 0.14 −3.65 0.11 | 0.54 |
| H4 | 3.75 | 0.05 3.26 1.85 | 0.38 |
| H6 | 3.81 | −1.50 2.94 1.90 | 0.42 |
| H3 | 4.19 | −1.40 −3.95 0.12 | 0.37 |

VASP's levels round the last filled one were these, in eV.

```
 k-point     1 :       0.2300   -0.3130    0.4170
  band No.  band energies     occupation
    139       0.2138      2.00000
    140       0.2508      2.00000
    141       0.3026      2.00000
    142       0.3776      2.00000
    143       0.4209      2.00000
    144       0.4503      2.00000
    145       5.0044      0.00000
    146       6.0163      0.00000
    147       6.3621      0.00000
    148       6.4018      0.00000
    149       6.4791      0.00000
    150       6.5637      0.00000
```

The mean potential at the atoms differs from the perfect cell's so that +0.049 eV is added to each, and the perfect cell's highest filled level, 0.634 eV, is taken away. The shares are from VASP's projections on the atoms.

| Band | Level (eV) | Filling | Atoms spanned | Largest shares |
|---|---|---|---|---|
| 144 | −0.13 | 1.00 | 14.5 | N92 14%, N86 12%, N96 10% |
| 145 | 4.42 | 0.00 | 27.9 | N86 7%, N91 7%, N85 6% |

E_defect − E_perfect = −636.9127 − (−636.8939) = −0.019 eV.

With the second sampling of k the same atoms gave this.

```
   1 F= -.63708176E+03 E0= -.63708176E+03  d E =-.118233E-24
```

There the difference is −637.0818 − (−637.0867) = 0.005 eV. The error bar is √(0.024² + 0.002²), which is rounded to 0.03 eV.

Against the pure elements, with E_F = 0, E_f = −0.019 + (−2.321) − (−3.410) = 1.07 ± 0.03 eV. It becomes 1.07 + (−1.37) − (−0.47) = 0.17 eV when O-rich and 1.07 + (−0.50) − (−0.41) = 0.98 eV when O-poor.

Another start, from the atoms of charge −1, ended at nearly the same energy, in 15 min of wall time on 16 CPU cores.

```
1 F= -.63690953E+03 E0= -.63690953E+03  d E =-.240646E-31
```

##### Charge −1, from the atoms of charge −2

VASP printed this energy after each step of the relaxation, in eV, and then these last iterations.

```
   1 F= -.63056771E+03 E0= -.63056231E+03  d E =-.107907E-01  mag=     1.0000
   1 F= -.63078823E+03 E0= -.63078468E+03  d E =-.630788E+03  mag=     1.0000
   2 F= -.63093046E+03 E0= -.63093046E+03  d E =-.630930E+03  mag=     1.0000
   3 F= -.63100562E+03 E0= -.63100562E+03  d E =-.631006E+03  mag=     1.0000
   4 F= -.63111640E+03 E0= -.63111640E+03  d E =-.631116E+03  mag=     0.9999
   5 F= -.63114301E+03 E0= -.63114301E+03  d E =-.631143E+03  mag=     1.0000
   6 F= -.63116676E+03 E0= -.63116676E+03  d E =-.631167E+03  mag=     1.0000
   7 F= -.63118877E+03 E0= -.63118877E+03  d E =-.631189E+03  mag=     1.0000
   8 F= -.63119902E+03 E0= -.63119902E+03  d E =-.631199E+03  mag=     1.0000
   9 F= -.63121905E+03 E0= -.63121905E+03  d E =-.631219E+03  mag=     1.0000
  10 F= -.63122697E+03 E0= -.63122697E+03  d E =-.631227E+03  mag=     1.0000
  11 F= -.63123518E+03 E0= -.63123518E+03  d E =-.631235E+03  mag=     1.0000
  12 F= -.63124096E+03 E0= -.63124096E+03  d E =-.631241E+03  mag=     0.9999
  13 F= -.63124845E+03 E0= -.63124845E+03  d E =-.631248E+03  mag=     1.0001
  14 F= -.63125286E+03 E0= -.63125286E+03  d E =-.631253E+03  mag=     1.0000
  15 F= -.63127031E+03 E0= -.63127031E+03  d E =-.631270E+03  mag=     1.0000
  16 F= -.63128696E+03 E0= -.63128696E+03  d E =-.631287E+03  mag=     1.0000
  17 F= -.63131589E+03 E0= -.63131589E+03  d E =-.631316E+03  mag=     1.0000
  18 F= -.63134946E+03 E0= -.63134946E+03  d E =-.631349E+03  mag=     1.0000
  19 F= -.63137701E+03 E0= -.63137701E+03  d E =-.631377E+03  mag=     1.0000
  20 F= -.63143597E+03 E0= -.63143597E+03  d E =-.631436E+03  mag=     1.0000
  21 F= -.63148264E+03 E0= -.63148264E+03  d E =-.631483E+03  mag=     1.0000
  22 F= -.63152720E+03 E0= -.63152720E+03  d E =-.631527E+03  mag=     1.0000
  23 F= -.63151329E+03 E0= -.63151329E+03  d E =-.631513E+03  mag=     1.0000
  24 F= -.63158613E+03 E0= -.63158613E+03  d E =-.631586E+03  mag=     1.0000
  25 F= -.63160545E+03 E0= -.63160545E+03  d E =-.631605E+03  mag=     1.0000
  26 F= -.63162862E+03 E0= -.63162862E+03  d E =-.631629E+03  mag=     1.0000
  27 F= -.63164551E+03 E0= -.63164551E+03  d E =-.631646E+03  mag=     1.0000
  28 F= -.63166366E+03 E0= -.63166366E+03  d E =-.631664E+03  mag=     1.0000
  29 F= -.63171431E+03 E0= -.63171431E+03  d E =-.631714E+03  mag=     1.0000
  30 F= -.63171222E+03 E0= -.63171222E+03  d E =-.631712E+03  mag=     1.0000
  31 F= -.63177226E+03 E0= -.63177226E+03  d E =-.631772E+03  mag=     1.0000
  32 F= -.63183567E+03 E0= -.63183567E+03  d E =-.631836E+03  mag=     1.0000
  33 F= -.63174692E+03 E0= -.63174692E+03  d E =-.631747E+03  mag=     1.0000
  34 F= -.63192177E+03 E0= -.63192177E+03  d E =-.631922E+03  mag=     1.0000
  35 F= -.63183451E+03 E0= -.63183451E+03  d E =-.631835E+03  mag=     1.0000
  36 F= -.63200479E+03 E0= -.63200479E+03  d E =-.632005E+03  mag=     1.0000
  37 F= -.63201788E+03 E0= -.63201788E+03  d E =-.632018E+03  mag=     1.0000
  38 F= -.63204680E+03 E0= -.63204680E+03  d E =-.632047E+03  mag=     1.0000
  39 F= -.63206232E+03 E0= -.63206232E+03  d E =-.632062E+03  mag=     1.0000
  40 F= -.63208884E+03 E0= -.63208884E+03  d E =-.632089E+03  mag=     1.0000
  41 F= -.63209938E+03 E0= -.63209938E+03  d E =-.632099E+03  mag=     1.0000
  42 F= -.63210714E+03 E0= -.63210714E+03  d E =-.632107E+03  mag=     1.0000
  43 F= -.63211209E+03 E0= -.63211209E+03  d E =-.632112E+03  mag=     1.0000
  44 F= -.63211598E+03 E0= -.63211598E+03  d E =-.632116E+03  mag=     1.0000
  45 F= -.63211797E+03 E0= -.63211797E+03  d E =-.632118E+03  mag=     1.0000
   1 F= -.63212003E+03 E0= -.63212003E+03  d E =-.125621E-14  mag=     1.0000

       N       E                     dE             d eps       ncg     rms          rms(c)
...
DAV:   3    -0.632122084045E+03    0.16187E-01   -0.35202E-02   696   0.698E-01    0.204E-01
DAV:   4    -0.632121559072E+03    0.52497E-03   -0.23587E-02   704   0.494E-01    0.171E-01
DAV:   5    -0.632120891641E+03    0.66743E-03   -0.32444E-03   704   0.179E-01    0.796E-02
DAV:   6    -0.632120558469E+03    0.33317E-03   -0.29855E-03   704   0.156E-01    0.110E-01
DAV:   7    -0.632120136220E+03    0.42225E-03   -0.16590E-03   744   0.171E-01    0.450E-02
DAV:   8    -0.632120028081E+03    0.10814E-03   -0.98283E-04   648   0.125E-01
   1 F= -.63212003E+03 E0= -.63212003E+03  d E =-.125621E-14  mag=     1.0000

  free  energy   TOTEN  =      -632.12002808 eV
  energy  without entropy=     -632.12002808  energy(sigma->0) =     -632.12002808
```

It has 1 electron more than the nominal charges would give. It started from an earlier relaxed structure of charge −2, whose atoms had ended in other places. In 47 steps F fell by 1.55 eV, E0 ended at −632.1200 eV, and the largest force ended at 0.122 eV/Å. The cell's moment is 1.00 μB. The relaxation and the second sampling of k took 35 min of wall time on 16 CPU cores.

Its atoms are H 1 to 25, Li 26 to 84, N 85 to 96 and O 97 to 120. These are the relaxed atoms nearest to the defect, and any others that moved far or hold much spin, with the moments that VASP found in their spheres.

| Atom | From the defect (Å) | Offset x, y, z (Å) | Moved (Å) | Moment (μB) |
|---|---|---|---|---|
| H25 (the defect's) | 0.00 | 0.00 0.00 0.00 | 2.16 | 0.01 |
| N90 | 1.06 | −0.41 0.39 −0.89 | 0.43 | 0.07 |
| H11 | 1.57 | −1.20 0.90 −0.46 | 1.76 | 0.00 |
| H5 | 1.68 | 0.22 1.11 −1.23 | 1.14 | 0.00 |
| H2 | 2.04 | 1.09 0.21 1.71 | 0.17 | 0.01 |
| H4 | 2.26 | −0.32 −1.40 1.74 | 0.59 | 0.01 |
| Li30 | 2.31 | 0.81 −0.88 −1.97 | 0.04 | 0.00 |
| H15 | 2.33 | 1.10 −2.06 −0.06 | 0.20 | 0.00 |
| H20 | 2.43 | −0.35 1.67 1.72 | 0.98 | 0.01 |
| H19 | 2.64 | 1.15 2.37 0.04 | 0.48 | 0.00 |
| H12 | 2.66 | −2.02 0.08 1.72 | 0.72 | 0.01 |
| Li47 | 2.70 | −1.55 −0.99 −1.98 | 0.09 | 0.00 |
| N92 | 2.93 | 1.85 −2.15 −0.75 | 0.07 | 0.01 |
| N95 | 3.01 | 1.99 0.11 2.25 | 0.15 | 0.06 |
| Li79 | 3.17 | −1.88 1.42 −2.12 | 0.42 | 0.00 |
| H6 | 3.43 | −0.57 −2.95 1.65 | 0.51 | 0.00 |
| H1 | 3.55 | −2.19 2.78 0.12 | 0.60 | 0.00 |
| H3 | 3.62 | −3.26 −1.58 −0.08 | 0.35 | 0.00 |
| H13 | 4.13 | 2.41 3.36 0.00 | 0.35 | 0.00 |

VASP's levels round the last filled one were these, in eV.

```
 spin component 1
 k-point     1 :       0.2300   -0.3130    0.4170
  band No.  band energies     occupation
    140       0.1849      1.00000
    141       0.3252      1.00000
    142       0.4764      1.00000
    143       0.5034      1.00000
    144       0.5881      1.00000
    145       4.3506      1.00000
    146       5.6492      0.00000
    147       6.3086      0.00000
    148       6.3517      0.00000
    149       6.5383      0.00000
    150       6.5919      0.00000
    151       6.6493      0.00000
 spin component 2
 k-point     1 :       0.2300   -0.3130    0.4170
  band No.  band energies     occupation
    139       0.1846      1.00000
    140       0.2096      1.00000
    141       0.3353      1.00000
    142       0.4908      1.00000
    143       0.5461      1.00000
    144       0.6047      1.00000
    145       5.1948      0.00000
    146       6.0845      0.00000
    147       6.3329      0.00000
    148       6.4588      0.00000
    149       6.5786      0.00000
    150       6.6348      0.00000
```

The mean potential at the atoms differs from the perfect cell's so that +0.021 eV is added to each, and the perfect cell's highest filled level, 0.634 eV, is taken away. The shares are from VASP's projections on the atoms.

| Spin | Band | Level (eV) | Filling | Atoms spanned | Largest shares |
|---|---|---|---|---|---|
| up | 145 | 3.74 | 1.00 | 13.2 | N90 15%, N95 13%, N85 12% |
| up | 146 | 5.04 | 0.00 | 28.2 | N96 9%, N91 8%, N86 6% |
| down | 144 | −0.01 | 1.00 | 6.5 | N88 33%, N92 15%, N86 12% |
| down | 145 | 4.58 | 0.00 | 28 | N90 7%, N85 7%, N89 6% |

VASP's potentials at the atoms were these, in eV.

```
       1 -38.8778       2 -38.8163       3 -39.0999       4 -38.5836       5 -40.0522
       6 -39.1359       7 -39.0834       8 -39.6724       9 -38.9343      10 -39.5776
      11 -39.9636      12 -38.8931      13 -39.0071      14 -39.4214      15 -38.9851
      16 -39.6040      17 -39.1916      18 -39.5033      19 -39.0191      20 -38.8945
      21 -39.2185      22 -39.1798      23 -39.2131      24 -39.3771      25 -39.2890
      26 -28.3981      27 -27.7742      28 -27.8661      29 -28.4083      30 -28.2574
      31 -27.6938      32 -28.2787      33 -28.5114      34 -28.1083      35 -28.0800
      36 -28.2987      37 -28.2812      38 -27.9821      39 -28.2560      40 -28.0378
      41 -27.8981      42 -28.3845      43 -28.7622      44 -28.0752      45 -28.2189
      46 -28.3792      47 -27.7288      48 -27.7072      49 -28.3435      50 -27.8103
      51 -27.6837      52 -28.3441      53 -28.3874      54 -28.1404      55 -28.1515
      56 -28.4798      57 -27.7365      58 -27.9540      59 -28.3642      60 -28.1177
      61 -27.6736      62 -28.2890      63 -28.1538      64 -28.1651      65 -28.1499
      66 -28.4557      67 -27.9384      68 -28.3959      69 -28.1100      70 -27.9834
      71 -28.3486      72 -28.5758      73 -28.0201      74 -28.2581      75 -28.3686
      76 -27.7844      77 -27.8192      78 -28.2863      79 -27.9074      80 -27.7040
      81 -28.3303      82 -28.4451      83 -28.1271      84 -28.1102      85 -68.4521
      86 -68.4757      87 -69.1151      88 -68.4366      89 -68.7100      90 -70.3862
      91 -69.0087      92 -68.5496      93 -68.6264      94 -68.4926      95 -68.7537
      96 -68.6187      97 -75.4905      98 -75.7064      99 -75.8402     100 -75.3374
     101 -75.4429     102 -75.7107     103 -75.8188     104 -75.0171     105 -75.4708
     106 -75.7401     107 -75.8136     108 -75.1029     109 -75.5119     110 -75.7492
     111 -75.8356     112 -75.2979     113 -75.4577     114 -75.7386     115 -75.8929
     116 -75.0875     117 -75.4495     118 -75.7356     119 -75.9135     120 -75.0619
```

The point-charge model gives +0.235 eV for the images. Beyond 3.68 Å the 92 far atoms' potentials differ from the model's by −0.016 V, with a scatter of 0.264 V. So E_corr = 0.235 − (−1)(−0.016) = +0.219 eV.

E_defect − E_perfect = −632.1200 − (−636.8939) = 4.774 eV.

With the second sampling of k the same atoms gave this.

```
   1 F= -.63224961E+03 E0= -.63224961E+03  d E =-.467224E-27  mag=     1.0000
```

There the difference is −632.2496 − (−637.0867) = 4.837 eV. The error bar is √(0.063² + 0.264² + 0.008²), which is rounded to 0.27 eV.

Against the pure elements, with E_F = 0, E_f = 4.774 + (0.219) + (−2.321) − (−3.410) + (−1)(−0.054) = 6.14 ± 0.27 eV. It becomes 6.14 + (−1.37) − (−0.47) = 5.24 eV when O-rich and 6.14 + (−0.50) − (−0.41) = 6.05 eV when O-poor.

##### Charge −1, another start, from the atoms of charge 0

VASP printed this energy after each step of the relaxation, in eV, and then these last iterations.

```
   1 F= -.63171456E+03 E0= -.63171456E+03  d E =-.358971E-14  mag=     1.0007
   1 F= -.63188883E+03 E0= -.63188883E+03  d E =-.631889E+03  mag=     1.0006
   2 F= -.63194616E+03 E0= -.63194616E+03  d E =-.631946E+03  mag=     0.9975
   3 F= -.63195397E+03 E0= -.63195397E+03  d E =-.631954E+03  mag=     1.0008
   4 F= -.63196440E+03 E0= -.63196440E+03  d E =-.631964E+03  mag=     0.9976
   5 F= -.63196582E+03 E0= -.63196582E+03  d E =-.631966E+03  mag=     0.9990
   6 F= -.63196663E+03 E0= -.63196663E+03  d E =-.631967E+03  mag=     1.0008
   7 F= -.63196979E+03 E0= -.63196979E+03  d E =-.631970E+03  mag=     0.9998
   8 F= -.63197207E+03 E0= -.63197207E+03  d E =-.631972E+03  mag=     1.0001
   9 F= -.63197346E+03 E0= -.63197346E+03  d E =-.631973E+03  mag=     1.0014
  10 F= -.63197599E+03 E0= -.63197599E+03  d E =-.631976E+03  mag=     0.9983
  11 F= -.63197724E+03 E0= -.63197724E+03  d E =-.631977E+03  mag=     0.9995
   1 F= -.63197878E+03 E0= -.63197878E+03  d E =-.110782E-20  mag=     1.0000

       N       E                     dE             d eps       ncg     rms          rms(c)
...
DAV:   4    -0.631983411363E+03    0.81773E-03   -0.51839E-02   704   0.685E-01    0.266E-01
DAV:   5    -0.631981445325E+03    0.19660E-02   -0.67490E-03   704   0.276E-01    0.116E-01
DAV:   6    -0.631980056906E+03    0.13884E-02   -0.39831E-03   704   0.229E-01    0.131E-01
DAV:   7    -0.631978937622E+03    0.11193E-02   -0.33912E-03   848   0.265E-01    0.756E-02
DAV:   8    -0.631978885481E+03    0.52142E-04   -0.25441E-03   672   0.153E-01    0.721E-02
DAV:   9    -0.631978777596E+03    0.10788E-03   -0.28045E-04   392   0.574E-02
   1 F= -.63197878E+03 E0= -.63197878E+03  d E =-.110782E-20  mag=     1.0000

  free  energy   TOTEN  =      -631.97877760 eV
  energy  without entropy=     -631.97877760  energy(sigma->0) =     -631.97877760
```

It started from an earlier relaxed structure of charge 0, whose atoms had ended in other places. In 13 steps F fell by 0.26 eV, E0 ended at −631.9788 eV, and the largest force ended at 0.034 eV/Å. The cell's moment is 1.00 μB. The relaxation and the second sampling of k took 11 min of wall time on 16 CPU cores.

Its atoms are H 1 to 25, Li 26 to 84, N 85 to 96 and O 97 to 120. These are the relaxed atoms nearest to the defect, and any others that moved far or hold much spin, with the moments that VASP found in their spheres.

| Atom | From the defect (Å) | Offset x, y, z (Å) | Moved (Å) | Moment (μB) |
|---|---|---|---|---|
| H25 (the defect's) | 0.00 | 0.00 0.00 0.00 | 1.14 | 0.00 |
| N88 | 1.04 | −0.66 0.73 −0.32 | 0.05 | 0.02 |
| H1 | 1.64 | −0.55 1.50 0.36 | 0.08 | 0.00 |
| H7 | 1.64 | −1.60 0.35 −0.14 | 0.12 | 0.00 |
| Li79 | 1.96 | 0.55 −0.48 −1.81 | 0.21 | 0.00 |
| N90 | 2.23 | 1.51 −1.57 −0.48 | 0.20 | 0.02 |
| H22 | 2.31 | 0.87 0.80 1.98 | 0.74 | 0.00 |
| H11 | 2.41 | 1.19 −2.06 0.36 | 0.43 | 0.00 |
| H12 | 2.46 | 0.07 −1.48 1.96 | 0.90 | 0.00 |
| H17 | 2.55 | −2.09 −1.46 0.01 | 0.20 | 0.00 |
| H5 | 2.58 | 2.34 −1.08 −0.14 | 0.34 | 0.00 |
| Li57 | 2.66 | 0.45 1.95 −1.76 | 0.11 | 0.00 |
| H8 | 2.96 | −2.15 0.42 1.99 | 0.18 | 0.00 |
| H14 | 3.00 | −1.48 −1.74 1.95 | 0.36 | 0.00 |
| H4 | 3.68 | 0.09 3.11 1.95 | 0.49 | 0.00 |
| H9 | 3.81 | 0.18 −3.80 0.05 | 0.44 | 0.00 |
| H6 | 3.90 | −1.47 3.03 1.97 | 0.53 | 0.00 |
| H3 | 4.18 | −1.38 −3.95 0.08 | 0.34 | 0.00 |

VASP's levels round the last filled one were these, in eV.

```
 spin component 1
 k-point     1 :       0.2300   -0.3130    0.4170
  band No.  band energies     occupation
    140       0.2686      1.00000
    141       0.3130      1.00000
    142       0.3788      1.00000
    143       0.5377      1.00000
    144       0.5852      1.00000
    145       4.8327      1.00000
    146       5.7648      0.00000
    147       6.2820      0.00000
    148       6.3109      0.00000
    149       6.3651      0.00000
    150       6.5037      0.00000
    151       6.6004      0.00000
 spin component 2
 k-point     1 :       0.2300   -0.3130    0.4170
  band No.  band energies     occupation
    139       0.1888      1.00000
    140       0.2925      1.00000
    141       0.3394      1.00000
    142       0.4059      1.00000
    143       0.5679      1.00000
    144       0.6187      1.00000
    145       5.1025      0.00000
    146       6.0644      0.00000
    147       6.3131      0.00000
    148       6.4604      0.00000
    149       6.5027      0.00000
    150       6.5945      0.00000
```

The mean potential at the atoms differs from the perfect cell's so that +0.018 eV is added to each, and the perfect cell's highest filled level, 0.634 eV, is taken away. The shares are from VASP's projections on the atoms.

| Spin | Band | Level (eV) | Filling | Atoms spanned | Largest shares |
|---|---|---|---|---|---|
| up | 145 | 4.22 | 1.00 | 25.7 | N86 8%, N91 8%, N85 7% |
| up | 146 | 5.15 | 0.00 | 21.1 | N91 10%, N86 9%, N92 9% |
| down | 144 | 0.00 | 1.00 | 5.9 | N90 33%, N92 22%, N86 8% |
| down | 145 | 4.49 | 0.00 | 27.7 | N86 7%, N91 7%, N85 6% |

The orbital that holds the electron, or part of it, spans 25.7 atoms and lies near the conduction band's edge, so the electron has gone to the band. Another start for this charge left no carrier in a band, and that one counts as the defect's own state. Its cell's energy is 0.14 eV lower than this.

##### Charge −1, another start

VASP printed this energy after each step of the relaxation, in eV, and then these last iterations.

```
   1 F= -.62947711E+03 E0= -.62947711E+03  d E =-.624716E-11  mag=     1.0000
   1 F= -.63071293E+03 E0= -.63071293E+03  d E =-.630713E+03  mag=     0.9994
   2 F= -.63097643E+03 E0= -.63097643E+03  d E =-.630976E+03  mag=     0.9997
   3 F= -.63110226E+03 E0= -.63110226E+03  d E =-.631102E+03  mag=     0.9998
   4 F= -.63114710E+03 E0= -.63114710E+03  d E =-.631147E+03  mag=     1.0000
   5 F= -.63117261E+03 E0= -.63117261E+03  d E =-.631173E+03  mag=     0.9999
   6 F= -.63119185E+03 E0= -.63119185E+03  d E =-.631192E+03  mag=     0.9999
   7 F= -.63120997E+03 E0= -.63120997E+03  d E =-.631210E+03  mag=     1.0001
   8 F= -.63123158E+03 E0= -.63123158E+03  d E =-.631232E+03  mag=     1.0002
   9 F= -.63124986E+03 E0= -.63124986E+03  d E =-.631250E+03  mag=     1.0000
  10 F= -.63128156E+03 E0= -.63128156E+03  d E =-.631282E+03  mag=     0.9999
  11 F= -.63129875E+03 E0= -.63129875E+03  d E =-.631299E+03  mag=     1.0002
  12 F= -.63135124E+03 E0= -.63135124E+03  d E =-.631351E+03  mag=     0.9997
  13 F= -.63138702E+03 E0= -.63138702E+03  d E =-.631387E+03  mag=     1.0000
  14 F= -.63140876E+03 E0= -.63140876E+03  d E =-.631409E+03  mag=     1.0000
  15 F= -.63132988E+03 E0= -.63132988E+03  d E =-.631330E+03  mag=     1.0001
  16 F= -.63144370E+03 E0= -.63144370E+03  d E =-.631444E+03  mag=     1.0000
  17 F= -.63145783E+03 E0= -.63145783E+03  d E =-.631458E+03  mag=     0.9999
  18 F= -.63147085E+03 E0= -.63147085E+03  d E =-.631471E+03  mag=     1.0001
  19 F= -.63148072E+03 E0= -.63148072E+03  d E =-.631481E+03  mag=     1.0000
  20 F= -.63148760E+03 E0= -.63148760E+03  d E =-.631488E+03  mag=     1.0000
  21 F= -.63149473E+03 E0= -.63149473E+03  d E =-.631495E+03  mag=     1.0000
  22 F= -.63149920E+03 E0= -.63149920E+03  d E =-.631499E+03  mag=     1.0000
  23 F= -.63150426E+03 E0= -.63150426E+03  d E =-.631504E+03  mag=     1.0000
  24 F= -.63150768E+03 E0= -.63150768E+03  d E =-.631508E+03  mag=     1.0000
  25 F= -.63151126E+03 E0= -.63151126E+03  d E =-.631511E+03  mag=     0.9999
  26 F= -.63151434E+03 E0= -.63151434E+03  d E =-.631514E+03  mag=     1.0001
  27 F= -.63151664E+03 E0= -.63151664E+03  d E =-.631517E+03  mag=     1.0001
   1 F= -.63151863E+03 E0= -.63151863E+03  d E =-.294714E-20  mag=     1.0000

       N       E                     dE             d eps       ncg     rms          rms(c)
DAV:   1    -0.631570311464E+03   -0.63157E+03   -0.34026E+00   688   0.545E+00    0.159E+00
DAV:   2    -0.631539619587E+03    0.30692E-01   -0.15253E-01   664   0.112E+00    0.889E-01
DAV:   3    -0.631517659792E+03    0.21960E-01   -0.60376E-02   688   0.879E-01    0.231E-01
DAV:   4    -0.631519276492E+03   -0.16167E-02   -0.27008E-02   720   0.470E-01    0.221E-01
DAV:   5    -0.631518775277E+03    0.50121E-03   -0.28722E-03   712   0.174E-01    0.999E-02
DAV:   6    -0.631518628703E+03    0.14657E-03   -0.93824E-04   592   0.952E-02
   1 F= -.63151863E+03 E0= -.63151863E+03  d E =-.294714E-20  mag=     1.0000

  free  energy   TOTEN  =      -631.51862870 eV
  energy  without entropy=     -631.51862870  energy(sigma->0) =     -631.51862870
```

It has 1 electron more than the nominal charges would give. It started from the perfect crystal's positions, with the bonds round one or two ions bent to hold the extra charge, slightly shaken. In 29 steps F fell by 2.04 eV, E0 ended at −631.5186 eV, and the largest force ended at 0.107 eV/Å. The cell's moment is 1.00 μB. The relaxation and the second sampling of k took 21 min of wall time on 16 CPU cores.

Its atoms are H 1 to 25, Li 26 to 84, N 85 to 96 and O 97 to 120. These are the relaxed atoms nearest to the defect, and any others that moved far or hold much spin, with the moments that VASP found in their spheres.

| Atom | From the defect (Å) | Offset x, y, z (Å) | Moved (Å) | Moment (μB) |
|---|---|---|---|---|
| H25 (the defect's) | 0.00 | 0.00 0.00 0.00 | 1.24 | 0.24 |
| H19 | 1.76 | 1.68 0.51 −0.21 | 0.11 | 0.00 |
| H22 | 1.80 | −0.27 0.68 1.65 | 0.84 | 0.00 |
| N90 | 1.82 | 0.34 −1.67 −0.63 | 0.21 | 0.21 |
| H5 | 1.89 | 1.28 −1.32 −0.44 | 0.18 | 0.00 |
| Li79 | 2.00 | −0.92 −0.38 −1.73 | 0.07 | −0.01 |
| H11 | 2.12 | 0.05 −2.10 0.26 | 0.25 | 0.00 |
| H1 | 2.17 | −1.95 0.92 0.23 | 0.68 | 0.00 |
| H21 | 2.38 | 0.51 2.32 0.00 | 0.67 | 0.00 |
| H20 | 2.45 | 1.23 0.85 1.94 | 0.39 | 0.00 |
| N88 | 2.52 | −2.26 0.82 −0.73 | 0.34 | 0.03 |
| H12 | 2.52 | −1.38 −1.31 1.65 | 0.98 | 0.00 |
| N93 | 2.61 | 0.34 0.81 2.46 | 0.20 | 0.03 |
| H2 | 2.76 | 1.72 −1.24 1.75 | 0.12 | 0.00 |
| H7 | 3.16 | −3.08 0.21 −0.69 | 0.50 | 0.00 |
| H4 | 3.82 | −1.24 3.15 1.76 | 0.53 | 0.00 |
| H3 | 3.90 | −2.31 −3.14 0.08 | 0.63 | 0.00 |
| H6 | 4.37 | −0.44 −4.02 1.67 | 0.37 | 0.00 |
| H9 | 4.54 | −3.78 2.52 −0.16 | 0.35 | 0.00 |

VASP's levels round the last filled one were these, in eV.

```
 spin component 1
 k-point     1 :       0.2300   -0.3130    0.4170
  band No.  band energies     occupation
    140       0.3047      1.00000
    141       0.3605      1.00000
    142       0.5476      1.00000
    143       0.6114      1.00000
    144       0.8803      1.00000
    145       2.3157      1.00000
    146       5.4350      0.00000
    147       6.1714      0.00000
    148       6.2660      0.00000
    149       6.4323      0.00000
    150       6.5442      0.00000
    151       6.6095      0.00000
 spin component 2
 k-point     1 :       0.2300   -0.3130    0.4170
  band No.  band energies     occupation
    139       0.2779      1.00000
    140       0.3117      1.00000
    141       0.3708      1.00000
    142       0.5720      1.00000
    143       0.6271      1.00000
    144       1.0473      1.00000
    145       4.3921      0.00000
    146       5.5755      0.00000
    147       6.1733      0.00000
    148       6.3139      0.00000
    149       6.4467      0.00000
    150       6.5467      0.00000
```

The mean potential at the atoms differs from the perfect cell's so that +0.033 eV is added to each, and the perfect cell's highest filled level, 0.634 eV, is taken away. The shares are from VASP's projections on the atoms.

| Spin | Band | Level (eV) | Filling | Atoms spanned | Largest shares |
|---|---|---|---|---|---|
| up | 144 | 0.28 | 1.00 | 3.1 | N88 55%, N90 9%, O108 5% |
| up | 145 | 1.71 | 1.00 | 4.4 | N90 37%, H25 28%, N88 10% |
| up | 146 | 4.83 | 0.00 | 28 | N91 8%, N89 8%, N86 6% |
| down | 144 | 0.45 | 1.00 | 2.5 | N88 62%, N90 7%, N86 4% |
| down | 145 | 3.79 | 0.00 | 6.3 | N90 28%, H25 26%, N93 7% |

VASP's potentials at the atoms were these, in eV.

```
       1 -38.4621       2 -39.7745       3 -39.0398       4 -39.6578       5 -39.2637
       6 -39.5495       7 -38.5941       8 -39.7543       9 -38.8051      10 -39.8284
      11 -39.1007      12 -39.6016      13 -38.8864      14 -39.8243      15 -39.0015
      16 -39.8045      17 -39.2314      18 -39.7716      19 -38.7661      20 -39.7045
      21 -38.9289      22 -39.1787      23 -38.9664      24 -39.8031      25 -35.2306
      26 -28.6567      27 -27.5019      28 -27.8075      29 -28.4291      30 -27.9354
      31 -27.4787      32 -28.3984      33 -28.7530      34 -28.0654      35 -28.1304
      36 -28.6240      37 -28.3100      38 -27.8354      39 -28.4324      40 -27.6556
      41 -27.8847      42 -28.5087      43 -28.7723      44 -27.9962      45 -28.1789
      46 -28.7422      47 -27.4456      48 -27.6282      49 -28.4437      50 -27.7019
      51 -27.4931      52 -28.3913      53 -28.6341      54 -28.1225      55 -28.1245
      56 -28.8523      57 -27.3642      58 -27.8459      59 -28.5485      60 -27.9384
      61 -27.4630      62 -28.4619      63 -28.4842      64 -28.1062      65 -28.0978
      66 -28.7269      67 -27.7954      68 -28.5505      69 -27.9797      70 -27.8406
      71 -28.4492      72 -28.8336      73 -28.0089      74 -28.1976      75 -28.6894
      76 -27.5629      77 -27.5604      78 -28.4114      79 -27.4292      80 -27.4899
      81 -28.4815      82 -28.7932      83 -28.0968      84 -28.1226      85 -69.0243
      86 -68.3364      87 -69.3222      88 -67.9134      89 -69.1968      90 -68.8863
      91 -69.2487      92 -68.3825      93 -68.9529      94 -68.3432      95 -69.3175
      96 -68.5183      97 -75.4139      98 -75.7422      99 -76.0534     100 -75.1281
     101 -75.3234     102 -75.7658     103 -76.0312     104 -74.8582     105 -75.3564
     106 -75.7991     107 -76.0507     108 -74.8323     109 -75.4089     110 -75.7888
     111 -76.0318     112 -75.1014     113 -75.3348     114 -75.7795     115 -76.0908
     116 -74.7899     117 -75.3400     118 -75.7827     119 -76.1125     120 -74.8915
```

The point-charge model gives +0.235 eV for the images. Beyond 3.68 Å the 94 far atoms' potentials differ from the model's by +0.002 V, with a scatter of 0.112 V. So E_corr = 0.235 − (−1)(0.002) = +0.237 eV.

E_defect − E_perfect = −631.5186 − (−636.8939) = 5.375 eV.

With the second sampling of k the same atoms gave this.

```
   1 F= -.63168663E+03 E0= -.63168663E+03  d E =-.318784E-14  mag=     1.0000
```

There the difference is −631.6866 − (−637.0867) = 5.400 eV. The error bar is √(0.025² + 0.112² + 0.007²), which is rounded to 0.12 eV.

Against the pure elements, with E_F = 0, E_f = 5.375 + (0.237) + (−2.321) − (−3.410) + (−1)(−0.054) = 6.76 ± 0.12 eV. It becomes 6.76 + (−1.37) − (−0.47) = 5.86 eV when O-rich and 6.76 + (−0.50) − (−0.41) = 6.67 eV when O-poor. The first start shown for this charge has a formation energy lower by 0.619 eV, and that one counts.

##### Charge −2

VASP printed this energy after each step of the relaxation, in eV, and then these last iterations.

```
   1 F= -.62362900E+03 E0= -.62362900E+03  d E =-.216351E-15
   1 F= -.62525705E+03 E0= -.62525705E+03  d E =-.625257E+03
   2 F= -.62628251E+03 E0= -.62628251E+03  d E =-.626283E+03
   3 F= -.62695902E+03 E0= -.62695902E+03  d E =-.626959E+03
   4 F= -.62739832E+03 E0= -.62739832E+03  d E =-.627398E+03
   5 F= -.62760448E+03 E0= -.62760448E+03  d E =-.627604E+03
   6 F= -.62765110E+03 E0= -.62765110E+03  d E =-.627651E+03
   7 F= -.62781753E+03 E0= -.62781753E+03  d E =-.627818E+03
   8 F= -.62791273E+03 E0= -.62791273E+03  d E =-.627913E+03
   9 F= -.62799719E+03 E0= -.62799719E+03  d E =-.627997E+03
  10 F= -.62807514E+03 E0= -.62807514E+03  d E =-.628075E+03
  11 F= -.62813241E+03 E0= -.62813241E+03  d E =-.628132E+03
  12 F= -.62820258E+03 E0= -.62820258E+03  d E =-.628203E+03
  13 F= -.62824320E+03 E0= -.62824320E+03  d E =-.628243E+03
  14 F= -.62841211E+03 E0= -.62841211E+03  d E =-.628412E+03
  15 F= -.62846245E+03 E0= -.62846245E+03  d E =-.628462E+03
  16 F= -.62859157E+03 E0= -.62859157E+03  d E =-.628592E+03
  17 F= -.62871540E+03 E0= -.62871540E+03  d E =-.628715E+03
  18 F= -.62883163E+03 E0= -.62883163E+03  d E =-.628832E+03
  19 F= -.62894536E+03 E0= -.62894536E+03  d E =-.628945E+03
  20 F= -.62909087E+03 E0= -.62909087E+03  d E =-.629091E+03
  21 F= -.62923338E+03 E0= -.62923338E+03  d E =-.629233E+03
  22 F= -.62919841E+03 E0= -.62919841E+03  d E =-.629198E+03
  23 F= -.62935704E+03 E0= -.62935704E+03  d E =-.629357E+03
  24 F= -.62945068E+03 E0= -.62945068E+03  d E =-.629451E+03
  25 F= -.62949462E+03 E0= -.62949462E+03  d E =-.629495E+03
  26 F= -.62952701E+03 E0= -.62952701E+03  d E =-.629527E+03
  27 F= -.62957480E+03 E0= -.62957480E+03  d E =-.629575E+03
  28 F= -.62959763E+03 E0= -.62959763E+03  d E =-.629598E+03
  29 F= -.62961967E+03 E0= -.62961967E+03  d E =-.629620E+03
  30 F= -.62964316E+03 E0= -.62964316E+03  d E =-.629643E+03
  31 F= -.62966341E+03 E0= -.62966341E+03  d E =-.629663E+03
  32 F= -.62968412E+03 E0= -.62968412E+03  d E =-.629684E+03
  33 F= -.62969672E+03 E0= -.62969672E+03  d E =-.629697E+03
  34 F= -.62969872E+03 E0= -.62969872E+03  d E =-.629699E+03
  35 F= -.62972001E+03 E0= -.62972001E+03  d E =-.629720E+03
  36 F= -.62972567E+03 E0= -.62972567E+03  d E =-.629726E+03
  37 F= -.62973220E+03 E0= -.62973220E+03  d E =-.629732E+03
  38 F= -.62973830E+03 E0= -.62973830E+03  d E =-.629738E+03
  39 F= -.62974128E+03 E0= -.62974128E+03  d E =-.629741E+03
  40 F= -.62974412E+03 E0= -.62974412E+03  d E =-.629744E+03
   1 F= -.62974626E+03 E0= -.62974626E+03  d E =-.241878E-11

       N       E                     dE             d eps       ncg     rms          rms(c)
DAV:   1    -0.629787822616E+03   -0.62979E+03   -0.21232E+00   344   0.430E+00    0.125E+00
DAV:   2    -0.629762774630E+03    0.25048E-01   -0.11575E-01   328   0.964E-01    0.710E-01
DAV:   3    -0.629746127557E+03    0.16647E-01   -0.43504E-02   352   0.742E-01    0.205E-01
DAV:   4    -0.629746695581E+03   -0.56802E-03   -0.20536E-02   360   0.431E-01    0.178E-01
DAV:   5    -0.629746432203E+03    0.26338E-03   -0.15717E-03   352   0.128E-01    0.107E-01
DAV:   6    -0.629746257014E+03    0.17519E-03   -0.10546E-03   304   0.870E-02
   1 F= -.62974626E+03 E0= -.62974626E+03  d E =-.241878E-11

  free  energy   TOTEN  =      -629.74625701 eV
  energy  without entropy=     -629.74625701  energy(sigma->0) =     -629.74625701
```

It has 2 electrons more than the nominal charges would give. It started from the perfect crystal's positions, slightly shaken. In 42 steps F fell by 6.12 eV, E0 ended at −629.7463 eV, and the largest force ended at 0.092 eV/Å. Its electrons are even in number, and this run had no unpaired spins. The relaxation and the second sampling of k took 12 min of wall time on 16 CPU cores.

Its atoms are H 1 to 25, Li 26 to 84, N 85 to 96 and O 97 to 120. These are the relaxed atoms nearest to the defect, and any others that moved far.

| Atom | From the defect (Å) | Offset x, y, z (Å) | Moved (Å) |
|---|---|---|---|
| H25 (the defect's) | 0.00 | 0.00 0.00 0.00 | 2.01 |
| H2 | 1.70 | 1.65 −0.09 −0.36 | 0.23 |
| H4 | 1.71 | 0.09 −1.68 −0.34 | 0.69 |
| H20 | 1.83 | 0.11 1.75 −0.52 | 0.91 |
| H11 | 1.89 | 0.01 −0.14 −1.88 | 0.75 |
| H12 | 1.91 | −1.83 −0.12 −0.52 | 0.71 |
| Li46 | 1.92 | −1.14 1.14 1.04 | 0.29 |
| Li43 | 1.94 | 1.15 1.01 1.20 | 0.27 |
| Li53 | 1.97 | −1.05 −1.15 1.20 | 0.24 |
| Li26 | 2.20 | 1.24 −1.27 1.31 | 0.15 |
| N93 | 2.49 | 0.13 2.48 0.20 | 0.24 |
| N89 | 2.54 | −2.53 −0.06 0.22 | 0.30 |
| N85 | 2.54 | 0.11 −2.52 0.25 | 0.11 |
| N95 | 2.57 | 2.57 −0.15 0.13 | 0.18 |
| N90 | 2.89 | 0.21 −0.05 −2.88 | 0.31 |
| H5 | 3.14 | 0.94 0.66 −2.92 | 0.71 |
| H6 | 3.30 | 0.06 −3.27 −0.45 | 0.63 |
| H22 | 3.35 | −0.10 3.33 −0.32 | 0.45 |
| H19 | 3.41 | 1.72 2.13 −2.03 | 0.47 |
| H14 | 3.42 | −3.41 −0.04 −0.28 | 0.43 |
| H1 | 3.46 | −1.68 2.36 −1.90 | 0.75 |
| H3 | 3.84 | −2.67 −1.82 −2.08 | 0.38 |
| H13 | 4.78 | 2.99 3.11 −2.06 | 0.38 |

VASP's levels round the last filled one were these, in eV.

```
 k-point     1 :       0.2300   -0.3130    0.4170
  band No.  band energies     occupation
    140       0.4398      2.00000
    141       0.4914      2.00000
    142       0.5139      2.00000
    143       0.7065      2.00000
    144       1.1530      2.00000
    145       1.2192      2.00000
    146       5.5862      0.00000
    147       6.2123      0.00000
    148       6.4452      0.00000
    149       6.4537      0.00000
    150       6.6181      0.00000
    151       6.7156      0.00000
```

The mean potential at the atoms differs from the perfect cell's so that +0.022 eV is added to each, and the perfect cell's highest filled level, 0.634 eV, is taken away. The shares are from VASP's projections on the atoms.

| Band | Level (eV) | Filling | Atoms spanned | Largest shares |
|---|---|---|---|---|
| 144 | 0.54 | 1.00 | 5.7 | H25 37%, O107 14%, N95 7% |
| 145 | 0.61 | 1.00 | 3.2 | N90 50%, N88 23%, Li79 4% |
| 146 | 4.97 | 0.00 | 32.4 | N91 7%, N96 7%, N86 6% |

VASP's potentials at the atoms were these, in eV.

```
       1 -38.6117       2 -39.0645       3 -39.0988       4 -38.8640       5 -38.4306
       6 -39.0817       7 -38.8366       8 -39.6582       9 -38.7932      10 -39.6473
      11 -37.9751      12 -39.1639      13 -39.0979      14 -39.6343      15 -38.8842
      16 -39.6840      17 -39.3942      18 -39.5773      19 -39.2086      20 -39.0815
      21 -39.1429      22 -39.2784      23 -39.2611      24 -39.4662      25 -33.4670
      26 -28.6459      27 -27.7496      28 -27.9469      29 -28.3688      30 -27.6883
      31 -27.7301      32 -28.4584      33 -28.5663      34 -28.2711      35 -28.2690
      36 -28.2998      37 -28.3130      38 -28.0382      39 -28.4629      40 -27.9515
      41 -28.0308      42 -28.3360      43 -29.0545      44 -28.1958      45 -28.3473
      46 -28.7656      47 -27.2958      48 -27.8134      49 -28.4027      50 -27.8822
      51 -27.6875      52 -28.3299      53 -28.7490      54 -28.2632      55 -28.2573
      56 -28.5580      57 -27.5122      58 -28.0280      59 -28.5358      60 -28.0940
      61 -27.6721      62 -28.5059      63 -28.2625      64 -28.3086      65 -28.3299
      66 -28.5332      67 -27.9813      68 -28.5401      69 -28.1148      70 -28.0699
      71 -28.5712      72 -28.6538      73 -28.2053      74 -28.3978      75 -28.4966
      76 -27.6738      77 -27.7494      78 -28.4434      79 -27.1627      80 -27.7291
      81 -28.4915      82 -28.5357      83 -28.2983      84 -28.2782      85 -68.4629
      86 -68.3789      87 -69.1348      88 -68.0730      89 -68.8716      90 -67.6338
      91 -69.0441      92 -68.3944      93 -68.7099      94 -68.5587      95 -68.8099
      96 -68.6938      97 -75.6029      98 -75.8429      99 -75.9480     100 -75.2161
     101 -75.5593     102 -75.9018     103 -75.9630     104 -75.0900     105 -75.5486
     106 -75.8595     107 -75.6888     108 -74.9570     109 -75.6296     110 -75.9262
     111 -75.9653     112 -75.3084     113 -75.5655     114 -75.8491     115 -76.0040
     116 -74.9643     117 -75.5506     118 -75.8781     119 -76.0487     120 -75.0506
```

The point-charge model gives +0.940 eV for the images. Beyond 3.68 Å the 96 far atoms' potentials differ from the model's by −0.022 V, with a scatter of 0.117 V. So E_corr = 0.940 − (−2)(−0.022) = +0.897 eV.

E_defect − E_perfect = −629.7463 − (−636.8939) = 7.148 eV.

With the second sampling of k the same atoms gave this.

```
   1 F= -.62990420E+03 E0= -.62990420E+03  d E =-.233035E-14
```

There the difference is −629.9042 − (−637.0867) = 7.182 eV. The error bar is √(0.035² + 0.234² + 0.008²), which is rounded to 0.24 eV.

Against the pure elements, with E_F = 0, E_f = 7.148 + (0.897) + (−2.321) − (−3.410) + (−2)(−0.054) = 9.24 ± 0.24 eV. It becomes 9.24 + (−1.37) − (−0.47) = 8.34 eV when O-rich and 9.24 + (−0.50) − (−0.41) = 9.15 eV when O-poor.

##### Charge −2, another start, from the atoms of charge −1

VASP printed this energy after each step of the relaxation, in eV, and then these last iterations.

```
   1 F= -.62689523E+03 E0= -.62689523E+03  d E =-.211696E-23
   1 F= -.62792000E+03 E0= -.62792000E+03  d E =-.627920E+03
   2 F= -.62839079E+03 E0= -.62839079E+03  d E =-.628391E+03
   3 F= -.62853262E+03 E0= -.62853262E+03  d E =-.628533E+03
   4 F= -.62859975E+03 E0= -.62859975E+03  d E =-.628600E+03
   5 F= -.62866068E+03 E0= -.62866068E+03  d E =-.628661E+03
   6 F= -.62870729E+03 E0= -.62870729E+03  d E =-.628707E+03
   7 F= -.62874939E+03 E0= -.62874939E+03  d E =-.628749E+03
   8 F= -.62878646E+03 E0= -.62878646E+03  d E =-.628786E+03
   9 F= -.62882724E+03 E0= -.62882724E+03  d E =-.628827E+03
  10 F= -.62886600E+03 E0= -.62886600E+03  d E =-.628866E+03
  11 F= -.62889858E+03 E0= -.62889858E+03  d E =-.628899E+03
  12 F= -.62891874E+03 E0= -.62891874E+03  d E =-.628919E+03
  13 F= -.62893286E+03 E0= -.62893286E+03  d E =-.628933E+03
  14 F= -.62895169E+03 E0= -.62895169E+03  d E =-.628952E+03
  15 F= -.62896442E+03 E0= -.62896442E+03  d E =-.628964E+03
  16 F= -.62897348E+03 E0= -.62897348E+03  d E =-.628973E+03
  17 F= -.62897981E+03 E0= -.62897981E+03  d E =-.628980E+03
  18 F= -.62898489E+03 E0= -.62898489E+03  d E =-.628985E+03
  19 F= -.62898984E+03 E0= -.62898984E+03  d E =-.628990E+03
  20 F= -.62899387E+03 E0= -.62899387E+03  d E =-.628994E+03
  21 F= -.62899729E+03 E0= -.62899729E+03  d E =-.628997E+03
  22 F= -.62899867E+03 E0= -.62899867E+03  d E =-.628999E+03
   1 F= -.62900098E+03 E0= -.62900098E+03  d E =-.809905E-31

       N       E                     dE             d eps       ncg     rms          rms(c)
DAV:   1    -0.629032615671E+03   -0.62903E+03   -0.13038E+00   336   0.330E+00    0.102E+00
DAV:   2    -0.629012702293E+03    0.19913E-01   -0.76846E-02   336   0.785E-01    0.579E-01
DAV:   3    -0.629001033825E+03    0.11668E-01   -0.37732E-02   344   0.635E-01    0.167E-01
DAV:   4    -0.629001358938E+03   -0.32511E-03   -0.13149E-02   352   0.332E-01    0.156E-01
DAV:   5    -0.629001092247E+03    0.26669E-03   -0.16278E-03   336   0.121E-01    0.646E-02
DAV:   6    -0.629000984805E+03    0.10744E-03   -0.19889E-04   216   0.534E-02
   1 F= -.62900098E+03 E0= -.62900098E+03  d E =-.809905E-31

  free  energy   TOTEN  =      -629.00098480 eV
  energy  without entropy=     -629.00098480  energy(sigma->0) =     -629.00098480
```

It has 2 electrons more than the nominal charges would give. It started from an earlier relaxed structure of charge −1, whose atoms had ended in other places. In 24 steps F fell by 2.11 eV, E0 ended at −629.0010 eV, and the largest force ended at 0.072 eV/Å. Its electrons are even in number, and this run had no unpaired spins. The relaxation and the second sampling of k took 17 min of wall time on 16 CPU cores.

Its atoms are H 1 to 25, Li 26 to 84, N 85 to 96 and O 97 to 120. These are the relaxed atoms nearest to the defect, and any others that moved far.

| Atom | From the defect (Å) | Offset x, y, z (Å) | Moved (Å) |
|---|---|---|---|
| H25 (the defect's) | 0.00 | 0.00 0.00 0.00 | 1.70 |
| H5 | 1.60 | 0.18 −1.59 0.01 | 1.09 |
| H21 | 1.61 | 0.07 1.61 0.02 | 0.95 |
| H22 | 1.68 | −0.19 0.01 1.67 | 0.73 |
| H19 | 1.82 | 1.79 −0.32 0.00 | 0.31 |
| Li69 | 1.84 | 1.02 0.66 −1.38 | 0.62 |
| H1 | 2.00 | −1.99 −0.04 0.21 | 0.86 |
| Li79 | 2.17 | −1.03 −1.13 −1.54 | 0.21 |
| Li57 | 2.39 | −1.18 1.29 −1.63 | 0.26 |
| H20 | 2.43 | 1.25 −0.01 2.08 | 0.43 |
| N92 | 2.53 | 0.18 2.47 −0.55 | 0.14 |
| N90 | 2.55 | 0.09 −2.52 −0.43 | 0.19 |
| N88 | 2.57 | −2.48 0.05 −0.68 | 0.49 |
| N93 | 2.58 | 0.34 −0.01 2.56 | 0.24 |
| H12 | 3.15 | −1.40 −2.23 1.72 | 0.85 |
| H15 | 3.20 | −0.25 3.19 0.04 | 0.63 |
| H4 | 3.28 | −1.31 2.41 1.79 | 0.48 |
| H7 | 3.44 | −3.37 −0.44 −0.58 | 0.52 |
| H9 | 4.32 | −3.98 1.67 −0.11 | 0.49 |
| H3 | 4.41 | −2.20 −3.82 0.02 | 0.80 |

VASP's levels round the last filled one were these, in eV.

```
 k-point     1 :       0.2300   -0.3130    0.4170
  band No.  band energies     occupation
    140       0.4625      2.00000
    141       0.6844      2.00000
    142       0.8846      2.00000
    143       1.1465      2.00000
    144       1.5124      2.00000
    145       2.0073      2.00000
    146       5.6328      0.00000
    147       5.9743      0.00000
    148       6.3499      0.00000
    149       6.3632      0.00000
    150       6.4512      0.00000
    151       6.6501      0.00000
```

The mean potential at the atoms differs from the perfect cell's so that +0.015 eV is added to each, and the perfect cell's highest filled level, 0.634 eV, is taken away. The shares are from VASP's projections on the atoms.

| Band | Level (eV) | Filling | Atoms spanned | Largest shares |
|---|---|---|---|---|
| 142 | 0.27 | 1.00 | 4.6 | N92 44%, N88 11%, O100 6% |
| 143 | 0.53 | 1.00 | 5.6 | N88 37%, N86 15%, N92 10% |
| 144 | 0.89 | 1.00 | 3.8 | N90 47%, N88 14%, N92 11% |
| 145 | 1.39 | 1.00 | 6 | H25 36%, N92 11%, N90 10% |
| 146 | 5.01 | 0.00 | 32.6 | N91 7%, N89 7%, N85 6% |

VASP's potentials at the atoms were these, in eV.

```
       1 -38.1567       2 -39.7095       3 -38.7971       4 -39.5809       5 -37.6503
       6 -39.6099       7 -38.4630       8 -39.8328       9 -38.5901      10 -39.8874
      11 -38.1735      12 -39.4902      13 -38.5396      14 -39.7911      15 -38.5137
      16 -39.7131      17 -38.9146      18 -39.6421      19 -38.3621      20 -39.6173
      21 -38.0418      22 -38.5465      23 -38.6921      24 -39.8888      25 -32.8160
      26 -28.8776      27 -27.4343      28 -27.6738      29 -28.6884      30 -27.4156
      31 -27.4486      32 -28.6396      33 -28.9283      34 -28.2892      35 -28.3460
      36 -28.8488      37 -28.1508      38 -27.9017      39 -28.7182      40 -27.4578
      41 -27.9700      42 -28.7954      43 -28.9187      44 -28.1791      45 -28.3276
      46 -28.7927      47 -27.1305      48 -27.6086      49 -28.7259      50 -27.5160
      51 -27.4903      52 -28.6423      53 -28.8415      54 -28.3002      55 -28.2915
      56 -28.9974      57 -27.5737      58 -27.8319      59 -28.7741      60 -27.6824
      61 -27.5039      62 -28.7212      63 -28.6066      64 -28.3111      65 -28.2832
      66 -28.7987      67 -27.7788      68 -28.7995      69 -27.7769      70 -27.9076
      71 -28.7191      72 -29.0421      73 -28.2226      74 -28.4119      75 -28.8722
      76 -27.3002      77 -27.5959      78 -28.6271      79 -27.3768      80 -27.4604
      81 -28.7378      82 -28.9652      83 -28.2779      84 -28.3191      85 -69.0653
      86 -68.0508      87 -69.4055      88 -67.6704      89 -69.1835      90 -67.4447
      91 -69.2300      92 -67.7417      93 -68.6990      94 -67.9618      95 -69.3797
      96 -68.2496      97 -75.5512      98 -75.9838      99 -76.2886     100 -74.9988
     101 -75.4401     102 -76.0050     103 -76.2379     104 -74.8403     105 -75.4853
     106 -76.0422     107 -76.2581     108 -74.7575     109 -75.5160     110 -76.0372
     111 -76.2572     112 -74.9244     113 -75.4844     114 -76.0143     115 -76.3004
     116 -74.7408     117 -75.4204     118 -76.0187     119 -76.3368     120 -74.8362
```

The point-charge model gives +0.940 eV for the images. Beyond 3.68 Å the 96 far atoms' potentials differ from the model's by −0.012 V, with a scatter of 0.104 V. So E_corr = 0.940 − (−2)(−0.012) = +0.916 eV.

E_defect − E_perfect = −629.0010 − (−636.8939) = 7.893 eV.

With the second sampling of k the same atoms gave this.

```
   1 F= -.62915564E+03 E0= -.62915564E+03  d E =-.101675E-11
```

There the difference is −629.1556 − (−637.0867) = 7.931 eV. The error bar is √(0.038² + 0.208² + 0.002²), which is rounded to 0.21 eV.

Against the pure elements, with E_F = 0, E_f = 7.893 + (0.916) + (−2.321) − (−3.410) + (−2)(−0.054) = 10.01 ± 0.21 eV. It becomes 10.01 + (−1.37) − (−0.47) = 9.11 eV when O-rich and 10.01 + (−0.50) − (−0.41) = 9.92 eV when O-poor. The first start shown for this charge has a formation energy lower by 0.765 eV, and that one counts.

##### Its transition levels

Its lowest states cross where E_F = (9.24 − (1.07))/2 = 4.09 eV, from 0 to −2.

#### The N vacancy, on site N2

##### Charge +3

VASP printed this energy after each step of the relaxation, in eV, and then these last iterations.

```
   1 F= -.62568092E+03 E0= -.62566997E+03  d E =-.219018E-01
   1 F= -.62758114E+03 E0= -.62757014E+03  d E =-.627581E+03
   2 F= -.62889083E+03 E0= -.62887980E+03  d E =-.628891E+03
   3 F= -.62893140E+03 E0= -.62892033E+03  d E =-.628931E+03
   4 F= -.62914100E+03 E0= -.62913014E+03  d E =-.629141E+03
   5 F= -.62920313E+03 E0= -.62919266E+03  d E =-.629203E+03
   6 F= -.62923326E+03 E0= -.62922341E+03  d E =-.629233E+03
   7 F= -.62925326E+03 E0= -.62924463E+03  d E =-.629253E+03
   8 F= -.62926130E+03 E0= -.62925320E+03  d E =-.629261E+03
   9 F= -.62927059E+03 E0= -.62926313E+03  d E =-.629271E+03
  10 F= -.62927477E+03 E0= -.62926721E+03  d E =-.629275E+03
  11 F= -.62927698E+03 E0= -.62926957E+03  d E =-.629277E+03
  12 F= -.62927908E+03 E0= -.62927193E+03  d E =-.629279E+03
  13 F= -.62928074E+03 E0= -.62927355E+03  d E =-.629281E+03
  14 F= -.62928159E+03 E0= -.62927445E+03  d E =-.629282E+03
  15 F= -.62928293E+03 E0= -.62927591E+03  d E =-.629283E+03
  16 F= -.62928388E+03 E0= -.62927703E+03  d E =-.629284E+03
  17 F= -.62928493E+03 E0= -.62927847E+03  d E =-.629285E+03
  18 F= -.62928548E+03 E0= -.62927891E+03  d E =-.629285E+03
   1 F= -.62928576E+03 E0= -.62927930E+03  d E =-.129257E-01

       N       E                     dE             d eps       ncg     rms          rms(c)
...
DAV:   3    -0.629340542541E+03    0.30798E+00   -0.16596E+00   360   0.168E+00    0.197E+00
DAV:   4    -0.629290329951E+03    0.50213E-01   -0.16853E-01   376   0.110E+00    0.706E-01
DAV:   5    -0.629287798211E+03    0.25317E-02   -0.31237E-02   336   0.543E-01    0.376E-01
DAV:   6    -0.629286772885E+03    0.10253E-02   -0.33044E-03   328   0.176E-01    0.261E-01
DAV:   7    -0.629285943418E+03    0.82947E-03   -0.15863E-03   296   0.136E-01    0.822E-02
DAV:   8    -0.629285761371E+03    0.18205E-03   -0.89920E-04   224   0.108E-01
   1 F= -.62928576E+03 E0= -.62927930E+03  d E =-.129257E-01

  free  energy   TOTEN  =      -629.28576137 eV
  energy  without entropy=     -629.27283571  energy(sigma->0) =     -629.27929854
```

It started from the perfect crystal's positions, slightly shaken. In 20 steps F fell by 3.60 eV, E0 ended at −629.2793 eV, and the largest force ended at 0.038 eV/Å. Its electrons are even in number, and this run had no unpaired spins. The relaxation and the second sampling of k took 13 min of wall time on 16 CPU cores.

Its atoms are H 1 to 24, Li 25 to 84, N 85 to 95 and O 96 to 119. These are the relaxed atoms nearest to the defect, and any others that moved far.

| Atom | From the defect (Å) | Offset x, y, z (Å) | Moved (Å) |
|---|---|---|---|
| H15 | 0.48 | −0.28 0.25 0.31 | 0.57 |
| H21 | 0.50 | 0.28 −0.27 0.31 | 0.57 |
| Li76 | 2.08 | 1.21 1.15 −1.25 | 0.09 |
| Li56 | 2.09 | −1.21 −1.16 −1.25 | 0.09 |
| Li29 | 2.48 | −1.34 1.55 −1.40 | 0.38 |
| Li69 | 2.48 | 1.33 −1.56 −1.40 | 0.38 |
| H23 | 2.74 | 2.04 1.56 0.98 | 0.16 |
| H1 | 2.76 | −2.05 −1.57 0.98 | 0.16 |
| H24 | 2.88 | 0.38 1.57 2.39 | 0.05 |
| H18 | 2.90 | 1.66 −0.43 2.34 | 0.12 |
| H4 | 2.91 | −1.67 0.41 2.34 | 0.13 |
| H22 | 2.91 | −0.42 −1.58 2.41 | 0.04 |
| H5 | 2.97 | −1.40 2.59 0.40 | 0.05 |
| H19 | 2.97 | 1.39 −2.59 0.41 | 0.05 |
| H3 | 3.89 | 3.83 −0.03 0.68 | 0.33 |
| H9 | 3.90 | −3.84 0.03 0.69 | 0.33 |

These pairs are much closer than any of their kind in the perfect crystal: H–H at 0.76 Å.

H15 has moved to within 0.48 Å of the emptied site, so the defect has ended as H on the N site. It had been bonded to the removed atom, and now stands where the two did.

VASP's levels round the last filled one were these, in eV.

```
 k-point     1 :       0.2300   -0.3130    0.4170
  band No.  band energies     occupation
    135      -0.0228      2.00000
    136      -0.0105      2.00000
    137       0.0242      2.00000
    138       0.0313      2.00000
    139       0.0768      2.00000
    140       0.1394      1.70892
    141       0.1693      0.29108
    142       4.8917      0.00000
    143       5.4043      0.00000
    144       5.7688      0.00000
    145       6.2543      0.00000
    146       6.3899      0.00000
```

The mean potential at the atoms differs from the perfect cell's so that +0.055 eV is added to each, and the perfect cell's highest filled level, 0.634 eV, is taken away. The shares are from VASP's projections on the atoms.

| Band | Level (eV) | Filling | Atoms spanned | Largest shares |
|---|---|---|---|---|
| 140 | −0.44 | 0.85 | 27.6 | O100 6%, O116 6%, O104 6% |
| 141 | −0.41 | 0.15 | 25 | N86 9%, O107 7%, O103 7% |
| 142 | 4.31 | 0.00 | 27.4 | N90 7%, N93 7%, H21 6% |

The defect, or an ion beside it, has taken one or more electrons from the host, each of which leaves a hole. The orbital that holds the hole, or part of it, spans 25 atoms and lies near the valence band's edge, so the hole has gone to the band. From this start the defect doesn't localise that carrier, so this isn't counted as a charge state of its own. The carrier is taken as free, which leaves out any weaker binding.

##### Charge +2

VASP printed this energy after each step of the relaxation, in eV, and then these last iterations.

```
   1 F= -.62552909E+03 E0= -.62552700E+03  d E =-.418908E-02  mag=     1.0028
   1 F= -.62745284E+03 E0= -.62745183E+03  d E =-.627453E+03  mag=     1.0000
   2 F= -.62877627E+03 E0= -.62877543E+03  d E =-.628776E+03  mag=     1.0000
   3 F= -.62881926E+03 E0= -.62881849E+03  d E =-.628819E+03  mag=     1.0000
   4 F= -.62901900E+03 E0= -.62901836E+03  d E =-.629019E+03  mag=     1.0000
   5 F= -.62907175E+03 E0= -.62907143E+03  d E =-.629072E+03  mag=     1.0000
   6 F= -.62909547E+03 E0= -.62909523E+03  d E =-.629095E+03  mag=     1.0000
   7 F= -.62910729E+03 E0= -.62910716E+03  d E =-.629107E+03  mag=     1.0000
   8 F= -.62911360E+03 E0= -.62911349E+03  d E =-.629114E+03  mag=     1.0000
   9 F= -.62912105E+03 E0= -.62912094E+03  d E =-.629121E+03  mag=     1.0000
  10 F= -.62912348E+03 E0= -.62912331E+03  d E =-.629123E+03  mag=     1.0000
  11 F= -.62912537E+03 E0= -.62912515E+03  d E =-.629125E+03  mag=     1.0000
  12 F= -.62912708E+03 E0= -.62912677E+03  d E =-.629127E+03  mag=     1.0000
  13 F= -.62912841E+03 E0= -.62912813E+03  d E =-.629128E+03  mag=     1.0000
  14 F= -.62913002E+03 E0= -.62912981E+03  d E =-.629130E+03  mag=     1.0000
  15 F= -.62913092E+03 E0= -.62913077E+03  d E =-.629131E+03  mag=     1.0000
  16 F= -.62913194E+03 E0= -.62913184E+03  d E =-.629132E+03  mag=     1.0000
   1 F= -.62913283E+03 E0= -.62913273E+03  d E =-.193488E-03  mag=     1.0000

       N       E                     dE             d eps       ncg     rms          rms(c)
DAV:   1    -0.629146181721E+03   -0.62915E+03   -0.12687E+00   672   0.311E+00    0.105E+00
DAV:   2    -0.629142593383E+03    0.35883E-02   -0.14571E-01   752   0.831E-01    0.105E+00
DAV:   3    -0.629134478119E+03    0.81153E-02   -0.33403E-02   752   0.464E-01    0.432E-01
DAV:   4    -0.629133276650E+03    0.12015E-02   -0.22049E-02   704   0.506E-01    0.323E-01
DAV:   5    -0.629132877565E+03    0.39909E-03   -0.12255E-02   744   0.242E-01    0.173E-01
DAV:   6    -0.629132825558E+03    0.52007E-04   -0.91033E-04   560   0.900E-02
   1 F= -.62913283E+03 E0= -.62913273E+03  d E =-.193488E-03  mag=     1.0000

  free  energy   TOTEN  =      -629.13282556 eV
  energy  without entropy=     -629.13263207  energy(sigma->0) =     -629.13272881
```

It started from the perfect crystal's positions, slightly shaken. In 18 steps F fell by 3.60 eV, E0 ended at −629.1327 eV, and the largest force ended at 0.113 eV/Å. The cell's moment is 1.00 μB. The relaxation and the second sampling of k took 12 min of wall time on 16 CPU cores.

Its atoms are H 1 to 24, Li 25 to 84, N 85 to 95 and O 96 to 119. These are the relaxed atoms nearest to the defect, and any others that moved far or hold much spin, with the moments that VASP found in their spheres.

| Atom | From the defect (Å) | Offset x, y, z (Å) | Moved (Å) | Moment (μB) |
|---|---|---|---|---|
| H15 | 0.48 | −0.27 0.25 0.30 | 0.58 | 0.00 |
| H21 | 0.49 | 0.28 −0.27 0.30 | 0.57 | 0.00 |
| Li76 | 2.09 | 1.21 1.16 −1.26 | 0.10 | 0.00 |
| Li56 | 2.10 | −1.21 −1.17 −1.26 | 0.10 | 0.00 |
| Li29 | 2.48 | −1.34 1.55 −1.40 | 0.38 | 0.00 |
| Li69 | 2.48 | 1.33 −1.56 −1.40 | 0.38 | 0.00 |
| H23 | 2.73 | 2.04 1.54 0.96 | 0.14 | 0.00 |
| H1 | 2.74 | −2.05 −1.55 0.96 | 0.14 | 0.00 |
| H24 | 2.89 | 0.38 1.57 2.39 | 0.05 | 0.00 |
| H22 | 2.91 | −0.41 −1.58 2.41 | 0.05 | 0.00 |
| H18 | 2.92 | 1.67 −0.45 2.35 | 0.10 | 0.00 |
| H4 | 2.92 | −1.69 0.43 2.35 | 0.10 | 0.00 |
| H5 | 2.96 | −1.40 2.58 0.41 | 0.05 | 0.00 |
| H19 | 2.97 | 1.39 −2.59 0.41 | 0.06 | 0.00 |
| N86 | 4.62 | 4.62 −0.01 0.04 | 0.03 | 0.14 |

These pairs are much closer than any of their kind in the perfect crystal: H–H at 0.76 Å.

H15 has moved to within 0.48 Å of the emptied site, so the defect has ended as H on the N site. It had been bonded to the removed atom, and now stands where the two did.

VASP's levels round the last filled one were these, in eV.

```
 spin component 1
 k-point     1 :       0.2300   -0.3130    0.4170
  band No.  band energies     occupation
    136      -0.0012      1.00000
    137       0.0701      1.00000
    138       0.0892      1.00000
    139       0.1314      1.00000
    140       0.1888      1.00000
    141       0.1945      1.00000
    142       4.8086      0.00000
    143       5.3339      0.00000
    144       5.7049      0.00000
    145       6.1827      0.00000
    146       6.3472      0.00000
    147       6.5676      0.00000
 spin component 2
 k-point     1 :       0.2300   -0.3130    0.4170
  band No.  band energies     occupation
    135       0.0419      1.00000
    136       0.1260      1.00000
    137       0.1359      1.00000
    138       0.1800      1.00000
    139       0.2001      1.00000
    140       0.2457      0.99783
    141       0.3264      0.00217
    142       4.8265      0.00000
    143       5.3426      0.00000
    144       5.7167      0.00000
    145       6.1998      0.00000
    146       6.3644      0.00000
```

The mean potential at the atoms differs from the perfect cell's so that +0.045 eV is added to each, and the perfect cell's highest filled level, 0.634 eV, is taken away. The shares are from VASP's projections on the atoms.

| Spin | Band | Level (eV) | Filling | Atoms spanned | Largest shares |
|---|---|---|---|---|---|
| up | 141 | −0.40 | 1.00 | 22.2 | O112 8%, O116 8%, O104 7% |
| up | 142 | 4.22 | 0.00 | 27 | N90 7%, N93 7%, H15 6% |
| down | 140 | −0.34 | 1.00 | 21.3 | O100 8%, O104 8%, O116 7% |
| down | 141 | −0.26 | 0.00 | 16.9 | N86 15%, O107 9%, O103 9% |
| down | 142 | 4.24 | 0.00 | 27.1 | N90 7%, N93 7%, H21 6% |

The defect, or an ion beside it, has taken one or more electrons from the host, each of which leaves a hole. The orbital that holds the hole, or part of it, spans 16.9 atoms and lies near the valence band's edge, so the hole has gone to the band. From this start the defect doesn't localise that carrier, so this isn't counted as a charge state of its own. The carrier is taken as free, which leaves out any weaker binding.

##### Charge +1

VASP printed this energy after each step of the relaxation, in eV, and then these last iterations.

```
   1 F= -.62518256E+03 E0= -.62518256E+03  d E =-.210820E-23
   1 F= -.62712389E+03 E0= -.62712389E+03  d E =-.627124E+03
   2 F= -.62851804E+03 E0= -.62851804E+03  d E =-.628518E+03
   3 F= -.62856500E+03 E0= -.62856500E+03  d E =-.628565E+03
   4 F= -.62871773E+03 E0= -.62871773E+03  d E =-.628718E+03
   5 F= -.62875032E+03 E0= -.62875032E+03  d E =-.628750E+03
   6 F= -.62876400E+03 E0= -.62876400E+03  d E =-.628764E+03
   7 F= -.62877291E+03 E0= -.62877291E+03  d E =-.628773E+03
   8 F= -.62877731E+03 E0= -.62877731E+03  d E =-.628777E+03
   9 F= -.62878076E+03 E0= -.62878076E+03  d E =-.628781E+03
  10 F= -.62878140E+03 E0= -.62878140E+03  d E =-.628781E+03
  11 F= -.62878188E+03 E0= -.62878188E+03  d E =-.628782E+03
   1 F= -.62878233E+03 E0= -.62878233E+03  d E =-.332556E-17

       N       E                     dE             d eps       ncg     rms          rms(c)
DAV:   1    -0.628797649254E+03   -0.62880E+03   -0.79313E-01   320   0.256E+00    0.805E-01
DAV:   2    -0.628787849455E+03    0.97998E-02   -0.35897E-02   316   0.547E-01    0.449E-01
DAV:   3    -0.628782068973E+03    0.57805E-02   -0.18629E-02   328   0.442E-01    0.106E-01
DAV:   4    -0.628782392851E+03   -0.32388E-03   -0.55241E-03   352   0.212E-01    0.102E-01
DAV:   5    -0.628782327250E+03    0.65601E-04   -0.70674E-04   256   0.850E-02
   1 F= -.62878233E+03 E0= -.62878233E+03  d E =-.332556E-17

  free  energy   TOTEN  =      -628.78232725 eV
  energy  without entropy=     -628.78232725  energy(sigma->0) =     -628.78232725
```

It has 2 electrons more than the nominal charges would give. It started from the perfect crystal's positions, slightly shaken. In 13 steps F fell by 3.60 eV, E0 ended at −628.7823 eV, and the largest force ended at 0.031 eV/Å. Its electrons are even in number, and this run had no unpaired spins. The relaxation and the second sampling of k took 8 min of wall time on 16 CPU cores.

Its atoms are H 1 to 24, Li 25 to 84, N 85 to 95 and O 96 to 119. These are the relaxed atoms nearest to the defect, and any others that moved far.

| Atom | From the defect (Å) | Offset x, y, z (Å) | Moved (Å) |
|---|---|---|---|
| H15 | 0.49 | −0.28 0.25 0.32 | 0.56 |
| H21 | 0.50 | 0.27 −0.27 0.32 | 0.57 |
| Li76 | 2.11 | 1.22 1.16 −1.28 | 0.12 |
| Li56 | 2.12 | −1.22 −1.18 −1.28 | 0.12 |
| Li29 | 2.49 | −1.35 1.56 −1.41 | 0.39 |
| Li69 | 2.50 | 1.34 −1.57 −1.41 | 0.40 |
| H23 | 2.72 | 2.06 1.51 0.94 | 0.11 |
| H1 | 2.73 | −2.07 −1.52 0.94 | 0.10 |
| H24 | 2.91 | 0.41 1.59 2.39 | 0.03 |
| H22 | 2.94 | −0.44 −1.61 2.42 | 0.04 |
| H5 | 2.94 | −1.37 2.57 0.43 | 0.08 |
| H19 | 2.95 | 1.36 −2.58 0.43 | 0.09 |
| H18 | 2.95 | 1.68 −0.49 2.37 | 0.06 |
| H4 | 2.95 | −1.69 0.46 2.38 | 0.06 |

These pairs are much closer than any of their kind in the perfect crystal: H–H at 0.76 Å.

H15 has moved to within 0.49 Å of the emptied site, so the defect has ended as H on the N site. It had been bonded to the removed atom, and now stands where the two did.

VASP's levels round the last filled one were these, in eV.

```
 k-point     1 :       0.2300   -0.3130    0.4170
  band No.  band energies     occupation
    136       0.1846      2.00000
    137       0.2155      2.00000
    138       0.2530      2.00000
    139       0.2707      2.00000
    140       0.3428      2.00000
    141       0.3828      2.00000
    142       4.8459      0.00000
    143       5.3582      0.00000
    144       5.7302      0.00000
    145       6.1894      0.00000
    146       6.3977      0.00000
    147       6.4565      0.00000
```

The mean potential at the atoms differs from the perfect cell's so that +0.031 eV is added to each, and the perfect cell's highest filled level, 0.634 eV, is taken away. The shares are from VASP's projections on the atoms.

| Band | Level (eV) | Filling | Atoms spanned | Largest shares |
|---|---|---|---|---|
| 141 | −0.22 | 1.00 | 11.5 | N86 22%, O107 11%, O103 11% |
| 142 | 4.24 | 0.00 | 27.7 | N90 7%, N93 7%, H21 6% |

VASP's potentials at the atoms were these, in eV.

```
       1 -39.4703       2 -39.9021       3 -39.4272       4 -39.8394       5 -39.4712
       6 -39.8728       7 -39.5185       8 -39.8895       9 -39.4245      10 -39.7767
      11 -39.4071      12 -39.7798      13 -39.4111      14 -39.8912      15 -39.5120
      16 -39.8874      17 -39.5222      18 -39.8445      19 -39.4732      20 -39.8998
      21 -39.5097      22 -39.8797      23 -39.4707      24 -39.9018      25 -28.4859
      26 -27.7376      27 -27.7388      28 -28.0741      29 -28.1778      30 -27.4569
      31 -28.0250      32 -28.4789      33 -27.7699      34 -27.7487      35 -28.5237
      36 -28.5226      37 -27.7469      38 -28.0702      39 -28.1963      40 -27.6814
      41 -28.0691      42 -28.7485      43 -27.6314      44 -27.8382      45 -28.4238
      46 -27.7353      47 -27.4819      48 -27.9670      49 -27.8822      50 -27.4608
      51 -28.0271      52 -28.4856      53 -27.7632      54 -27.7254      55 -28.5364
      56 -28.2887      57 -27.7712      58 -28.1187      59 -28.1998      60 -27.5753
      61 -28.0091      62 -28.4206      63 -27.7792      64 -27.7693      65 -28.4817
      66 -28.5215      67 -27.7820      68 -28.0566      69 -28.1814      70 -27.7609
      71 -28.0655      72 -28.8469      73 -27.6953      74 -27.8445      75 -28.4320
      76 -28.2886      77 -27.4783      78 -27.9968      79 -27.8828      80 -27.5735
      81 -28.0523      82 -28.4737      83 -27.7667      84 -27.7524      85 -69.2596
      86 -68.7591      87 -69.3497      88 -68.9302      89 -69.3509      90 -68.9230
      91 -69.2684      92 -69.3504      93 -68.9245      94 -69.3665      95 -68.9330
      96 -75.1475      97 -75.3457      98 -75.7119      99 -75.3446     100 -75.1402
     101 -75.3549     102 -75.7238     103 -74.9064     104 -75.1359     105 -75.3663
     106 -75.7157     107 -74.9046     108 -75.2277     109 -75.3718     110 -75.7013
     111 -75.3459     112 -75.0957     113 -75.3320     114 -75.7158     115 -75.1329
     116 -75.0894     117 -75.3615     118 -75.7474     119 -75.1304
```

The point-charge model gives +0.235 eV for the images. Beyond 3.68 Å the 93 far atoms' potentials differ from the model's by +0.060 V, with a scatter of 0.117 V. So E_corr = 0.235 − (+1)(0.060) = +0.175 eV.

E_defect − E_perfect = −628.7823 − (−636.8939) = 8.112 eV.

With the second sampling of k the same atoms gave this.

```
   1 F= -.62891496E+03 E0= -.62891496E+03  d E =-.237588E-25
```

There the difference is −628.9150 − (−637.0867) = 8.172 eV. The error bar is √(0.060² + 0.117² + 0.000²), which is rounded to 0.13 eV.

Against the pure elements, with E_F = 0, E_f = 8.112 + (0.175) + (−8.919) + (+1)(−0.054) = −0.69 ± 0.13 eV. It becomes −0.69 + (0.02) = −0.66 eV when O-rich and −0.69 + (−0.96) = −1.64 eV when O-poor.

##### Charge 0

VASP printed this energy after each step of the relaxation, in eV, and then these last iterations.

```
   1 F= -.62368488E+03 E0= -.62368488E+03  d E =-.113239E-14  mag=     1.0016
   1 F= -.62400730E+03 E0= -.62400730E+03  d E =-.624007E+03  mag=     1.0000
   2 F= -.62417286E+03 E0= -.62417286E+03  d E =-.624173E+03  mag=     1.0000
   3 F= -.62428571E+03 E0= -.62428571E+03  d E =-.624286E+03  mag=     1.0000
   4 F= -.62436676E+03 E0= -.62436676E+03  d E =-.624367E+03  mag=     1.0000
   5 F= -.62443801E+03 E0= -.62443801E+03  d E =-.624438E+03  mag=     1.0000
   6 F= -.62446387E+03 E0= -.62446387E+03  d E =-.624464E+03  mag=     1.0000
   7 F= -.62449213E+03 E0= -.62449213E+03  d E =-.624492E+03  mag=     1.0000
   8 F= -.62451159E+03 E0= -.62451159E+03  d E =-.624512E+03  mag=     1.0000
   9 F= -.62452396E+03 E0= -.62452396E+03  d E =-.624524E+03  mag=     1.0000
  10 F= -.62453438E+03 E0= -.62453438E+03  d E =-.624534E+03  mag=     1.0000
  11 F= -.62454662E+03 E0= -.62454662E+03  d E =-.624547E+03  mag=     1.0000
  12 F= -.62455889E+03 E0= -.62455889E+03  d E =-.624559E+03  mag=     1.0000
  13 F= -.62457028E+03 E0= -.62457028E+03  d E =-.624570E+03  mag=     1.0000
  14 F= -.62458188E+03 E0= -.62458188E+03  d E =-.624582E+03  mag=     1.0000
  15 F= -.62459354E+03 E0= -.62459354E+03  d E =-.624594E+03  mag=     1.0000
  16 F= -.62460517E+03 E0= -.62460517E+03  d E =-.624605E+03  mag=     1.0000
  17 F= -.62462148E+03 E0= -.62462148E+03  d E =-.624621E+03  mag=     1.0000
  18 F= -.62463695E+03 E0= -.62463695E+03  d E =-.624637E+03  mag=     1.0000
  19 F= -.62465650E+03 E0= -.62465650E+03  d E =-.624657E+03  mag=     1.0000
  20 F= -.62467439E+03 E0= -.62467439E+03  d E =-.624674E+03  mag=     1.0000
  21 F= -.62469507E+03 E0= -.62469507E+03  d E =-.624695E+03  mag=     1.0000
  22 F= -.62471415E+03 E0= -.62471415E+03  d E =-.624714E+03  mag=     1.0000
  23 F= -.62473600E+03 E0= -.62473600E+03  d E =-.624736E+03  mag=     1.0000
  24 F= -.62475302E+03 E0= -.62475302E+03  d E =-.624753E+03  mag=     1.0000
  25 F= -.62477318E+03 E0= -.62477318E+03  d E =-.624773E+03  mag=     1.0000
  26 F= -.62478744E+03 E0= -.62478744E+03  d E =-.624787E+03  mag=     1.0000
  27 F= -.62480412E+03 E0= -.62480412E+03  d E =-.624804E+03  mag=     1.0000
  28 F= -.62481913E+03 E0= -.62481913E+03  d E =-.624819E+03  mag=     1.0000
  29 F= -.62483500E+03 E0= -.62483500E+03  d E =-.624835E+03  mag=     1.0000
  30 F= -.62484712E+03 E0= -.62484712E+03  d E =-.624847E+03  mag=     1.0000
  31 F= -.62485508E+03 E0= -.62485508E+03  d E =-.624855E+03  mag=     1.0000
  32 F= -.62485980E+03 E0= -.62485980E+03  d E =-.624860E+03  mag=     1.0000
  33 F= -.62486416E+03 E0= -.62486416E+03  d E =-.624864E+03  mag=     1.0000
  34 F= -.62486833E+03 E0= -.62486833E+03  d E =-.624868E+03  mag=     1.0000
  35 F= -.62487145E+03 E0= -.62487145E+03  d E =-.624871E+03  mag=     1.0000
   1 F= -.62487448E+03 E0= -.62487448E+03  d E =-.113747E-14  mag=     1.0000
   1 F= -.62487630E+03 E0= -.62487630E+03  d E =-.137358E-16  mag=     1.0000
   1 F= -.62487905E+03 E0= -.62487905E+03  d E =-.634681E-23  mag=     1.0000

       N       E                     dE             d eps       ncg     rms          rms(c)
...
DAV:   6    -0.624883396726E+03    0.69997E-02   -0.12304E-02   688   0.395E-01    0.155E-01
DAV:   7    -0.624879199937E+03    0.41968E-02   -0.10091E-02   880   0.560E-01    0.129E-01
DAV:   8    -0.624879556393E+03   -0.35646E-03   -0.19783E-02   696   0.496E-01    0.179E-01
DAV:   9    -0.624879375104E+03    0.18129E-03   -0.26936E-03   664   0.151E-01    0.160E-01
DAV:  10    -0.624879005466E+03    0.36964E-03   -0.24544E-03   664   0.124E-01    0.720E-02
DAV:  11    -0.624879049641E+03   -0.44175E-04   -0.75857E-04   480   0.881E-02
   1 F= -.62487905E+03 E0= -.62487905E+03  d E =-.634681E-23  mag=     1.0000

  free  energy   TOTEN  =      -624.87904964 eV
  energy  without entropy=     -624.87904964  energy(sigma->0) =     -624.87904964
```

It has 3 electrons more than the nominal charges would give. It started from PET-MAD's structure, slightly shaken. In 39 steps F fell by 1.19 eV, E0 ended at −624.8791 eV, and the largest force ended at 0.109 eV/Å. The cell's moment is 1.00 μB. The relaxation and the second sampling of k took 26 min of wall time on 16 CPU cores.

Its atoms are H 1 to 24, Li 25 to 84, N 85 to 95 and O 96 to 119. These are the relaxed atoms nearest to the defect, and any others that moved far or hold much spin, with the moments that VASP found in their spheres.

| Atom | From the defect (Å) | Offset x, y, z (Å) | Moved (Å) | Moment (μB) |
|---|---|---|---|---|
| H21 | 0.06 | 0.00 −0.01 −0.05 | 1.06 | 0.06 |
| H15 | 0.95 | −0.04 −0.03 0.95 | 0.83 | 0.11 |
| Li76 | 2.05 | 1.19 1.12 −1.24 | 0.07 | 0.03 |
| Li56 | 2.06 | −1.20 −1.13 −1.24 | 0.07 | 0.03 |
| Li29 | 2.23 | −1.21 1.36 −1.29 | 0.13 | 0.02 |
| Li69 | 2.23 | 1.20 −1.38 −1.29 | 0.13 | 0.02 |
| H1 | 2.64 | −1.99 −1.49 0.89 | 0.13 | 0.00 |
| H23 | 2.70 | 2.05 1.51 0.91 | 0.09 | 0.00 |
| H24 | 2.83 | 0.25 1.52 2.37 | 0.17 | 0.00 |
| H18 | 2.86 | 1.56 −0.26 2.38 | 0.31 | 0.00 |
| H22 | 2.87 | −0.29 −1.55 2.39 | 0.16 | 0.00 |
| H4 | 2.87 | −1.58 0.21 2.38 | 0.32 | 0.00 |
| H11 | 2.91 | −2.34 1.50 0.84 | 0.18 | 0.00 |
| H19 | 2.92 | 1.36 −2.56 0.39 | 0.07 | 0.00 |

H21 has moved to within 0.06 Å of the emptied site, so the defect has ended as H on the N site. It had been bonded to the removed atom, and now stands where the two did.

VASP's levels round the last filled one were these, in eV.

```
 spin component 1
 k-point     1 :       0.2300   -0.3130    0.4170
  band No.  band energies     occupation
    137       0.2022      1.00000
    138       0.2299      1.00000
    139       0.2825      1.00000
    140       0.3327      1.00000
    141       0.4311      1.00000
    142       2.9997      1.00000
    143       5.2207      0.00000
    144       6.1250      0.00000
    145       6.1699      0.00000
    146       6.2721      0.00000
    147       6.4597      0.00000
    148       6.5496      0.00000
 spin component 2
 k-point     1 :       0.2300   -0.3130    0.4170
  band No.  band energies     occupation
    136       0.1840      1.00000
    137       0.2092      1.00000
    138       0.2355      1.00000
    139       0.2901      1.00000
    140       0.3362      1.00000
    141       0.4331      1.00000
    142       4.6240      0.00000
    143       5.3095      0.00000
    144       6.2183      0.00000
    145       6.2544      0.00000
    146       6.2820      0.00000
    147       6.4758      0.00000
```

The mean potential at the atoms differs from the perfect cell's so that +0.001 eV is added to each, and the perfect cell's highest filled level, 0.634 eV, is taken away. The shares are from VASP's projections on the atoms.

| Spin | Band | Level (eV) | Filling | Atoms spanned | Largest shares |
|---|---|---|---|---|---|
| up | 142 | 2.37 | 1.00 | 9.2 | H15 24%, H21 17%, Li76 7% |
| up | 143 | 4.59 | 0.00 | 23.5 | N86 10%, N89 7%, N91 7% |
| down | 141 | −0.20 | 1.00 | 6.9 | N86 34%, O107 11%, O103 9% |
| down | 142 | 3.99 | 0.00 | 14.5 | H15 16%, H21 14%, N85 6% |

E_defect − E_perfect = −624.8791 − (−636.8939) = 12.015 eV.

With the second sampling of k the same atoms gave this.

```
   1 F= -.62500590E+03 E0= -.62500590E+03  d E =-.801174E-18  mag=     1.0001
```

There the difference is −625.0059 − (−637.0867) = 12.081 eV. The error bar is √(0.066² + 0.008²), which is rounded to 0.07 eV.

Against the pure elements, with E_F = 0, E_f = 12.015 + (−8.919) = 3.10 ± 0.07 eV. It becomes 3.10 + (0.02) = 3.12 eV when O-rich and 3.10 + (−0.96) = 2.14 eV when O-poor.

##### Charge −1

VASP printed this energy after each step of the relaxation, in eV, and then these last iterations.

```
   1 F= -.61935040E+03 E0= -.61935040E+03  d E =-.472425E-20
   1 F= -.62072282E+03 E0= -.62072282E+03  d E =-.620723E+03
   2 F= -.62127768E+03 E0= -.62127768E+03  d E =-.621278E+03
   3 F= -.62142316E+03 E0= -.62142316E+03  d E =-.621423E+03
   4 F= -.62147442E+03 E0= -.62147442E+03  d E =-.621474E+03
   5 F= -.62149635E+03 E0= -.62149635E+03  d E =-.621496E+03
   6 F= -.62150952E+03 E0= -.62150952E+03  d E =-.621510E+03
   7 F= -.62152242E+03 E0= -.62152242E+03  d E =-.621522E+03
   8 F= -.62153456E+03 E0= -.62153456E+03  d E =-.621535E+03
   9 F= -.62154677E+03 E0= -.62154677E+03  d E =-.621547E+03
  10 F= -.62156124E+03 E0= -.62156124E+03  d E =-.621561E+03
  11 F= -.62158779E+03 E0= -.62158779E+03  d E =-.621588E+03
  12 F= -.62162228E+03 E0= -.62162228E+03  d E =-.621622E+03
  13 F= -.62167096E+03 E0= -.62167096E+03  d E =-.621671E+03
  14 F= -.62169673E+03 E0= -.62169673E+03  d E =-.621697E+03
  15 F= -.62180936E+03 E0= -.62180936E+03  d E =-.621809E+03
  16 F= -.62184555E+03 E0= -.62184555E+03  d E =-.621846E+03
  17 F= -.62187943E+03 E0= -.62187943E+03  d E =-.621879E+03
  18 F= -.62187723E+03 E0= -.62187723E+03  d E =-.621877E+03
  19 F= -.62191956E+03 E0= -.62191956E+03  d E =-.621920E+03
  20 F= -.62192493E+03 E0= -.62192493E+03  d E =-.621925E+03
  21 F= -.62194158E+03 E0= -.62194158E+03  d E =-.621942E+03
  22 F= -.62195077E+03 E0= -.62195077E+03  d E =-.621951E+03
  23 F= -.62195642E+03 E0= -.62195642E+03  d E =-.621956E+03
  24 F= -.62196235E+03 E0= -.62196235E+03  d E =-.621962E+03
  25 F= -.62196652E+03 E0= -.62196652E+03  d E =-.621967E+03
  26 F= -.62196868E+03 E0= -.62196868E+03  d E =-.621969E+03
   1 F= -.62197075E+03 E0= -.62197075E+03  d E =-.689477E-19

       N       E                     dE             d eps       ncg     rms          rms(c)
DAV:   1    -0.621988220560E+03   -0.62199E+03   -0.83861E-01   344   0.273E+00    0.797E-01
DAV:   2    -0.621977336816E+03    0.10884E-01   -0.43911E-02   328   0.610E-01    0.445E-01
DAV:   3    -0.621970479038E+03    0.68578E-02   -0.22698E-02   344   0.509E-01    0.111E-01
DAV:   4    -0.621970908290E+03   -0.42925E-03   -0.74902E-03   352   0.240E-01    0.120E-01
DAV:   5    -0.621970752831E+03    0.15546E-03   -0.13472E-03   312   0.117E-01
   1 F= -.62197075E+03 E0= -.62197075E+03  d E =-.689477E-19

  free  energy   TOTEN  =      -621.97075283 eV
  energy  without entropy=     -621.97075283  energy(sigma->0) =     -621.97075283
```

It has 4 electrons more than the nominal charges would give. It started from the perfect crystal's positions, slightly shaken. In 28 steps F fell by 2.62 eV, E0 ended at −621.9707 eV, and the largest force ended at 0.049 eV/Å. Its electrons are even in number, and this run had no unpaired spins. The relaxation and the second sampling of k took 15 min of wall time on 16 CPU cores.

Its atoms are H 1 to 24, Li 25 to 84, N 85 to 95 and O 96 to 119. These are the relaxed atoms nearest to the defect, and any others that moved far.

| Atom | From the defect (Å) | Offset x, y, z (Å) | Moved (Å) |
|---|---|---|---|
| H21 | 0.50 | 0.31 −0.06 −0.40 | 1.18 |
| Li56 | 1.83 | −1.15 −1.07 −0.95 | 0.22 |
| Li29 | 1.90 | −1.04 1.20 −1.05 | 0.19 |
| H15 | 1.92 | −1.81 0.08 0.62 | 1.10 |
| Li76 | 2.10 | 1.29 1.09 −1.25 | 0.15 |
| Li69 | 2.19 | 1.23 −1.33 −1.22 | 0.11 |
| H23 | 2.44 | 1.91 1.34 0.71 | 0.30 |
| H11 | 2.67 | −2.00 1.67 0.58 | 0.61 |
| H24 | 2.88 | 0.37 1.56 2.39 | 0.05 |
| H1 | 2.89 | −2.32 −1.57 0.69 | 0.28 |
| H22 | 2.93 | −0.51 −1.62 2.39 | 0.08 |
| H19 | 2.93 | 1.52 −2.46 0.47 | 0.20 |
| H18 | 2.95 | 1.68 −0.49 2.38 | 0.07 |
| H4 | 2.96 | −1.87 0.23 2.29 | 0.34 |
| H5 | 3.29 | −1.37 2.99 −0.18 | 0.69 |
| N90 | 3.39 | −2.25 2.54 0.07 | 0.31 |
| H9 | 3.65 | −3.62 0.06 0.46 | 0.50 |
| H3 | 4.15 | 4.07 0.03 0.81 | 0.34 |

H21 has moved to within 0.50 Å of the emptied site, so the defect has ended as H on the N site. It had been bonded to the removed atom, and now stands where the two did.

VASP's levels round the last filled one were these, in eV.

```
 k-point     1 :       0.2300   -0.3130    0.4170
  band No.  band energies     occupation
    137       0.3758      2.00000
    138       0.4147      2.00000
    139       0.5052      2.00000
    140       0.6371      2.00000
    141       0.7368      2.00000
    142       2.1086      2.00000
    143       5.3767      0.00000
    144       6.0430      0.00000
    145       6.0993      0.00000
    146       6.3599      0.00000
    147       6.4570      0.00000
    148       6.5709      0.00000
```

The mean potential at the atoms differs from the perfect cell's so that −0.029 eV is added to each, and the perfect cell's highest filled level, 0.634 eV, is taken away. The shares are from VASP's projections on the atoms.

| Band | Level (eV) | Filling | Atoms spanned | Largest shares |
|---|---|---|---|---|
| 142 | 1.45 | 1.00 | 5.6 | H15 38%, N90 10%, H21 10% |
| 143 | 4.71 | 0.00 | 26.6 | N91 11%, N93 6%, N95 6% |

VASP's potentials at the atoms were these, in eV.

```
       1 -38.2203       2 -39.7641       3 -39.0173       4 -38.4817       5 -38.6829
       6 -39.5052       7 -38.8051       8 -39.9078       9 -38.4546      10 -39.9961
      11 -38.0487      12 -39.8686      13 -39.1450      14 -40.0547      15 -32.7854
      16 -39.9802      17 -39.2786      18 -39.8904      19 -39.1518      20 -39.9919
      21 -33.3573      22 -39.7762      23 -39.1419      24 -39.8989      25 -28.7077
      26 -27.5765      27 -27.6792      28 -28.5852      29 -28.0733      30 -27.4337
      31 -28.5430      32 -28.9245      33 -28.1630      34 -28.1417      35 -28.7517
      36 -28.3698      37 -27.8077      38 -28.6304      39 -27.8326      40 -27.7356
      41 -28.5768      42 -29.2545      43 -28.0726      44 -28.2275      45 -28.7563
      46 -27.6063      47 -27.6123      48 -28.4608      49 -27.7245      50 -27.4952
      51 -28.5985      52 -28.7146      53 -28.1252      54 -28.1596      55 -28.9425
      56 -27.8983      57 -27.7864      58 -28.6144      59 -27.8227      60 -27.4260
      61 -28.5310      62 -28.7206      63 -28.1324      64 -28.1858      65 -28.8727
      66 -28.1004      67 -27.7852      68 -28.6156      69 -27.6132      70 -27.8220
      71 -28.5838      72 -29.2609      73 -28.0462      74 -28.2614      75 -28.8585
      76 -27.3819      77 -27.5507      78 -28.5307      79 -27.1584      80 -27.5731
      81 -28.5521      82 -28.9250      83 -28.1547      84 -28.1214      85 -68.6602
      86 -68.2304      87 -69.4918      88 -68.0458      89 -69.4790      90 -67.8785
      91 -69.4171      92 -69.4318      93 -68.5522      94 -69.4183      95 -68.6181
      96 -75.4100      97 -75.8576      98 -76.1815      99 -75.0050     100 -75.3615
     101 -75.8438     102 -76.1736     103 -74.8479     104 -75.3511     105 -75.8414
     106 -76.1651     107 -74.7739     108 -75.4200     109 -75.8561     110 -76.1499
     111 -75.0551     112 -75.3573     113 -75.8386     114 -76.2245     115 -74.7280
     116 -75.3593     117 -75.8684     118 -76.2389     119 -74.8528
```

The point-charge model gives +0.235 eV for the images. Beyond 3.68 Å the 92 far atoms' potentials differ from the model's by +0.058 V, with a scatter of 0.137 V. So E_corr = 0.235 − (−1)(0.058) = +0.293 eV.

E_defect − E_perfect = −621.9707 − (−636.8939) = 14.923 eV.

With the second sampling of k the same atoms gave this.

```
   1 F= -.62213916E+03 E0= -.62213916E+03  d E =-.509738E-22
```

There the difference is −622.1392 − (−637.0867) = 14.948 eV. The error bar is √(0.024² + 0.137² + 0.002²), which is rounded to 0.14 eV.

Against the pure elements, with E_F = 0, E_f = 14.923 + (0.293) + (−8.919) + (−1)(−0.054) = 6.35 ± 0.14 eV. It becomes 6.35 + (0.02) = 6.37 eV when O-rich and 6.35 + (−0.96) = 5.39 eV when O-poor.

##### Its transition levels

Its lowest states cross where E_F = (6.35 − (−0.69))/2 = 3.52 eV, from +1 to −1.

#### The N interstitial, from void 1

##### Charge +1

VASP printed this energy after each step of the relaxation, in eV, and then these last iterations.

```
   1 F= -.64219423E+03 E0= -.64219423E+03  d E =-.780984E-26  mag=     1.9997
   1 F= -.64411425E+03 E0= -.64411425E+03  d E =-.644114E+03  mag=     1.9999
   2 F= -.64455401E+03 E0= -.64455401E+03  d E =-.644554E+03  mag=     2.0000
   3 F= -.64461539E+03 E0= -.64461539E+03  d E =-.644615E+03  mag=     1.9999
   4 F= -.64467135E+03 E0= -.64467135E+03  d E =-.644671E+03  mag=     2.0002
   5 F= -.64468497E+03 E0= -.64468497E+03  d E =-.644685E+03  mag=     2.0006
   6 F= -.64469869E+03 E0= -.64469869E+03  d E =-.644699E+03  mag=     2.0000
   7 F= -.64470348E+03 E0= -.64470348E+03  d E =-.644703E+03  mag=     1.9995
   8 F= -.64470784E+03 E0= -.64470784E+03  d E =-.644708E+03  mag=     2.0001
   9 F= -.64471174E+03 E0= -.64471174E+03  d E =-.644712E+03  mag=     2.0001
  10 F= -.64471467E+03 E0= -.64471467E+03  d E =-.644715E+03  mag=     1.9999
  11 F= -.64471889E+03 E0= -.64471889E+03  d E =-.644719E+03  mag=     1.9999
  12 F= -.64472258E+03 E0= -.64472258E+03  d E =-.644723E+03  mag=     1.9999
  13 F= -.64472505E+03 E0= -.64472505E+03  d E =-.644725E+03  mag=     2.0000
  14 F= -.64472783E+03 E0= -.64472783E+03  d E =-.644728E+03  mag=     1.9997
  15 F= -.64472973E+03 E0= -.64472973E+03  d E =-.644730E+03  mag=     2.0002
  16 F= -.64473176E+03 E0= -.64473176E+03  d E =-.644732E+03  mag=     2.0003
  17 F= -.64473416E+03 E0= -.64473416E+03  d E =-.644734E+03  mag=     1.9999
  18 F= -.64473349E+03 E0= -.64473349E+03  d E =-.644733E+03  mag=     1.9996
  19 F= -.64473826E+03 E0= -.64473826E+03  d E =-.644738E+03  mag=     1.9998
   1 F= -.64474046E+03 E0= -.64474046E+03  d E =-.134201E-15  mag=     2.0000

       N       E                     dE             d eps       ncg     rms          rms(c)
DAV:   1    -0.644787166929E+03   -0.64479E+03   -0.32795E+00   672   0.486E+00    0.160E+00
DAV:   2    -0.644758142833E+03    0.29024E-01   -0.13109E-01   672   0.101E+00    0.931E-01
DAV:   3    -0.644740299775E+03    0.17843E-01   -0.48501E-02   712   0.770E-01    0.296E-01
DAV:   4    -0.644740798821E+03   -0.49905E-03   -0.18799E-02   712   0.385E-01    0.193E-01
DAV:   5    -0.644740600160E+03    0.19866E-03   -0.27102E-03   704   0.156E-01    0.900E-02
DAV:   6    -0.644740462672E+03    0.13749E-03   -0.29198E-04   448   0.611E-02
   1 F= -.64474046E+03 E0= -.64474046E+03  d E =-.134201E-15  mag=     2.0000

  free  energy   TOTEN  =      -644.74046267 eV
  energy  without entropy=     -644.74046267  energy(sigma->0) =     -644.74046267
```

It has 4 holes more than the nominal charges would give. It started from PET-MAD's structure, with the bonds round one or two ions bent to hold the extra charge, slightly shaken. In 21 steps F fell by 2.55 eV, E0 ended at −644.7405 eV, and the largest force ended at 0.134 eV/Å. The cell's moment is 2.00 μB. The relaxation and the second sampling of k took 15 min of wall time on 16 CPU cores.

Its atoms are H 1 to 24, Li 25 to 84, N 85 to 97 and O 98 to 121. These are the relaxed atoms nearest to the defect, and any others that moved far or hold much spin, with the moments that VASP found in their spheres.

| Atom | From the defect (Å) | Offset x, y, z (Å) | Moved (Å) | Moment (μB) |
|---|---|---|---|---|
| N97 (the defect's) | 0.00 | 0.00 0.00 0.00 |  | 0.82 |
| O121 | 1.26 | 0.05 1.23 0.27 | 0.99 | 0.55 |
| Li29 | 2.03 | −1.26 −1.05 1.19 | 0.51 | 0.02 |
| Li57 | 2.03 | −1.23 −0.93 −1.32 | 0.25 | 0.01 |
| Li80 | 2.04 | 1.29 −0.90 −1.29 | 0.15 | 0.01 |
| Li76 | 2.13 | 1.37 −1.04 1.25 | 0.36 | 0.01 |
| Li70 | 2.39 | −1.26 1.65 −1.18 | 0.34 | 0.00 |
| Li47 | 2.49 | 1.28 1.72 −1.25 | 0.20 | 0.00 |
| Li49 | 2.77 | 1.60 1.80 1.35 | 0.55 | 0.01 |
| H5 | 2.84 | −1.34 0.68 2.41 | 0.17 | 0.00 |
| O101 | 3.04 | −2.30 −1.99 −0.08 | 0.07 | 0.01 |
| O113 | 3.05 | 2.36 −1.94 −0.08 | 0.02 | 0.02 |
| O110 | 3.08 | 0.03 −1.94 −2.39 | 0.02 | 0.01 |
| N92 | 3.09 | 0.03 −2.09 2.27 | 0.17 | 0.01 |
| H15 | 3.33 | −0.33 −1.44 2.99 | 0.43 | 0.00 |
| H21 | 4.06 | 0.35 −2.87 2.85 | 0.77 | 0.00 |
| H17 | 4.31 | 3.25 0.39 2.79 | 0.35 | 0.00 |
| H9 | 5.03 | −3.75 −1.76 2.85 | 0.48 | 0.00 |
| H3 | 5.31 | 3.95 −2.06 2.89 | 0.43 | 0.00 |

These pairs are much closer than any of their kind in the perfect crystal: O–N at 1.26 Å.

VASP's levels round the last filled one were these, in eV.

```
 spin component 1
 k-point     1 :       0.2300   -0.3130    0.4170
  band No.  band energies     occupation
    142       0.3279      1.00000
    143       0.3427      1.00000
    144       0.4085      1.00000
    145       0.4398      1.00000
    146       0.5714      1.00000
    147       0.7212      1.00000
    148       5.2740      0.00000
    149       6.2064      0.00000
    150       6.5211      0.00000
    151       6.5646      0.00000
    152       6.6320      0.00000
    153       6.8025      0.00000
 spin component 2
 k-point     1 :       0.2300   -0.3130    0.4170
  band No.  band energies     occupation
    140       0.2553      1.00000
    141       0.3007      1.00000
    142       0.3506      1.00000
    143       0.4010      1.00000
    144       0.4598      1.00000
    145       0.7161      1.00000
    146       2.8979      0.00000
    147       3.0261      0.00000
    148       5.2830      0.00000
    149       6.2125      0.00000
    150       6.5323      0.00000
    151       6.5713      0.00000
```

The mean potential at the atoms differs from the perfect cell's so that −0.081 eV is added to each, and the perfect cell's highest filled level, 0.634 eV, is taken away. The shares are from VASP's projections on the atoms.

| Spin | Band | Level (eV) | Filling | Atoms spanned | Largest shares |
|---|---|---|---|---|---|
| up | 147 | 0.01 | 1.00 | 4.7 | N86 43%, N88 13%, N96 7% |
| up | 148 | 4.56 | 0.00 | 27.7 | N85 7%, N92 7%, N90 6% |
| down | 145 | 0.00 | 1.00 | 4.4 | N86 45%, N88 13%, N96 8% |
| down | 146 | 2.18 | 0.00 | 2.8 | N97 48%, O121 35%, Li57 4% |
| down | 147 | 2.31 | 0.00 | 2.8 | N97 47%, O121 36%, Li29 4% |

VASP's potentials at the atoms were these, in eV.

```
       1 -38.9058       2 -39.7108       3 -39.0687       4 -39.6083       5 -39.2335
       6 -39.5639       7 -38.9576       8 -39.6564       9 -39.1006      10 -39.5922
      11 -39.2198      12 -39.5761      13 -39.0034      14 -39.6983      15 -39.2817
      16 -39.5486      17 -39.2656      18 -39.5478      19 -39.1900      20 -39.6910
      21 -39.2475      22 -39.6305      23 -39.2330      24 -39.7452      25 -28.3502
      26 -27.5774      27 -27.6295      28 -27.9839      29 -28.1096      30 -27.4601
      31 -27.9094      32 -28.3430      33 -27.7179      34 -27.7098      35 -28.2970
      36 -28.1798      37 -27.3558      38 -27.9847      39 -27.4950      40 -27.5862
      41 -27.9989      42 -28.6184      43 -27.6433      44 -27.8105      45 -28.2403
      46 -27.6419      47 -27.8892      48 -27.8623      49 -27.8253      50 -27.5216
      51 -27.9544      52 -28.3077      53 -27.7116      54 -27.7377      55 -28.3307
      56 -27.5319      57 -27.9363      58 -28.0028      59 -27.8508      60 -27.3620
      61 -27.9378      62 -28.2690      63 -27.7324      64 -27.7192      65 -28.3458
      66 -28.2697      67 -27.7583      68 -27.9719      69 -28.1782      70 -27.9996
      71 -27.9574      72 -28.6658      73 -27.7413      74 -27.7929      75 -28.2847
      76 -27.9166      77 -27.3910      78 -27.9017      79 -27.5425      80 -27.8345
      81 -27.9453      82 -28.3320      83 -27.8169      84 -27.7631      85 -69.0123
      86 -68.4416      87 -69.1236      88 -68.3814      89 -69.1202      90 -68.6453
      91 -68.9997      92 -68.6427      93 -69.1504      94 -68.4990      95 -69.2127
      96 -68.6648      97 -71.4596      98 -75.1075      99 -75.2863     100 -75.5793
     101 -75.1550     102 -75.1941     103 -75.3301     104 -75.5842     105 -74.7880
     106 -75.2510     107 -75.3023     108 -75.5876     109 -74.7986     110 -75.2551
     111 -75.3082     112 -75.5741     113 -75.2054     114 -75.0318     115 -75.2692
     116 -75.6054     117 -74.7918     118 -75.2105     119 -75.3038     120 -75.6160
     121 -79.8070
```

The point-charge model gives +0.235 eV for the images. Beyond 3.68 Å the 94 far atoms' potentials differ from the model's by −0.101 V, with a scatter of 0.080 V. So E_corr = 0.235 − (+1)(−0.101) = +0.336 eV.

E_defect − E_perfect = −644.7405 − (−636.8939) = −7.847 eV.

With the second sampling of k the same atoms gave this.

```
   1 F= -.64493663E+03 E0= -.64493663E+03  d E =-.345773E-26  mag=     2.0000
```

There the difference is −644.9366 − (−637.0867) = −7.850 eV. The error bar is √(0.003² + 0.080² + 0.006²), which is rounded to 0.08 eV.

Against the pure elements, with E_F = 0, E_f = −7.847 + (0.336) − (−8.919) + (+1)(−0.054) = 1.35 ± 0.08 eV. It becomes 1.35 − (0.02) = 1.33 eV when O-rich and 1.35 − (−0.96) = 2.31 eV when O-poor.

##### Charge 0

VASP printed this energy after each step of the relaxation, in eV, and then these last iterations.

```
   1 F= -.64175553E+03 E0= -.64175553E+03  d E =-.219016E-28  mag=     1.0000
   1 F= -.64191926E+03 E0= -.64191926E+03  d E =-.641919E+03  mag=     1.0000
   2 F= -.64197171E+03 E0= -.64197171E+03  d E =-.641972E+03  mag=     1.0000
   3 F= -.64199359E+03 E0= -.64199359E+03  d E =-.641994E+03  mag=     1.0000
   4 F= -.64200645E+03 E0= -.64200645E+03  d E =-.642006E+03  mag=     1.0000
   5 F= -.64201967E+03 E0= -.64201967E+03  d E =-.642020E+03  mag=     1.0000
   6 F= -.64203417E+03 E0= -.64203417E+03  d E =-.642034E+03  mag=     1.0000
   7 F= -.64205078E+03 E0= -.64205078E+03  d E =-.642051E+03  mag=     1.0000
   8 F= -.64206497E+03 E0= -.64206497E+03  d E =-.642065E+03  mag=     1.0000
   9 F= -.64207886E+03 E0= -.64207886E+03  d E =-.642079E+03  mag=     1.0000
  10 F= -.64208670E+03 E0= -.64208670E+03  d E =-.642087E+03  mag=     1.0000
  11 F= -.64209301E+03 E0= -.64209301E+03  d E =-.642093E+03  mag=     1.0000
  12 F= -.64209894E+03 E0= -.64209894E+03  d E =-.642099E+03  mag=     1.0000
  13 F= -.64210268E+03 E0= -.64210268E+03  d E =-.642103E+03  mag=     1.0000
  14 F= -.64210320E+03 E0= -.64210320E+03  d E =-.642103E+03  mag=     1.0000
  15 F= -.64210751E+03 E0= -.64210751E+03  d E =-.642108E+03  mag=     1.0000
  16 F= -.64210966E+03 E0= -.64210966E+03  d E =-.642110E+03  mag=     1.0000
  17 F= -.64211194E+03 E0= -.64211194E+03  d E =-.642112E+03  mag=     1.0000
  18 F= -.64211419E+03 E0= -.64211419E+03  d E =-.642114E+03  mag=     1.0000
   1 F= -.64211654E+03 E0= -.64211654E+03  d E =-.365643E-28  mag=     1.0000
   1 F= -.64210931E+03 E0= -.64210931E+03  d E =-.109256E-11  mag=     1.0000
   1 F= -.64211696E+03 E0= -.64211696E+03  d E =-.646587E-33  mag=     1.0000

       N       E                     dE             d eps       ncg     rms          rms(c)
...
DAV:   8    -0.642117898135E+03    0.82558E-03   -0.11252E-02   712   0.377E-01    0.137E-01
DAV:   9    -0.642117567338E+03    0.33080E-03   -0.19358E-03   688   0.139E-01    0.879E-02
DAV:  10    -0.642117298533E+03    0.26881E-03   -0.19193E-03   688   0.140E-01    0.109E-01
DAV:  11    -0.642116867904E+03    0.43063E-03   -0.12891E-03   672   0.193E-01    0.578E-02
DAV:  12    -0.642117000835E+03   -0.13293E-03   -0.26920E-03   648   0.152E-01    0.615E-02
DAV:  13    -0.642116958021E+03    0.42814E-04   -0.13987E-04   368   0.406E-02
   1 F= -.64211696E+03 E0= -.64211696E+03  d E =-.646587E-33  mag=     1.0000

  free  energy   TOTEN  =      -642.11695802 eV
  energy  without entropy=     -642.11695802  energy(sigma->0) =     -642.11695802
```

It has 3 holes more than the nominal charges would give. It started from PET-MAD's structure, slightly shaken. In 22 steps F fell by 0.36 eV, E0 ended at −642.1170 eV, and the largest force ended at 0.075 eV/Å. The cell's moment is 1.00 μB. The relaxation and the second sampling of k took 20 min of wall time on 16 CPU cores.

Its atoms are H 1 to 24, Li 25 to 84, N 85 to 97 and O 98 to 121. These are the relaxed atoms nearest to the defect, and any others that moved far or hold much spin, with the moments that VASP found in their spheres.

| Atom | From the defect (Å) | Offset x, y, z (Å) | Moved (Å) | Moment (μB) |
|---|---|---|---|---|
| N97 (the defect's) | 0.00 | 0.00 0.00 0.00 |  | 0.43 |
| O121 | 1.37 | −0.08 1.14 0.75 | 1.15 | 0.25 |
| Li57 | 1.92 | −1.20 −1.00 −1.12 | 0.20 | 0.02 |
| Li80 | 1.93 | 1.26 −0.94 −1.12 | 0.13 | 0.01 |
| Li29 | 2.02 | −1.17 −1.01 1.31 | 0.32 | 0.01 |
| Li47 | 2.10 | 1.11 1.53 −0.91 | 0.14 | 0.00 |
| Li70 | 2.10 | −1.22 1.44 −0.91 | 0.26 | 0.00 |
| Li76 | 2.10 | 1.20 −1.15 1.29 | 0.26 | 0.00 |
| Li49 | 2.76 | 1.56 1.66 1.56 | 0.51 | 0.01 |
| H5 | 2.89 | −1.36 0.57 2.49 | 0.30 | 0.00 |
| O110 | 3.02 | 0.01 −2.06 −2.21 | 0.04 | 0.00 |
| O113 | 3.11 | 2.39 −1.99 0.07 | 0.10 | 0.01 |
| O101 | 3.12 | −2.32 −2.08 0.11 | 0.07 | 0.01 |
| Li69 | 3.12 | −1.07 2.65 1.24 | 0.98 | 0.00 |
| H23 | 3.63 | 1.76 −0.60 3.12 | 0.41 | 0.00 |
| H19 | 3.85 | −0.54 2.20 3.11 | 0.51 | 0.00 |
| H15 | 3.94 | −0.46 −1.89 3.42 | 0.46 | 0.00 |
| N94 | 3.98 | 0.25 2.79 2.82 | 0.33 | 0.00 |
| H21 | 3.99 | 0.71 −2.77 2.79 | 0.53 | 0.00 |
| H17 | 4.42 | 3.22 0.04 3.03 | 0.57 | 0.00 |
| H9 | 5.12 | −3.75 −1.79 3.00 | 0.56 | 0.00 |
| H3 | 5.51 | 3.98 −2.17 3.13 | 0.45 | 0.00 |

These pairs are much closer than any of their kind in the perfect crystal: O–N at 1.37 Å.

VASP's levels round the last filled one were these, in eV.

```
 spin component 1
 k-point     1 :       0.2300   -0.3130    0.4170
  band No.  band energies     occupation
    142       0.4809      1.00000
    143       0.5113      1.00000
    144       0.7339      1.00000
    145       0.8278      1.00000
    146       1.2531      1.00000
    147       2.1228      1.00000
    148       5.2561      0.00000
    149       6.2012      0.00000
    150       6.3641      0.00000
    151       6.5156      0.00000
    152       6.6271      0.00000
    153       6.7753      0.00000
 spin component 2
 k-point     1 :       0.2300   -0.3130    0.4170
  band No.  band energies     occupation
    141       0.4262      1.00000
    142       0.4864      1.00000
    143       0.5174      1.00000
    144       0.7390      1.00000
    145       0.8322      1.00000
    146       2.4581      1.00000
    147       3.5095      0.00000
    148       5.2589      0.00000
    149       6.2029      0.00000
    150       6.3645      0.00000
    151       6.5195      0.00000
    152       6.6345      0.00000
```

The mean potential at the atoms differs from the perfect cell's so that −0.063 eV is added to each, and the perfect cell's highest filled level, 0.634 eV, is taken away. The shares are from VASP's projections on the atoms.

| Spin | Band | Level (eV) | Filling | Atoms spanned | Largest shares |
|---|---|---|---|---|---|
| up | 145 | 0.13 | 1.00 | 5.1 | N86 41%, N96 10%, N88 9% |
| up | 146 | 0.56 | 1.00 | 3.6 | N97 39%, O121 34%, O117 4% |
| up | 147 | 1.43 | 1.00 | 2.9 | N97 47%, O121 35% |
| up | 148 | 4.56 | 0.00 | 27.3 | N85 9%, N90 6%, N92 6% |
| down | 145 | 0.14 | 1.00 | 5.2 | N86 40%, N96 10%, N88 9% |
| down | 146 | 1.76 | 1.00 | 3 | N97 47%, O121 34% |
| down | 147 | 2.81 | 0.00 | 3.1 | N97 48%, O121 31%, Li57 4% |

E_defect − E_perfect = −642.1170 − (−636.8939) = −5.223 eV.

With the second sampling of k the same atoms gave this.

```
   1 F= -.64231108E+03 E0= -.64231108E+03  d E =-.485247E-15  mag=     1.0000
```

There the difference is −642.3111 − (−637.0867) = −5.224 eV. The error bar is √(0.001² + 0.003²), which is rounded to 0.01 eV.

Against the pure elements, with E_F = 0, E_f = −5.223 − (−8.919) = 3.70 ± 0.01 eV. It becomes 3.70 − (0.02) = 3.67 eV when O-rich and 3.70 − (−0.96) = 4.65 eV when O-poor.

##### Charge −1

VASP printed this energy after each step of the relaxation, in eV, and then these last iterations.

```
   1 F= -.63715551E+03 E0= -.63715551E+03  d E =-.106186E-13  mag=     0.0000
   1 F= -.63826477E+03 E0= -.63826477E+03  d E =-.638265E+03  mag=    -0.0000
   2 F= -.63856766E+03 E0= -.63856766E+03  d E =-.638568E+03  mag=    -0.0000
   3 F= -.63865949E+03 E0= -.63865949E+03  d E =-.638659E+03  mag=    -0.0000
   4 F= -.63872294E+03 E0= -.63872294E+03  d E =-.638723E+03  mag=    -0.0000
   5 F= -.63876517E+03 E0= -.63876517E+03  d E =-.638765E+03  mag=     0.0000
   6 F= -.63879622E+03 E0= -.63879622E+03  d E =-.638796E+03  mag=     0.0000
   7 F= -.63881849E+03 E0= -.63881849E+03  d E =-.638818E+03  mag=    -0.0000
   8 F= -.63883563E+03 E0= -.63883563E+03  d E =-.638836E+03  mag=     0.0000
   9 F= -.63885276E+03 E0= -.63885276E+03  d E =-.638853E+03  mag=    -0.0000
  10 F= -.63886218E+03 E0= -.63886218E+03  d E =-.638862E+03  mag=    -0.0000
  11 F= -.63887129E+03 E0= -.63887129E+03  d E =-.638871E+03  mag=     0.0000
  12 F= -.63887553E+03 E0= -.63887553E+03  d E =-.638876E+03  mag=     0.0000
  13 F= -.63887903E+03 E0= -.63887903E+03  d E =-.638879E+03  mag=    -0.0000
  14 F= -.63888160E+03 E0= -.63888160E+03  d E =-.638882E+03  mag=     0.0000
  15 F= -.63888398E+03 E0= -.63888398E+03  d E =-.638884E+03  mag=    -0.0000
  16 F= -.63888605E+03 E0= -.63888605E+03  d E =-.638886E+03  mag=    -0.0000
  17 F= -.63888866E+03 E0= -.63888866E+03  d E =-.638889E+03  mag=     0.0000
  18 F= -.63889090E+03 E0= -.63889090E+03  d E =-.638891E+03  mag=     0.0000
  19 F= -.63889335E+03 E0= -.63889335E+03  d E =-.638893E+03  mag=    -0.0000
   1 F= -.63889501E+03 E0= -.63889501E+03  d E =-.276752E-20  mag=     0.0000

       N       E                     dE             d eps       ncg     rms          rms(c)
...
DAV:   3    -0.638896189717E+03    0.12292E-01   -0.27882E-02   704   0.607E-01    0.177E-01
DAV:   4    -0.638896086203E+03    0.10351E-03   -0.15401E-02   720   0.374E-01    0.143E-01
DAV:   5    -0.638895650572E+03    0.43563E-03   -0.21074E-03   704   0.141E-01    0.645E-02
DAV:   6    -0.638895395495E+03    0.25508E-03   -0.30305E-04   432   0.718E-02    0.403E-02
DAV:   7    -0.638895042484E+03    0.35301E-03   -0.51511E-04   448   0.132E-01    0.418E-02
DAV:   8    -0.638895007312E+03    0.35172E-04   -0.11136E-03   592   0.106E-01
   1 F= -.63889501E+03 E0= -.63889501E+03  d E =-.276752E-20  mag=     0.0000

  free  energy   TOTEN  =      -638.89500731 eV
  energy  without entropy=     -638.89500731  energy(sigma->0) =     -638.89500731
```

It has 2 holes more than the nominal charges would give. It started from PET-MAD's structure, with the bonds round one or two ions bent to hold the extra charge, slightly shaken. In 21 steps F fell by 1.74 eV, E0 ended at −638.8950 eV, and the largest force ended at 0.134 eV/Å. The cell's moment is 0.00 μB. The relaxation and the second sampling of k took 18 min of wall time on 16 CPU cores.

Its atoms are H 1 to 24, Li 25 to 84, N 85 to 97 and O 98 to 121. These are the relaxed atoms nearest to the defect, and any others that moved far or hold much spin, with the moments that VASP found in their spheres.

| Atom | From the defect (Å) | Offset x, y, z (Å) | Moved (Å) | Moment (μB) |
|---|---|---|---|---|
| N97 (the defect's) | 0.00 | 0.00 0.00 0.00 |  | 0.00 |
| O121 | 1.52 | −0.29 1.16 0.95 | 1.29 | 0.00 |
| Li80 | 1.83 | 1.21 −0.90 −1.03 | 0.11 | 0.00 |
| Li57 | 1.89 | −1.24 −1.00 −1.03 | 0.14 | 0.00 |
| Li47 | 1.92 | 0.90 1.52 −0.76 | 0.28 | 0.00 |
| Li29 | 1.94 | −1.19 −0.83 1.29 | 0.10 | 0.00 |
| Li70 | 2.00 | −1.36 1.31 −0.65 | 0.19 | 0.00 |
| Li76 | 2.01 | 1.10 −1.13 1.24 | 0.24 | 0.00 |
| Li49 | 2.53 | 1.43 1.47 1.49 | 0.37 | 0.00 |
| H5 | 2.97 | −1.59 0.62 2.43 | 0.44 | 0.00 |
| O110 | 3.02 | −0.08 −2.09 −2.19 | 0.06 | 0.00 |
| O113 | 3.12 | 2.34 −2.05 0.11 | 0.12 | 0.00 |
| O118 | 3.19 | 2.31 0.22 −2.19 | 0.11 | 0.00 |
| Li69 | 3.21 | −1.24 2.64 1.34 | 0.96 | 0.00 |
| H23 | 3.65 | 1.76 −0.66 3.14 | 0.37 | 0.00 |
| H19 | 3.82 | −0.60 2.10 3.14 | 0.55 | 0.00 |
| H15 | 3.90 | −0.49 −1.72 3.46 | 0.46 | 0.00 |
| H21 | 3.96 | 0.63 −2.69 2.85 | 0.44 | 0.00 |
| N94 | 4.07 | 0.12 2.81 2.95 | 0.38 | 0.00 |
| H17 | 4.41 | 3.20 0.04 3.04 | 0.54 | 0.00 |
| H13 | 5.08 | 0.00 3.48 3.71 | 0.41 | 0.00 |
| H9 | 5.31 | −3.95 −1.72 3.11 | 0.63 | 0.00 |
| H3 | 5.48 | 3.86 −2.35 3.11 | 0.60 | 0.00 |

These pairs are much closer than any of their kind in the perfect crystal: O–N at 1.52 Å.

VASP's levels round the last filled one were these, in eV. The second spin's were the same.

```
 spin component 1
 k-point     1 :       0.2300   -0.3130    0.4170
  band No.  band energies     occupation
    142       0.6079      1.00000
    143       0.6444      1.00000
    144       0.8422      1.00000
    145       0.9153      1.00000
    146       2.9271      1.00000
    147       3.0290      1.00000
    148       5.2248      0.00000
    149       6.1331      0.00000
    150       6.1653      0.00000
    151       6.4945      0.00000
    152       6.5382      0.00000
    153       6.6878      0.00000
```

The mean potential at the atoms differs from the perfect cell's so that −0.052 eV is added to each, and the perfect cell's highest filled level, 0.634 eV, is taken away. The shares are from VASP's projections on the atoms.

| Band | Level (eV) | Filling | Atoms spanned | Largest shares |
|---|---|---|---|---|
| 144 | 0.16 | 1.00 | 3.7 | N92 50%, N86 8%, O117 7% |
| 145 | 0.23 | 1.00 | 5.1 | N86 41%, N96 9%, N88 8% |
| 146 | 2.24 | 1.00 | 3.1 | N97 50%, O121 26%, Li47 4% |
| 147 | 2.34 | 1.00 | 3.2 | N97 47%, O121 29%, Li57 5% |
| 148 | 4.54 | 0.00 | 27.6 | N85 9%, N92 6%, N95 6% |

VASP's potentials at the atoms were these, in eV.

```
       1 -38.9101       2 -40.0381       3 -39.0484       4 -40.0836       5 -38.6986
       6 -39.9704       7 -38.8536       8 -40.0420       9 -39.0429      10 -40.0198
      11 -39.1106      12 -39.9933      13 -39.0421      14 -39.9776      15 -38.8860
      16 -39.8705      17 -38.9287      18 -40.0009      19 -39.2149      20 -40.0638
      21 -38.6777      22 -39.9286      23 -38.8507      24 -40.0599      25 -28.8730
      26 -27.4910      27 -27.2605      28 -28.4313      29 -27.4065      30 -27.0992
      31 -28.3443      32 -28.8359      33 -27.8541      34 -27.7741      35 -28.7563
      36 -28.3063      37 -27.3585      38 -28.3993      39 -27.2761      40 -27.4098
      41 -28.3965      42 -29.2199      43 -27.6445      44 -27.9163      45 -28.7356
      46 -27.3880      47 -27.0518      48 -28.3035      49 -27.1295      50 -27.2833
      51 -28.3758      52 -28.8063      53 -27.7712      54 -27.7126      55 -28.8031
      56 -27.1830      57 -26.9766      58 -28.3800      59 -27.4543      60 -27.1868
      61 -28.3634      62 -28.8044      63 -27.8069      64 -27.7584      65 -28.8610
      66 -28.2099      67 -27.5104      68 -28.4099      69 -27.7743      70 -27.3570
      71 -28.4326      72 -29.1333      73 -27.8245      74 -27.8854      75 -28.7916
      76 -27.0227      77 -27.1868      78 -28.3362      79 -27.4101      80 -26.8801
      81 -28.3947      82 -28.8276      83 -27.8756      84 -27.8935      85 -69.4192
      86 -68.3101      87 -69.5078      88 -68.3040      89 -69.4789      90 -68.3200
      91 -69.3655      92 -68.1318      93 -69.5001      94 -68.4481      95 -69.5675
      96 -68.3405      97 -66.6800      98 -75.1023      99 -75.6009     100 -76.0715
     101 -74.7259     102 -74.9658     103 -75.6091     104 -76.0830     105 -74.4806
     106 -75.0064     107 -75.6283     108 -76.1146     109 -74.5664     110 -75.0372
     111 -75.6134     112 -76.0976     113 -74.5461     114 -75.0405     115 -75.5884
     116 -76.1203     117 -74.4965     118 -74.8523     119 -75.6075     120 -76.1135
     121 -75.6703
```

The point-charge model gives +0.235 eV for the images. Beyond 3.68 Å the 91 far atoms' potentials differ from the model's by −0.121 V, with a scatter of 0.111 V. So E_corr = 0.235 − (−1)(−0.121) = +0.114 eV.

E_defect − E_perfect = −638.8950 − (−636.8939) = −2.001 eV.

With the second sampling of k the same atoms gave this.

```
   1 F= -.63908116E+03 E0= -.63908116E+03  d E =-.841283E-12  mag=     0.0000
```

There the difference is −639.0812 − (−637.0867) = −1.994 eV. The error bar is √(0.007² + 0.111² + 0.006²), which is rounded to 0.11 eV.

Against the pure elements, with E_F = 0, E_f = −2.001 + (0.114) − (−8.919) + (−1)(−0.054) = 7.09 ± 0.11 eV. It becomes 7.09 − (0.02) = 7.06 eV when O-rich and 7.09 − (−0.96) = 8.04 eV when O-poor.

##### Charge −2

VASP printed this energy after each step of the relaxation, in eV, and then these last iterations.

```
   1 F= -.63227639E+03 E0= -.63227639E+03  d E =-.211102E-13  mag=     0.9998
   1 F= -.63317540E+03 E0= -.63317540E+03  d E =-.633175E+03  mag=     0.9991
   2 F= -.63349699E+03 E0= -.63349699E+03  d E =-.633497E+03  mag=     0.9986
   3 F= -.63356090E+03 E0= -.63356090E+03  d E =-.633561E+03  mag=     0.9995
   4 F= -.63365923E+03 E0= -.63365923E+03  d E =-.633659E+03  mag=     1.0016
   5 F= -.63368606E+03 E0= -.63368606E+03  d E =-.633686E+03  mag=     0.9993
   6 F= -.63374459E+03 E0= -.63374459E+03  d E =-.633745E+03  mag=     0.9989
   7 F= -.63376410E+03 E0= -.63376410E+03  d E =-.633764E+03  mag=     1.0008
   8 F= -.63379683E+03 E0= -.63379683E+03  d E =-.633797E+03  mag=     1.0002
   9 F= -.63381392E+03 E0= -.63381392E+03  d E =-.633814E+03  mag=     0.9998
  10 F= -.63384086E+03 E0= -.63384086E+03  d E =-.633841E+03  mag=     0.9998
  11 F= -.63386950E+03 E0= -.63386950E+03  d E =-.633870E+03  mag=     1.0001
  12 F= -.63390900E+03 E0= -.63390900E+03  d E =-.633909E+03  mag=     1.0000
  13 F= -.63392647E+03 E0= -.63392647E+03  d E =-.633926E+03  mag=     1.0005
  14 F= -.63393796E+03 E0= -.63393796E+03  d E =-.633938E+03  mag=     1.0001
  15 F= -.63394235E+03 E0= -.63394235E+03  d E =-.633942E+03  mag=     1.0002
  16 F= -.63395249E+03 E0= -.63395249E+03  d E =-.633952E+03  mag=     0.9996
  17 F= -.63395779E+03 E0= -.63395779E+03  d E =-.633958E+03  mag=     0.9999
  18 F= -.63396215E+03 E0= -.63396215E+03  d E =-.633962E+03  mag=     0.9997
  19 F= -.63396566E+03 E0= -.63396566E+03  d E =-.633966E+03  mag=     0.9998
  20 F= -.63396883E+03 E0= -.63396883E+03  d E =-.633969E+03  mag=     1.0002
  21 F= -.63397168E+03 E0= -.63397168E+03  d E =-.633972E+03  mag=     1.0000
  22 F= -.63397545E+03 E0= -.63397545E+03  d E =-.633975E+03  mag=     0.9998
  23 F= -.63397992E+03 E0= -.63397992E+03  d E =-.633980E+03  mag=     1.0001
  24 F= -.63398183E+03 E0= -.63398183E+03  d E =-.633982E+03  mag=     1.0002
  25 F= -.63398769E+03 E0= -.63398769E+03  d E =-.633988E+03  mag=     0.9999
  26 F= -.63399198E+03 E0= -.63399198E+03  d E =-.633992E+03  mag=     0.9999
  27 F= -.63399535E+03 E0= -.63399535E+03  d E =-.633995E+03  mag=     0.9997
  28 F= -.63399974E+03 E0= -.63399974E+03  d E =-.634000E+03  mag=     0.9998
   1 F= -.63400234E+03 E0= -.63400234E+03  d E =-.164321E-20  mag=     1.0000

       N       E                     dE             d eps       ncg     rms          rms(c)
...
DAV:   3    -0.634004466859E+03    0.14104E-01   -0.33936E-02   672   0.648E-01    0.202E-01
DAV:   4    -0.634004028044E+03    0.43881E-03   -0.17703E-02   736   0.410E-01    0.166E-01
DAV:   5    -0.634003334591E+03    0.69345E-03   -0.24070E-03   704   0.149E-01    0.717E-02
DAV:   6    -0.634002820498E+03    0.51409E-03   -0.45695E-04   432   0.103E-01    0.452E-02
DAV:   7    -0.634002343418E+03    0.47708E-03   -0.92145E-04   584   0.165E-01    0.474E-02
DAV:   8    -0.634002337822E+03    0.55959E-05   -0.17439E-03   600   0.134E-01
   1 F= -.63400234E+03 E0= -.63400234E+03  d E =-.164321E-20  mag=     1.0000

  free  energy   TOTEN  =      -634.00233782 eV
  energy  without entropy=     -634.00233782  energy(sigma->0) =     -634.00233782
```

It has 1 hole more than the nominal charges would give. It started from PET-MAD's structure, with the bonds round one or two ions bent to hold the extra charge, slightly shaken. In 30 steps F fell by 1.73 eV, E0 ended at −634.0023 eV, and the largest force ended at 0.055 eV/Å. The cell's moment is 1.00 μB. The relaxation and the second sampling of k took 23 min of wall time on 16 CPU cores.

Its atoms are H 1 to 24, Li 25 to 84, N 85 to 97 and O 98 to 121. These are the relaxed atoms nearest to the defect, and any others that moved far or hold much spin, with the moments that VASP found in their spheres.

| Atom | From the defect (Å) | Offset x, y, z (Å) | Moved (Å) | Moment (μB) |
|---|---|---|---|---|
| N97 (the defect's) | 0.00 | 0.00 0.00 0.00 |  | 0.00 |
| O121 | 1.54 | −0.18 1.27 0.84 | 1.39 | 0.00 |
| Li80 | 1.88 | 1.25 −0.91 −1.07 | 0.09 | 0.00 |
| Li57 | 1.90 | −1.19 −1.03 −1.06 | 0.13 | 0.00 |
| Li47 | 1.93 | 0.92 1.53 −0.74 | 0.40 | 0.00 |
| Li70 | 1.96 | −1.33 1.27 −0.66 | 0.22 | 0.00 |
| Li29 | 1.97 | −1.10 −1.04 1.26 | 0.25 | 0.00 |
| Li76 | 2.01 | 1.20 −1.10 1.18 | 0.15 | 0.00 |
| Li49 | 2.64 | 1.52 1.52 1.53 | 0.45 | 0.00 |
| H5 | 2.71 | −1.51 0.65 2.16 | 0.66 | 0.00 |
| O110 | 3.08 | −0.02 −2.13 −2.23 | 0.06 | 0.00 |
| O113 | 3.17 | 2.40 −2.08 0.04 | 0.13 | 0.00 |
| O101 | 3.20 | −2.36 −2.17 0.06 | 0.12 | 0.00 |
| O118 | 3.27 | 2.38 0.16 −2.25 | 0.10 | 0.00 |
| Li69 | 3.29 | −1.31 2.70 1.36 | 0.86 | 0.00 |
| N92 | 3.29 | 0.09 −2.38 2.27 | 0.32 | 0.06 |
| H19 | 3.62 | −0.37 2.03 2.98 | 0.63 | 0.00 |
| H23 | 3.65 | 1.75 −0.68 3.14 | 0.41 | 0.00 |
| H21 | 3.77 | 1.06 −2.62 2.50 | 0.69 | 0.00 |
| H11 | 3.88 | −2.07 −0.40 3.26 | 0.47 | 0.00 |
| H15 | 3.94 | −0.26 −2.24 3.23 | 0.64 | 0.01 |
| N94 | 4.04 | 0.37 2.74 2.95 | 0.50 | 0.01 |
| H17 | 4.40 | 3.22 −0.11 3.00 | 0.62 | 0.00 |
| H2 | 4.85 | −0.69 0.67 4.75 | 0.31 | 0.00 |

These pairs are much closer than any of their kind in the perfect crystal: O–N at 1.54 Å.

VASP's levels round the last filled one were these, in eV.

```
 spin component 1
 k-point     1 :       0.2300   -0.3130    0.4170
  band No.  band energies     occupation
    143       0.5451      1.00000
    144       0.9172      1.00000
    145       1.0595      1.00000
    146       2.7711      1.00000
    147       2.8287      1.00000
    148       4.3780      1.00000
    149       5.7568      0.00000
    150       6.1679      0.00000
    151       6.4035      0.00000
    152       6.5517      0.00000
    153       6.6037      0.00000
    154       6.6823      0.00000
 spin component 2
 k-point     1 :       0.2300   -0.3130    0.4170
  band No.  band energies     occupation
    142       0.4956      1.00000
    143       0.5543      1.00000
    144       0.9262      1.00000
    145       1.0947      1.00000
    146       2.7738      1.00000
    147       2.8301      1.00000
    148       5.3116      0.00000
    149       6.0838      0.00000
    150       6.2130      0.00000
    151       6.5055      0.00000
    152       6.6134      0.00000
    153       6.6550      0.00000
```

The mean potential at the atoms differs from the perfect cell's so that −0.087 eV is added to each, and the perfect cell's highest filled level, 0.634 eV, is taken away. The shares are from VASP's projections on the atoms.

| Spin | Band | Level (eV) | Filling | Atoms spanned | Largest shares |
|---|---|---|---|---|---|
| up | 144 | 0.20 | 1.00 | 4.7 | N86 42%, N88 11%, N96 10% |
| up | 145 | 0.34 | 1.00 | 3.8 | N92 49%, N94 10%, O117 7% |
| up | 146 | 2.05 | 1.00 | 3.1 | N97 49%, O121 28%, Li29 5% |
| up | 147 | 2.11 | 1.00 | 3.3 | N97 47%, O121 29%, Li57 5% |
| up | 148 | 3.66 | 1.00 | 13.2 | N95 14%, N85 13%, N92 12% |
| up | 149 | 5.04 | 0.00 | 32.5 | N86 9%, N85 7%, N89 6% |
| down | 144 | 0.20 | 1.00 | 4.5 | N86 44%, N88 11%, N96 10% |
| down | 145 | 0.37 | 1.00 | 3.4 | N92 52%, N94 10%, O117 7% |
| down | 146 | 2.05 | 1.00 | 3.1 | N97 49%, O121 27%, Li29 5% |
| down | 147 | 2.11 | 1.00 | 3.2 | N97 47%, O121 29%, Li57 5% |
| down | 148 | 4.59 | 0.00 | 26 | N85 9%, N95 8%, N92 7% |

VASP's potentials at the atoms were these, in eV.

```
       1 -38.8147       2 -39.7656       3 -38.8888       4 -38.9126       5 -38.5060
       6 -39.5402       7 -38.7944       8 -39.8829       9 -38.9797      10 -39.8266
      11 -38.7660      12 -39.8448      13 -38.7244      14 -39.8185      15 -37.8316
      16 -39.5245      17 -38.8763      18 -39.1318      19 -38.9773      20 -39.7858
      21 -38.5681      22 -39.0387      23 -38.7505      24 -38.9323      25 -28.7960
      26 -27.6907      27 -27.3968      28 -28.5361      29 -27.3944      30 -27.3498
      31 -28.4622      32 -28.6811      33 -28.0501      34 -27.9463      35 -28.4811
      36 -28.1044      37 -27.5020      38 -28.4993      39 -27.2388      40 -27.6806
      41 -28.5034      42 -28.8897      43 -27.8112      44 -28.1094      45 -28.6103
      46 -27.5559      47 -27.1544      48 -28.3915      49 -27.2257      50 -27.5257
      51 -28.4829      52 -28.6981      53 -27.9797      54 -27.9354      55 -28.5965
      56 -27.0893      57 -27.2366      58 -28.4561      59 -27.4813      60 -27.3057
      61 -28.4504      62 -28.9407      63 -28.0402      64 -27.9911      65 -28.7704
      66 -28.2700      67 -27.7637      68 -28.5248      69 -28.0267      70 -27.2801
      71 -28.5456      72 -29.0568      73 -28.0754      74 -28.0623      75 -28.6239
      76 -27.0305      77 -27.2449      78 -28.4657      79 -27.5187      80 -27.1504
      81 -28.5066      82 -28.9150      83 -28.0805      84 -28.0950      85 -68.8495
      86 -68.2486      87 -69.3075      88 -68.2613      89 -69.3129      90 -68.2206
      91 -68.9029      92 -67.6983      93 -69.0719      94 -68.2357      95 -69.0438
      96 -68.2700      97 -66.8325      98 -75.3194      99 -75.7507     100 -76.0931
     101 -74.9031     102 -75.1490     103 -75.7811     104 -76.1184     105 -74.6071
     106 -75.1964     107 -75.7974     108 -76.1245     109 -74.7495     110 -75.2671
     111 -75.7721     112 -76.0743     113 -74.6969     114 -75.2064     115 -75.7493
     116 -76.1244     117 -74.5113     118 -75.0593     119 -75.7794     120 -76.1493
     121 -75.6969
```

The point-charge model gives +0.940 eV for the images. Beyond 3.68 Å the 91 far atoms' potentials differ from the model's by −0.307 V, with a scatter of 0.389 V. So E_corr = 0.940 − (−2)(−0.307) = +0.327 eV.

E_defect − E_perfect = −634.0023 − (−636.8939) = 2.892 eV.

With the second sampling of k the same atoms gave this.

```
   1 F= -.63412284E+03 E0= -.63412284E+03  d E =-.655544E-26  mag=     1.0000
```

There the difference is −634.1228 − (−637.0867) = 2.964 eV. The error bar is √(0.072² + 0.777² + 0.002²), which is rounded to 0.78 eV.

Against the pure elements, with E_F = 0, E_f = 2.892 + (0.327) − (−8.919) + (−2)(−0.054) = 12.24 ± 0.78 eV. It becomes 12.24 − (0.02) = 12.22 eV when O-rich and 12.24 − (−0.96) = 13.20 eV when O-poor.

##### Charge −3, started in void 7, away from the host's anions

VASP printed this energy after each step of the relaxation, in eV, and then these last iterations.

```
   1 F= -.62341787E+03 E0= -.62340657E+03  d E =-.225932E-01
   1 F= -.62633711E+03 E0= -.62632750E+03  d E =-.626337E+03
   2 F= -.62773161E+03 E0= -.62772541E+03  d E =-.627732E+03
   3 F= -.62798634E+03 E0= -.62797960E+03  d E =-.627986E+03
   4 F= -.62817929E+03 E0= -.62817277E+03  d E =-.628179E+03
   5 F= -.62821792E+03 E0= -.62821204E+03  d E =-.628218E+03
   6 F= -.62828574E+03 E0= -.62828043E+03  d E =-.628286E+03
   7 F= -.62833405E+03 E0= -.62832796E+03  d E =-.628334E+03
   8 F= -.62839381E+03 E0= -.62838795E+03  d E =-.628394E+03
   9 F= -.62846123E+03 E0= -.62845742E+03  d E =-.628461E+03
  10 F= -.62858720E+03 E0= -.62858574E+03  d E =-.628587E+03
  11 F= -.62873546E+03 E0= -.62873399E+03  d E =-.628735E+03
  12 F= -.62883083E+03 E0= -.62882924E+03  d E =-.628831E+03
  13 F= -.62891812E+03 E0= -.62891753E+03  d E =-.628918E+03
  14 F= -.62902190E+03 E0= -.62902190E+03  d E =-.629022E+03
  15 F= -.62893116E+03 E0= -.62893116E+03  d E =-.628931E+03
  16 F= -.62906163E+03 E0= -.62906163E+03  d E =-.629062E+03
  17 F= -.62910576E+03 E0= -.62910576E+03  d E =-.629106E+03
  18 F= -.62914372E+03 E0= -.62914372E+03  d E =-.629144E+03
  19 F= -.62918440E+03 E0= -.62918440E+03  d E =-.629184E+03
  20 F= -.62924880E+03 E0= -.62924880E+03  d E =-.629249E+03
  21 F= -.62929016E+03 E0= -.62929016E+03  d E =-.629290E+03
  22 F= -.62933811E+03 E0= -.62933811E+03  d E =-.629338E+03
  23 F= -.62938219E+03 E0= -.62938219E+03  d E =-.629382E+03
  24 F= -.62942254E+03 E0= -.62942254E+03  d E =-.629423E+03
  25 F= -.62945996E+03 E0= -.62945996E+03  d E =-.629460E+03
  26 F= -.62949301E+03 E0= -.62949301E+03  d E =-.629493E+03
  27 F= -.62952893E+03 E0= -.62952893E+03  d E =-.629529E+03
  28 F= -.62955394E+03 E0= -.62955394E+03  d E =-.629554E+03
  29 F= -.62957320E+03 E0= -.62957320E+03  d E =-.629573E+03
  30 F= -.62959096E+03 E0= -.62959096E+03  d E =-.629591E+03
  31 F= -.62960586E+03 E0= -.62960586E+03  d E =-.629606E+03
  32 F= -.62961555E+03 E0= -.62961555E+03  d E =-.629616E+03
  33 F= -.62962395E+03 E0= -.62962395E+03  d E =-.629624E+03
  34 F= -.62962886E+03 E0= -.62962886E+03  d E =-.629629E+03
  35 F= -.62963301E+03 E0= -.62963301E+03  d E =-.629633E+03
  36 F= -.62963573E+03 E0= -.62963573E+03  d E =-.629636E+03
  37 F= -.62963810E+03 E0= -.62963810E+03  d E =-.629638E+03
   1 F= -.62963978E+03 E0= -.62963978E+03  d E =-.182316E-27

       N       E                     dE             d eps       ncg     rms          rms(c)
DAV:   1    -0.629657382088E+03   -0.62966E+03   -0.93116E-01   336   0.292E+00    0.775E-01
DAV:   2    -0.629646566546E+03    0.10816E-01   -0.45138E-02   328   0.620E-01    0.449E-01
DAV:   3    -0.629639423017E+03    0.71435E-02   -0.19966E-02   336   0.475E-01    0.104E-01
DAV:   4    -0.629639867621E+03   -0.44460E-03   -0.72425E-03   352   0.224E-01    0.101E-01
DAV:   5    -0.629639783224E+03    0.84397E-04   -0.50763E-04   200   0.777E-02
   1 F= -.62963978E+03 E0= -.62963978E+03  d E =-.182316E-27

  free  energy   TOTEN  =      -629.63978322 eV
  energy  without entropy=     -629.63978322  energy(sigma->0) =     -629.63978322
```

At this charge every ion could keep its nominal one. It started from the perfect crystal's positions, slightly shaken. In 39 steps F fell by 6.22 eV, E0 ended at −629.6398 eV, and the largest force ended at 0.101 eV/Å. Its electrons are even in number, and this run had no unpaired spins. The relaxation and the second sampling of k took 39 min of wall time on 16 CPU cores.

Its atoms are H 1 to 24, Li 25 to 84, N 85 to 97 and O 98 to 121. These are the relaxed atoms nearest to the defect, and any others that moved far.

| Atom | From the defect (Å) | Offset x, y, z (Å) | Moved (Å) |
|---|---|---|---|
| N97 (the defect's) | 0.00 | 0.00 0.00 0.00 |  |
| Li30 | 1.82 | 0.97 −0.65 1.40 | 1.22 |
| Li80 | 1.82 | −0.97 0.74 1.35 | 1.14 |
| Li33 | 1.85 | 1.16 −1.28 −0.65 | 1.31 |
| Li83 | 1.85 | −1.14 1.22 −0.81 | 1.15 |
| Li27 | 1.87 | 1.25 1.39 0.04 | 0.33 |
| Li67 | 1.87 | −1.30 −1.35 0.06 | 0.30 |
| Li64 | 2.17 | −0.86 −0.84 −1.81 | 0.48 |
| Li54 | 2.18 | 0.95 0.68 −1.84 | 0.53 |
| O110 | 2.79 | −2.61 −0.06 −1.00 | 0.32 |
| O98 | 2.80 | 2.61 0.02 −1.00 | 0.32 |
| O102 | 2.80 | −0.12 −2.66 −0.87 | 0.37 |
| O118 | 2.82 | 0.06 2.69 −0.86 | 0.40 |
| O113 | 2.89 | −0.02 0.03 2.89 | 1.45 |
| Li69 | 3.06 | −1.02 −1.55 2.44 | 0.31 |
| Li59 | 3.13 | 0.99 1.61 2.49 | 0.37 |
| Li26 | 3.84 | 1.18 −1.27 3.43 | 0.88 |
| Li76 | 3.85 | −1.24 1.32 3.40 | 0.86 |
| Li71 | 4.24 | −1.23 1.14 −3.90 | 0.34 |
| H13 | 4.75 | −0.53 −1.72 4.39 | 0.78 |
| N86 | 4.80 | 2.61 −0.14 4.03 | 0.45 |
| H23 | 4.82 | 0.41 1.77 4.46 | 0.67 |
| N94 | 4.83 | −0.12 −2.61 4.06 | 0.40 |
| N92 | 4.83 | −2.65 0.15 4.03 | 0.48 |

VASP's levels round the last filled one were these, in eV.

```
 k-point     1 :       0.2300   -0.3130    0.4170
  band No.  band energies     occupation
    143       0.8208      2.00000
    144       0.8870      2.00000
    145       0.9488      2.00000
    146       3.1826      2.00000
    147       3.5274      2.00000
    148       3.6751      2.00000
    149       5.0746      0.00000
    150       5.9110      0.00000
    151       6.2360      0.00000
    152       6.3774      0.00000
    153       6.4438      0.00000
    154       6.6637      0.00000
```

The mean potential at the atoms differs from the perfect cell's so that −0.031 eV is added to each, and the perfect cell's highest filled level, 0.634 eV, is taken away. The shares are from VASP's projections on the atoms.

| Band | Level (eV) | Filling | Atoms spanned | Largest shares |
|---|---|---|---|---|
| 143 | 0.16 | 1.00 | 7.2 | O118 27%, O102 22%, O98 7% |
| 144 | 0.22 | 1.00 | 5.3 | O102 30%, O118 29%, O106 7% |
| 145 | 0.28 | 1.00 | 4.8 | O118 36%, O102 27%, O114 7% |
| 146 | 2.52 | 1.00 | 3 | N97 57%, Li30 6%, Li80 6% |
| 147 | 2.86 | 1.00 | 3.1 | N97 55%, Li27 9%, Li67 8% |
| 148 | 3.01 | 1.00 | 2.9 | N97 57%, Li33 7%, Li83 7% |
| 149 | 4.41 | 0.00 | 29.3 | N91 9%, N85 6%, N89 5% |

VASP's potentials at the atoms were these, in eV.

```
       1 -39.4319       2 -40.4612       3 -39.5362       4 -40.4512       5 -39.6607
       6 -40.4570       7 -39.6135       8 -40.3747       9 -39.6384      10 -40.1808
      11 -39.4802      12 -40.3444      13 -39.8471      14 -40.3296      15 -39.5787
      16 -40.2916      17 -39.5014      18 -40.2800      19 -39.5599      20 -40.3156
      21 -39.5081      22 -40.4275      23 -39.7500      24 -40.2185      25 -28.8027
      26 -28.1306      27 -26.4424      28 -28.1250      29 -27.9597      30 -26.4561
      31 -27.8485      32 -28.8304      33 -26.3729      34 -27.3059      35 -28.7848
      36 -28.3533      37 -27.6401      38 -28.1322      39 -27.9913      40 -27.5328
      41 -28.0709      42 -29.2077      43 -26.9093      44 -26.9680      45 -28.7398
      46 -27.9888      47 -26.9702      48 -27.9682      49 -27.9978      50 -27.1741
      51 -27.8739      52 -28.8419      53 -27.1571      54 -27.2986      55 -28.9199
      56 -27.9737      57 -27.6924      58 -28.0192      59 -28.1168      60 -27.1978
      61 -27.8540      62 -28.9493      63 -27.1564      64 -27.3265      65 -28.9276
      66 -28.5557      67 -26.4621      68 -27.9895      69 -28.1830      70 -27.5647
      71 -27.9571      72 -29.0258      73 -26.8743      74 -27.8032      75 -28.7563
      76 -28.1009      77 -27.4523      78 -28.0515      79 -27.7613      80 -26.4451
      81 -27.9950      82 -28.8882      83 -26.3474      84 -27.3267      85 -69.7362
      86 -68.9009      87 -69.6731      88 -68.7865      89 -69.7433      90 -68.7902
      91 -69.6227      92 -68.8635      93 -69.7865      94 -68.9801      95 -69.7272
      96 -68.9058      97 -63.8435      98 -74.2204      99 -75.0271     100 -75.9367
     101 -75.2156     102 -74.0534     103 -75.0552     104 -75.9502     105 -74.9415
     106 -74.8332     107 -75.2118     108 -75.9799     109 -74.9792     110 -74.2263
     111 -75.1647     112 -76.0322     113 -74.5614     114 -74.8250     115 -75.1594
     116 -76.0718     117 -74.9819     118 -74.0299     119 -74.9183     120 -75.9946
     121 -74.9388
```

The point-charge model gives +2.115 eV for the images. Beyond 3.68 Å the 98 far atoms' potentials differ from the model's by −0.256 V, with a scatter of 0.404 V. So E_corr = 2.115 − (−3)(−0.256) = +1.347 eV.

E_defect − E_perfect = −629.6398 − (−636.8939) = 7.254 eV.

With the second sampling of k the same atoms gave this.

```
   1 F= -.62976464E+03 E0= -.62976464E+03  d E =-.408663E-22
```

There the difference is −629.7646 − (−637.0867) = 7.322 eV. The error bar is √(0.068² + 1.213² + 0.007²), which is rounded to 1.22 eV.

Against the pure elements, with E_F = 0, E_f = 7.254 + (1.347) − (−8.919) + (−3)(−0.054) = 17.68 ± 1.22 eV. It becomes 17.68 − (0.02) = 17.66 eV when O-rich and 17.68 − (−0.96) = 18.64 eV when O-poor.

##### Charge −3, another start

VASP printed this energy after each step of the relaxation, in eV, and then these last iterations.

```
   1 F= -.62621842E+03 E0= -.62621842E+03  d E =-.211429E-09
   1 F= -.62748767E+03 E0= -.62748767E+03  d E =-.627488E+03
   2 F= -.62816443E+03 E0= -.62816443E+03  d E =-.628164E+03
   3 F= -.62828592E+03 E0= -.62828592E+03  d E =-.628286E+03
   4 F= -.62843472E+03 E0= -.62843472E+03  d E =-.628435E+03
   5 F= -.62847104E+03 E0= -.62847104E+03  d E =-.628471E+03
   6 F= -.62853038E+03 E0= -.62853038E+03  d E =-.628530E+03
   7 F= -.62856552E+03 E0= -.62856552E+03  d E =-.628566E+03
   8 F= -.62860560E+03 E0= -.62860560E+03  d E =-.628606E+03
   9 F= -.62862838E+03 E0= -.62862838E+03  d E =-.628628E+03
  10 F= -.62864671E+03 E0= -.62864671E+03  d E =-.628647E+03
  11 F= -.62866504E+03 E0= -.62866504E+03  d E =-.628665E+03
  12 F= -.62868539E+03 E0= -.62868539E+03  d E =-.628685E+03
  13 F= -.62870809E+03 E0= -.62870809E+03  d E =-.628708E+03
  14 F= -.62872113E+03 E0= -.62872113E+03  d E =-.628721E+03
  15 F= -.62873518E+03 E0= -.62873518E+03  d E =-.628735E+03
  16 F= -.62874671E+03 E0= -.62874671E+03  d E =-.628747E+03
  17 F= -.62875296E+03 E0= -.62875296E+03  d E =-.628753E+03
  18 F= -.62875732E+03 E0= -.62875732E+03  d E =-.628757E+03
  19 F= -.62876025E+03 E0= -.62876025E+03  d E =-.628760E+03
   1 F= -.62876232E+03 E0= -.62876232E+03  d E =-.236745E-16

       N       E                     dE             d eps       ncg     rms          rms(c)
DAV:   1    -0.628818209752E+03   -0.62882E+03   -0.28435E+00   320   0.486E+00    0.150E+00
DAV:   2    -0.628781748623E+03    0.36461E-01   -0.14704E-01   336   0.106E+00    0.843E-01
DAV:   3    -0.628761463980E+03    0.20285E-01   -0.81381E-02   368   0.880E-01    0.238E-01
DAV:   4    -0.628762637072E+03   -0.11731E-02   -0.22255E-02   336   0.392E-01    0.219E-01
DAV:   5    -0.628762410971E+03    0.22610E-03   -0.33975E-03   344   0.169E-01    0.981E-02
DAV:   6    -0.628762318732E+03    0.92240E-04   -0.34567E-04   200   0.568E-02
   1 F= -.62876232E+03 E0= -.62876232E+03  d E =-.236745E-16

  free  energy   TOTEN  =      -628.76231873 eV
  energy  without entropy=     -628.76231873  energy(sigma->0) =     -628.76231873
```

It started from PET-MAD's structure, slightly shaken. In 21 steps F fell by 2.54 eV, E0 ended at −628.7623 eV, and the largest force ended at 0.062 eV/Å. Its electrons are even in number, and this run had no unpaired spins. The relaxation and the second sampling of k took 11 min of wall time on 16 CPU cores.

Its atoms are H 1 to 24, Li 25 to 84, N 85 to 97 and O 98 to 121. These are the relaxed atoms nearest to the defect, and any others that moved far.

| Atom | From the defect (Å) | Offset x, y, z (Å) | Moved (Å) |
|---|---|---|---|
| N97 (the defect's) | 0.00 | 0.00 0.00 0.00 |  |
| O121 | 1.54 | −0.17 1.26 0.86 | 1.34 |
| Li80 | 1.87 | 1.26 −0.91 −1.04 | 0.12 |
| Li57 | 1.88 | −1.20 −1.03 −1.02 | 0.16 |
| Li47 | 1.92 | 0.90 1.55 −0.67 | 0.41 |
| Li70 | 1.95 | −1.35 1.26 −0.61 | 0.24 |
| Li29 | 1.97 | −1.09 −0.98 1.31 | 0.21 |
| Li76 | 2.03 | 1.20 −1.08 1.22 | 0.17 |
| Li49 | 2.69 | 1.49 1.56 1.62 | 0.44 |
| H5 | 2.84 | −1.43 0.62 2.37 | 0.50 |
| O110 | 3.04 | −0.03 −2.12 −2.18 | 0.07 |
| O113 | 3.17 | 2.42 −2.05 0.05 | 0.18 |
| O101 | 3.21 | −2.37 −2.15 0.09 | 0.15 |
| O106 | 3.26 | −2.40 0.18 −2.20 | 0.14 |
| Li69 | 3.27 | −1.37 2.58 1.46 | 1.01 |
| N92 | 3.27 | 0.09 −2.37 2.25 | 0.37 |
| H23 | 3.75 | 1.83 −0.68 3.20 | 0.34 |
| H21 | 3.80 | 1.05 −2.64 2.52 | 0.73 |
| H19 | 3.83 | −0.43 2.10 3.17 | 0.61 |
| H15 | 3.89 | −0.27 −2.18 3.21 | 0.59 |
| N94 | 4.05 | 0.36 2.72 2.98 | 0.47 |
| H17 | 4.44 | 3.25 0.03 3.03 | 0.49 |
| H13 | 5.05 | 0.23 3.44 3.69 | 0.37 |
| H24 | 5.10 | 0.11 −0.68 5.05 | 0.42 |

These pairs are much closer than any of their kind in the perfect crystal: O–N at 1.54 Å.

VASP's levels round the last filled one were these, in eV.

```
 k-point     1 :       0.2300   -0.3130    0.4170
  band No.  band energies     occupation
    143       0.6164      2.00000
    144       0.9808      2.00000
    145       1.2193      2.00000
    146       2.7136      2.00000
    147       2.7648      2.00000
    148       4.9648      2.00000
    149       5.8125      0.00000
    150       6.1483      0.00000
    151       6.4028      0.00000
    152       6.5043      0.00000
    153       6.5762      0.00000
    154       6.6193      0.00000
```

The mean potential at the atoms differs from the perfect cell's so that −0.112 eV is added to each, and the perfect cell's highest filled level, 0.634 eV, is taken away. The shares are from VASP's projections on the atoms.

| Band | Level (eV) | Filling | Atoms spanned | Largest shares |
|---|---|---|---|---|
| 144 | 0.23 | 1.00 | 4.1 | N86 47%, N88 10%, N96 9% |
| 145 | 0.47 | 1.00 | 2.6 | N92 60%, N94 7%, O117 6% |
| 146 | 1.97 | 1.00 | 3.1 | N97 49%, O121 28%, Li29 5% |
| 147 | 2.02 | 1.00 | 3.2 | N97 47%, O121 29%, Li57 5% |
| 148 | 4.22 | 1.00 | 19.3 | N95 11%, N85 11%, N93 9% |
| 149 | 5.07 | 0.00 | 33.6 | N86 8%, N85 8%, N91 6% |

The defect, or an ion beside it, has given up one or more of the electrons that its nominal charge would keep. The orbital that holds the electron, or part of it, spans 19.3 atoms and lies near the conduction band's edge, so the electron has gone to the band. Another start for this charge left no carrier in a band, and that one counts as the defect's own state. Its cell's energy is 0.88 eV lower than this.

##### Its transition levels

Its lowest states cross where E_F = (3.70 − (1.35))/1 = 2.34 eV, from +1 to 0 and E_F = (7.09 − (3.70))/1 = 3.39 eV, from 0 to −1.

#### The N-on-O antisite, on site O3

##### Charge +1

VASP printed this energy after each step of the relaxation, in eV, and then these last iterations.

```
   1 F= -.63431701E+03 E0= -.63431374E+03  d E =-.654044E-02  mag=     2.0000
   1 F= -.63485793E+03 E0= -.63485405E+03  d E =-.634858E+03  mag=     2.0000
   2 F= -.63490325E+03 E0= -.63489984E+03  d E =-.634903E+03  mag=     2.0000
   3 F= -.63492496E+03 E0= -.63492156E+03  d E =-.634925E+03  mag=     2.0000
   4 F= -.63433316E+03 E0= -.63433212E+03  d E =-.634333E+03  mag=     2.0000
   5 F= -.63491593E+03 E0= -.63491335E+03  d E =-.634916E+03  mag=     2.0000
   6 F= -.63493288E+03 E0= -.63493014E+03  d E =-.634933E+03  mag=     2.0000
   7 F= -.63453164E+03 E0= -.63452902E+03  d E =-.634532E+03  mag=     2.0000
   8 F= -.63492085E+03 E0= -.63491845E+03  d E =-.634921E+03  mag=     2.0000
   9 F= -.63452165E+03 E0= -.63451930E+03  d E =-.634522E+03  mag=     2.0000
  10 F= -.63486400E+03 E0= -.63486134E+03  d E =-.634864E+03  mag=     2.0000
  11 F= -.63491315E+03 E0= -.63491047E+03  d E =-.634913E+03  mag=     2.0000
  12 F= -.63492426E+03 E0= -.63492153E+03  d E =-.634924E+03  mag=     2.0000
  13 F= -.63452279E+03 E0= -.63451946E+03  d E =-.634523E+03  mag=     2.0000
   1 F= -.63492686E+03 E0= -.63492535E+03  d E =-.302250E-02  mag=     2.0000

       N       E                     dE             d eps       ncg     rms          rms(c)
DAV:   1    -0.634930481051E+03   -0.63493E+03   -0.36742E-02   488   0.166E-01    0.127E+00
DAV:   2    -0.634928238618E+03    0.22424E-02   -0.32581E-03   424   0.132E-01    0.123E+00
DAV:   3    -0.634926857197E+03    0.13814E-02   -0.12316E-03   400   0.544E-02
   1 F= -.63492686E+03 E0= -.63492535E+03  d E =-.302250E-02  mag=     2.0000

  free  energy   TOTEN  =      -634.92685720 eV
  energy  without entropy=     -634.92383470  energy(sigma->0) =     -634.92534595
```

It started from the perfect crystal's positions, with the bonds round one or two ions bent to hold the extra charge, slightly shaken. In 15 steps F fell by 0.61 eV, E0 ended at −634.9253 eV, and the largest force ended at 0.379 eV/Å. The cell's moment is 2.00 μB. The relaxation and the second sampling of k took 67 min of wall time on 16 CPU cores.

Its atoms are H 1 to 24, Li 25 to 84, N 85 to 97 and O 98 to 120. These are the relaxed atoms nearest to the defect, and any others that moved far or hold much spin, with the moments that VASP found in their spheres.

| Atom | From the defect (Å) | Offset x, y, z (Å) | Moved (Å) | Moment (μB) |
|---|---|---|---|---|
| N97 (the defect's) | 0.00 | 0.00 0.00 0.00 | 0.09 | 0.62 |
| Li82 | 2.02 | 1.16 1.24 −1.08 | 0.13 | 0.01 |
| Li65 | 2.02 | 1.25 −1.20 −1.04 | 0.12 | 0.00 |
| Li62 | 2.02 | −1.19 −1.25 −1.07 | 0.10 | 0.00 |
| Li25 | 2.03 | −1.29 1.17 −1.03 | 0.08 | 0.00 |
| Li68 | 2.11 | 1.20 −1.20 1.25 | 0.09 | 0.00 |
| Li81 | 2.11 | 1.19 1.22 1.25 | 0.10 | 0.00 |
| Li28 | 2.13 | −1.24 1.21 1.24 | 0.07 | 0.00 |
| Li31 | 2.17 | −1.24 −1.23 1.30 | 0.07 | 0.01 |
| N91 | 3.20 | 2.31 0.00 −2.20 | 0.05 | 0.01 |
| N85 | 3.22 | −2.35 −0.02 −2.20 | 0.04 | 0.01 |
| N95 | 3.25 | −0.07 2.29 −2.31 | 0.03 | 0.02 |
| O111 | 3.27 | 2.29 0.00 2.34 | 0.02 | 0.02 |
| O107 | 3.28 | −0.03 2.32 2.31 | 0.03 | 0.02 |
| N92 | 5.21 | −0.03 0.00 −5.21 | 0.02 | 0.10 |

VASP's levels round the last filled one were these, in eV.

```
 spin component 1
 k-point     1 :       0.2300   -0.3130    0.4170
  band No.  band energies     occupation
    139       0.2725      1.00000
    140       0.2827      1.00000
    141       0.3256      1.00000
    142       0.3631      1.00000
    143       0.4234      1.00000
    144       0.4425      1.00000
    145       5.0943      0.00000
    146       6.0037      0.00000
    147       6.3749      0.00000
    148       6.4519      0.00000
    149       6.5570      0.00000
    150       6.7187      0.00000
 spin component 2
 k-point     1 :       0.2300   -0.3130    0.4170
  band No.  band energies     occupation
    137       0.3303      1.00000
    138       0.3680      1.00000
    139       0.4359      1.00000
    140       0.4680      1.00000
    141       0.5188      1.00000
    142       0.5692      0.94772
    143       0.6151      0.05228
    144       1.8428      0.00000
    145       5.1213      0.00000
    146       6.0285      0.00000
    147       6.3872      0.00000
    148       6.4916      0.00000
```

The mean potential at the atoms differs from the perfect cell's so that +0.002 eV is added to each, and the perfect cell's highest filled level, 0.634 eV, is taken away. The shares are from VASP's projections on the atoms.

| Spin | Band | Level (eV) | Filling | Atoms spanned | Largest shares |
|---|---|---|---|---|---|
| up | 144 | −0.19 | 1.00 | 20.4 | O116 9%, O120 9%, O105 6% |
| up | 145 | 4.46 | 0.00 | 27.2 | N85 8%, N91 8%, N92 7% |
| down | 142 | −0.06 | 0.95 | 5.4 | N97 41%, N86 8%, O119 3% |
| down | 143 | −0.02 | 0.05 | 18.2 | N92 13%, N86 9%, N97 7% |
| down | 144 | 1.21 | 0.00 | 2.3 | N97 65%, Li82 3%, Li31 3% |

The orbital that holds the hole, or part of it, spans 18.2 atoms and lies near the valence band's edge, so the hole has gone to the band. From this start the defect doesn't localise that carrier, so this isn't counted as a charge state of its own. The carrier is taken as free, which leaves out any weaker binding.

##### Charge 0

VASP printed this energy after each step of the relaxation, in eV, and then these last iterations.

```
   1 F= -.63395908E+03 E0= -.63395908E+03  d E =-.211897E-31  mag=     0.9989
   1 F= -.63424108E+03 E0= -.63424108E+03  d E =-.634241E+03  mag=     0.9997
   2 F= -.63432591E+03 E0= -.63432591E+03  d E =-.634326E+03  mag=     1.0002
   3 F= -.63433831E+03 E0= -.63433831E+03  d E =-.634338E+03  mag=     0.9999
   4 F= -.63434409E+03 E0= -.63434409E+03  d E =-.634344E+03  mag=     1.0002
   5 F= -.63434792E+03 E0= -.63434792E+03  d E =-.634348E+03  mag=     1.0001
   6 F= -.63435044E+03 E0= -.63435044E+03  d E =-.634350E+03  mag=     1.0002
   1 F= -.63435196E+03 E0= -.63435196E+03  d E =-.188612E-28  mag=     1.0000

       N       E                     dE             d eps       ncg     rms          rms(c)
DAV:   1    -0.634364467718E+03   -0.63436E+03   -0.79013E-01   672   0.270E+00    0.679E-01
DAV:   2    -0.634357369198E+03    0.70985E-02   -0.42950E-02   656   0.605E-01    0.401E-01
DAV:   3    -0.634352118489E+03    0.52507E-02   -0.12314E-02   672   0.422E-01    0.132E-01
DAV:   4    -0.634352165595E+03   -0.47106E-04   -0.75576E-03   688   0.273E-01    0.106E-01
DAV:   5    -0.634351961672E+03    0.20392E-03   -0.11987E-03   576   0.111E-01
   1 F= -.63435196E+03 E0= -.63435196E+03  d E =-.188612E-28  mag=     1.0000

  free  energy   TOTEN  =      -634.35196167 eV
  energy  without entropy=     -634.35196167  energy(sigma->0) =     -634.35196167
```

It has 1 hole more than the nominal charges would give. It started from PET-MAD's structure, with the bonds round one or two ions bent to hold the extra charge, slightly shaken. In 8 steps F fell by 0.39 eV, E0 ended at −634.3520 eV, and the largest force ended at 0.043 eV/Å. The cell's moment is 1.00 μB. The relaxation and the second sampling of k took 42 min of wall time on 16 CPU cores.

Its atoms are H 1 to 24, Li 25 to 84, N 85 to 97 and O 98 to 120. These are the relaxed atoms nearest to the defect, and any others that moved far or hold much spin, with the moments that VASP found in their spheres.

| Atom | From the defect (Å) | Offset x, y, z (Å) | Moved (Å) | Moment (μB) |
|---|---|---|---|---|
| N97 (the defect's) | 0.00 | 0.00 0.00 0.00 | 0.01 | 0.53 |
| Li62 | 2.00 | −1.16 −1.23 −1.07 | 0.07 | 0.01 |
| Li82 | 2.01 | 1.16 1.23 −1.09 | 0.07 | 0.01 |
| Li25 | 2.03 | −1.25 1.19 −1.07 | 0.06 | 0.01 |
| Li65 | 2.03 | 1.25 −1.19 −1.06 | 0.08 | 0.01 |
| Li81 | 2.07 | 1.19 1.21 1.18 | 0.07 | 0.01 |
| Li28 | 2.07 | −1.21 1.20 1.18 | 0.06 | 0.01 |
| Li68 | 2.08 | 1.21 −1.20 1.19 | 0.06 | 0.01 |
| Li31 | 2.09 | −1.19 −1.21 1.22 | 0.05 | 0.01 |
| N85 | 3.23 | −2.32 −0.01 −2.25 | 0.01 | 0.01 |
| N91 | 3.24 | 2.33 0.00 −2.25 | 0.02 | 0.01 |
| O107 | 3.24 | −0.01 2.33 2.26 | 0.01 | 0.01 |
| O111 | 3.25 | 2.31 0.00 2.28 | 0.01 | 0.01 |
| O99 | 3.26 | −2.33 0.00 2.28 | 0.01 | 0.01 |

VASP's levels round the last filled one were these, in eV.

```
 spin component 1
 k-point     1 :       0.2300   -0.3130    0.4170
  band No.  band energies     occupation
    139       0.3661      1.00000
    140       0.3963      1.00000
    141       0.4866      1.00000
    142       0.5206      1.00000
    143       0.5661      1.00000
    144       0.6228      1.00000
    145       5.0598      0.00000
    146       5.9576      0.00000
    147       6.3537      0.00000
    148       6.3983      0.00000
    149       6.5034      0.00000
    150       6.6803      0.00000
 spin component 2
 k-point     1 :       0.2300   -0.3130    0.4170
  band No.  band energies     occupation
    138       0.4211      1.00000
    139       0.5190      1.00000
    140       0.5298      1.00000
    141       0.5464      1.00000
    142       0.5784      1.00000
    143       0.6269      1.00000
    144       1.9937      0.00000
    145       5.0723      0.00000
    146       5.9639      0.00000
    147       6.3568      0.00000
    148       6.4298      0.00000
    149       6.5077      0.00000
```

The mean potential at the atoms differs from the perfect cell's so that −0.009 eV is added to each, and the perfect cell's highest filled level, 0.634 eV, is taken away. The shares are from VASP's projections on the atoms.

| Spin | Band | Level (eV) | Filling | Atoms spanned | Largest shares |
|---|---|---|---|---|---|
| up | 144 | −0.02 | 1.00 | 13.6 | N86 15%, N92 14%, O109 7% |
| up | 145 | 4.42 | 0.00 | 27 | N85 8%, N91 8%, N92 6% |
| down | 143 | −0.02 | 1.00 | 15.2 | N92 15%, N86 13%, O120 6% |
| down | 144 | 1.35 | 0.00 | 2.4 | N97 64%, Li62 3%, Li25 3% |

E_defect − E_perfect = −634.3520 − (−636.8939) = 2.542 eV.

With the second sampling of k the same atoms gave this.

```
   1 F= -.63455153E+03 E0= -.63455153E+03  d E =-.229561E-24  mag=     1.0000
```

There the difference is −634.5515 − (−637.0867) = 2.535 eV. The error bar is √(0.007² + 0.002²), which is rounded to 0.01 eV.

Against the pure elements, with E_F = 0, E_f = 2.542 − (−8.919) + (−5.676) = 5.78 ± 0.01 eV. It becomes 5.78 − (0.02) + (−3.32) = 2.45 eV when O-rich and 5.78 − (−0.96) + (−5.05) = 1.69 eV when O-poor.

##### Charge −1

VASP printed this energy after each step of the relaxation, in eV, and then these last iterations.

```
   1 F= -.63205668E+03 E0= -.63205668E+03  d E =-.403856E-12
   1 F= -.63244524E+03 E0= -.63244524E+03  d E =-.632445E+03
   2 F= -.63254000E+03 E0= -.63254000E+03  d E =-.632540E+03
   3 F= -.63255121E+03 E0= -.63255121E+03  d E =-.632551E+03
   4 F= -.63255730E+03 E0= -.63255730E+03  d E =-.632557E+03
   5 F= -.63256088E+03 E0= -.63256088E+03  d E =-.632561E+03
   6 F= -.63256308E+03 E0= -.63256308E+03  d E =-.632563E+03
   7 F= -.63256426E+03 E0= -.63256426E+03  d E =-.632564E+03
   8 F= -.63256464E+03 E0= -.63256464E+03  d E =-.632565E+03
   1 F= -.63256518E+03 E0= -.63256518E+03  d E =-.587488E-27

       N       E                     dE             d eps       ncg     rms          rms(c)
...
DAV:   2    -0.632570776739E+03    0.41489E-02   -0.42925E-02   336   0.583E-01    0.295E-01
DAV:   3    -0.632567023605E+03    0.37531E-02   -0.33038E-03   328   0.353E-01    0.168E-01
DAV:   4    -0.632565281658E+03    0.17419E-02   -0.13566E-02   416   0.574E-01    0.858E-02
DAV:   5    -0.632565506785E+03   -0.22513E-03   -0.47247E-03   328   0.194E-01    0.109E-01
DAV:   6    -0.632565291367E+03    0.21542E-03   -0.34272E-03   328   0.143E-01    0.636E-02
DAV:   7    -0.632565182400E+03    0.10897E-03   -0.30079E-04   192   0.715E-02
   1 F= -.63256518E+03 E0= -.63256518E+03  d E =-.587488E-27

  free  energy   TOTEN  =      -632.56518240 eV
  energy  without entropy=     -632.56518240  energy(sigma->0) =     -632.56518240
```

At this charge every ion could keep its nominal one. It started from the perfect crystal's positions, slightly shaken. In 10 steps F fell by 0.51 eV, E0 ended at −632.5652 eV, and the largest force ended at 0.024 eV/Å. Its electrons are even in number, and this run had no unpaired spins. The relaxation and the second sampling of k took 9 min of wall time on 16 CPU cores.

Its atoms are H 1 to 24, Li 25 to 84, N 85 to 97 and O 98 to 120. These are the relaxed atoms nearest to the defect, and any others that moved far.

| Atom | From the defect (Å) | Offset x, y, z (Å) | Moved (Å) |
|---|---|---|---|
| N97 (the defect's) | 0.00 | 0.00 0.00 0.00 | 0.01 |
| Li62 | 1.93 | −1.13 −1.15 −1.07 | 0.03 |
| Li82 | 1.94 | 1.13 1.14 −1.09 | 0.05 |
| Li25 | 1.96 | −1.18 1.16 −1.06 | 0.03 |
| Li65 | 1.96 | 1.18 −1.16 −1.05 | 0.03 |
| Li81 | 1.98 | 1.13 1.14 1.16 | 0.03 |
| Li28 | 1.99 | −1.13 1.14 1.17 | 0.04 |
| Li68 | 1.99 | 1.14 −1.14 1.18 | 0.04 |
| Li31 | 2.00 | −1.13 −1.13 1.20 | 0.06 |
| N85 | 3.29 | −2.37 0.00 −2.29 | 0.07 |
| N91 | 3.29 | 2.37 −0.01 −2.29 | 0.07 |
| O107 | 3.29 | −0.01 2.35 2.31 | 0.06 |
| O114 | 3.30 | 0.01 −2.35 2.32 | 0.05 |
| O111 | 3.30 | 2.34 0.00 2.33 | 0.07 |

VASP's levels round the last filled one were these, in eV.

```
 k-point     1 :       0.2300   -0.3130    0.4170
  band No.  band energies     occupation
    139       0.3073      2.00000
    140       0.3471      2.00000
    141       0.4168      2.00000
    142       1.7740      2.00000
    143       1.8413      2.00000
    144       1.8581      2.00000
    145       4.9958      0.00000
    146       5.8953      0.00000
    147       6.3162      0.00000
    148       6.5246      0.00000
    149       6.5368      0.00000
    150       6.6927      0.00000
```

The mean potential at the atoms differs from the perfect cell's so that +0.012 eV is added to each, and the perfect cell's highest filled level, 0.634 eV, is taken away. The shares are from VASP's projections on the atoms.

| Band | Level (eV) | Filling | Atoms spanned | Largest shares |
|---|---|---|---|---|
| 142 | 1.15 | 1.00 | 2.5 | N97 62%, Li65 7%, Li25 7% |
| 143 | 1.22 | 1.00 | 2.5 | N97 62%, Li82 8%, Li31 6% |
| 144 | 1.24 | 1.00 | 2.5 | N97 63%, Li62 5%, Li81 5% |
| 145 | 4.37 | 0.00 | 26.1 | N85 8%, N91 8%, N92 7% |

VASP's potentials at the atoms were these, in eV.

```
       1 -39.3843       2 -39.8605       3 -39.5333       4 -39.9035       5 -39.4419
       6 -39.8805       7 -39.4232       8 -39.9725       9 -39.5280      10 -39.9062
      11 -39.4049      12 -39.9157      13 -39.4092      14 -39.9755      15 -39.5011
      16 -39.8805      17 -39.4235      18 -39.9043      19 -39.4488      20 -39.8554
      21 -39.4978      22 -39.7857      23 -39.3855      24 -39.7993      25 -27.8677
      26 -27.6538      27 -27.8281      28 -27.5854      29 -28.1063      30 -27.5534
      31 -27.4982      32 -28.5452      33 -27.8999      34 -27.9065      35 -28.5562
      36 -28.4918      37 -27.8261      38 -28.2129      39 -28.0852      40 -27.7793
      41 -28.1756      42 -28.8070      43 -27.8021      44 -27.9761      45 -28.4840
      46 -27.6492      47 -27.5524      48 -28.0811      49 -27.8042      50 -27.5663
      51 -28.2102      52 -28.5761      53 -27.8185      54 -27.8621      55 -28.5597
      56 -27.6659      57 -27.8279      58 -28.2427      59 -28.0938      60 -27.5666
      61 -28.1875      62 -27.8019      63 -27.9192      64 -27.8968      65 -27.8633
      66 -28.4898      67 -27.8388      68 -27.5650      69 -28.1098      70 -27.7831
      71 -28.1390      72 -28.7780      73 -27.7889      74 -27.9839      75 -28.4807
      76 -27.6692      77 -27.5413      78 -28.0733      79 -27.7988      80 -27.5582
      81 -27.5241      82 -27.8393      83 -27.9438      84 -27.8582      85 -69.2434
      86 -68.7934      87 -69.3999      88 -68.7922      89 -69.4084      90 -68.8014
      91 -69.2426      92 -68.7866      93 -69.2625      94 -68.8050      95 -69.2721
      96 -68.7960      97 -65.4990      98 -75.3079      99 -75.3896     100 -75.8317
     101 -75.2442     102 -75.2479     103 -75.5012     104 -75.6968     105 -74.9423
     106 -75.2295     107 -75.3756     108 -75.7052     109 -74.9411     110 -75.3238
     111 -75.3949     112 -75.2486     113 -75.2291     114 -75.3520     115 -75.6949
     116 -74.9465     117 -75.2455     118 -75.5278     119 -75.7101     120 -74.9491
```

The point-charge model gives +0.235 eV for the images. Beyond 3.68 Å the 95 far atoms' potentials differ from the model's by +0.013 V, with a scatter of 0.047 V. So E_corr = 0.235 − (−1)(0.013) = +0.248 eV.

E_defect − E_perfect = −632.5652 − (−636.8939) = 4.329 eV.

With the second sampling of k the same atoms gave this.

```
   1 F= -.63276564E+03 E0= -.63276564E+03  d E =-.121706E-19
```

There the difference is −632.7656 − (−637.0867) = 4.321 eV. The error bar is √(0.008² + 0.047² + 0.001²), which is rounded to 0.05 eV.

Against the pure elements, with E_F = 0, E_f = 4.329 + (0.248) − (−8.919) + (−5.676) + (−1)(−0.054) = 7.87 ± 0.05 eV. It becomes 7.87 − (0.02) + (−3.32) = 4.53 eV when O-rich and 7.87 − (−0.96) + (−5.05) = 3.78 eV when O-poor.

##### Its transition levels

Its lowest states cross where E_F = (7.87 − (5.78))/1 = 2.09 eV, from 0 to −1.

#### The O vacancy, on site O12

##### Charge +2

VASP printed this energy after each step of the relaxation, in eV, and then these last iterations.

```
   1 F= -.62684510E+03 E0= -.62684163E+03  d E =-.693191E-02
   1 F= -.62940603E+03 E0= -.62940603E+03  d E =-.629406E+03
   2 F= -.63061530E+03 E0= -.63061530E+03  d E =-.630615E+03
   3 F= -.63070069E+03 E0= -.63070069E+03  d E =-.630701E+03
   4 F= -.63075341E+03 E0= -.63075341E+03  d E =-.630753E+03
   5 F= -.63076442E+03 E0= -.63076442E+03  d E =-.630764E+03
   6 F= -.63077914E+03 E0= -.63077914E+03  d E =-.630779E+03
   7 F= -.63078426E+03 E0= -.63078426E+03  d E =-.630784E+03
   8 F= -.63078781E+03 E0= -.63078781E+03  d E =-.630788E+03
   9 F= -.63079266E+03 E0= -.63079266E+03  d E =-.630793E+03
  10 F= -.63079500E+03 E0= -.63079500E+03  d E =-.630795E+03
  11 F= -.63079781E+03 E0= -.63079781E+03  d E =-.630798E+03
  12 F= -.63079887E+03 E0= -.63079887E+03  d E =-.630799E+03
  13 F= -.63080006E+03 E0= -.63080006E+03  d E =-.630800E+03
  14 F= -.63080119E+03 E0= -.63080119E+03  d E =-.630801E+03
   1 F= -.63080244E+03 E0= -.63080244E+03  d E =-.122626E-21
   1 F= -.63077915E+03 E0= -.63077915E+03  d E =-.692605E-23
   1 F= -.63080298E+03 E0= -.63080298E+03  d E =-.119614E-20

       N       E                     dE             d eps       ncg     rms          rms(c)
...
DAV:   4    -0.630812632104E+03   -0.27324E-01   -0.53176E-01   336   0.215E+00    0.971E-01
DAV:   5    -0.630807694358E+03    0.49377E-02   -0.43264E-02   336   0.666E-01    0.484E-01
DAV:   6    -0.630804341965E+03    0.33524E-02   -0.80529E-03   336   0.303E-01    0.249E-01
DAV:   7    -0.630802901831E+03    0.14401E-02   -0.54662E-03   392   0.352E-01    0.114E-01
DAV:   8    -0.630803058497E+03   -0.15667E-03   -0.48943E-03   336   0.215E-01    0.918E-02
DAV:   9    -0.630802984765E+03    0.73732E-04   -0.29460E-04   216   0.535E-02
   1 F= -.63080298E+03 E0= -.63080298E+03  d E =-.119614E-20

  free  energy   TOTEN  =      -630.80298477 eV
  energy  without entropy=     -630.80298477  energy(sigma->0) =     -630.80298477
```

At this charge every ion could keep its nominal one. It started from the perfect crystal's positions, slightly shaken. In 18 steps F fell by 3.96 eV, E0 ended at −630.8030 eV, and the largest force ended at 0.061 eV/Å. Its electrons are even in number, and this run had no unpaired spins. The relaxation and the second sampling of k took 12 min of wall time on 16 CPU cores.

Its atoms are H 1 to 24, Li 25 to 84, N 85 to 96 and O 97 to 119. These are the relaxed atoms nearest to the defect, and any others that moved far.

| Atom | From the defect (Å) | Offset x, y, z (Å) | Moved (Å) |
|---|---|---|---|
| Li80 | 2.11 | 1.20 −1.22 −1.23 | 0.21 |
| Li47 | 2.30 | 1.22 1.47 −1.27 | 0.34 |
| Li70 | 2.30 | −1.44 1.37 −1.17 | 0.46 |
| Li57 | 2.34 | −1.45 −1.30 −1.29 | 0.36 |
| Li29 | 2.36 | −1.39 −1.35 1.35 | 0.52 |
| Li76 | 2.45 | 1.33 −1.39 1.52 | 0.52 |
| Li49 | 2.61 | 1.54 1.48 1.50 | 0.63 |
| O117 | 3.07 | 2.14 0.08 −2.20 | 0.10 |
| O112 | 3.10 | 2.17 −2.21 0.06 | 0.06 |
| H5 | 3.10 | −1.48 0.31 2.71 | 0.04 |
| O109 | 3.15 | −0.11 −2.22 −2.23 | 0.07 |
| O104 | 3.25 | 2.10 2.48 0.01 | 0.02 |
| O105 | 3.27 | −2.39 0.06 −2.23 | 0.04 |
| O101 | 3.27 | −0.16 2.40 −2.21 | 0.05 |
| H21 | 4.18 | 0.54 −2.98 2.88 | 0.45 |

VASP's levels round the last filled one were these, in eV.

```
 k-point     1 :       0.2300   -0.3130    0.4170
  band No.  band energies     occupation
    135       0.0703      2.00000
    136       0.1160      2.00000
    137       0.1221      2.00000
    138       0.1696      2.00000
    139       0.2331      2.00000
    140       0.4339      2.00000
    141       3.5368      0.00000
    142       5.2314      0.00000
    143       6.1136      0.00000
    144       6.3813      0.00000
    145       6.4788      0.00000
    146       6.5723      0.00000
```

The mean potential at the atoms differs from the perfect cell's so that −0.018 eV is added to each, and the perfect cell's highest filled level, 0.634 eV, is taken away. The shares are from VASP's projections on the atoms.

| Band | Level (eV) | Filling | Atoms spanned | Largest shares |
|---|---|---|---|---|
| 140 | −0.22 | 1.00 | 3.7 | N86 50%, N88 13%, O108 5% |
| 141 | 2.89 | 0.00 | 20.2 | Li80 8%, Li29 8%, Li57 7% |

VASP's potentials at the atoms were these, in eV.

```
       1 -39.0390       2 -39.6456       3 -39.1925       4 -39.5405       5 -39.3539
       6 -39.4887       7 -39.1437       8 -39.5959       9 -39.1820      10 -39.5064
      11 -39.2300      12 -39.4486      13 -39.2199      14 -39.5827      15 -39.4995
      16 -39.5355      17 -39.4992      18 -39.4930      19 -39.4011      20 -39.5957
      21 -39.5879      22 -39.4622      23 -39.4784      24 -39.5984      25 -28.2399
      26 -27.7428      27 -27.9243      28 -27.9502      29 -28.8052      30 -27.8554
      31 -27.8648      32 -28.2098      33 -27.8750      34 -27.8392      35 -28.2135
      36 -28.3781      37 -27.8190      38 -27.9403      39 -28.0046      40 -27.8789
      41 -27.9483      42 -28.5014      43 -27.7525      44 -28.0003      45 -28.1181
      46 -27.7252      47 -28.1271      48 -27.8405      49 -28.2645      50 -27.7819
      51 -27.9133      52 -28.1377      53 -27.8271      54 -27.8572      55 -28.2010
      56 -27.7930      57 -28.3826      58 -27.9503      59 -28.1524      60 -27.7009
      61 -27.9006      62 -28.1126      63 -27.9277      64 -27.9233      65 -28.1924
      66 -28.3048      67 -28.0822      68 -27.9363      69 -28.3869      70 -28.3194
      71 -27.9275      72 -28.5487      73 -27.9341      74 -27.9127      75 -28.1890
      76 -28.3182      77 -27.5839      78 -27.8518      79 -27.6546      80 -28.3632
      81 -27.8902      82 -28.2073      83 -27.9800      84 -27.9319      85 -68.9280
      86 -68.5638      87 -69.0707      88 -68.5610      89 -69.0204      90 -68.7592
      91 -68.9402      92 -68.9668      93 -69.0379      94 -68.8014      95 -69.1363
      96 -68.9630      97 -75.3207      98 -75.3211      99 -75.4829     100 -75.5861
     101 -75.5638     102 -75.3915     103 -75.4845     104 -75.3103     105 -75.5493
     106 -75.3395     107 -75.4946     108 -75.0142     109 -75.6361     110 -75.3517
     111 -75.4737     112 -75.6401     113 -75.2318     114 -75.2883     115 -75.5057
     116 -75.1956     117 -75.5358     118 -75.3465     119 -75.5203
```

The point-charge model gives +0.940 eV for the images. Beyond 3.68 Å the 97 far atoms' potentials differ from the model's by +0.052 V, with a scatter of 0.083 V. So E_corr = 0.940 − (+2)(0.052) = +0.836 eV.

E_defect − E_perfect = −630.8030 − (−636.8939) = 6.091 eV.

With the second sampling of k the same atoms gave this.

```
   1 F= -.63098656E+03 E0= -.63098656E+03  d E =-.121002E-31
```

There the difference is −630.9866 − (−637.0867) = 6.100 eV. The error bar is √(0.009² + 0.167² + 0.001²), which is rounded to 0.17 eV.

Against the pure elements, with E_F = 0, E_f = 6.091 + (0.836) + (−5.676) + (+2)(−0.054) = 1.14 ± 0.17 eV. It becomes 1.14 + (−3.32) = −2.17 eV when O-rich and 1.14 + (−5.05) = −3.91 eV when O-poor.

##### Charge +1

VASP printed this energy after each step of the relaxation, in eV, and then these last iterations.

```
   1 F= -.62660150E+03 E0= -.62660150E+03  d E =-.926949E-26  mag=     1.0000
   1 F= -.62765956E+03 E0= -.62765956E+03  d E =-.627660E+03  mag=     1.0000
   2 F= -.62791307E+03 E0= -.62791307E+03  d E =-.627913E+03  mag=     1.0000
   3 F= -.62794243E+03 E0= -.62794243E+03  d E =-.627942E+03  mag=     1.0000
   4 F= -.62795873E+03 E0= -.62795873E+03  d E =-.627959E+03  mag=     1.0000
   5 F= -.62796435E+03 E0= -.62796435E+03  d E =-.627964E+03  mag=     1.0000
   6 F= -.62796780E+03 E0= -.62796780E+03  d E =-.627968E+03  mag=     1.0000
   7 F= -.62797005E+03 E0= -.62797005E+03  d E =-.627970E+03  mag=     1.0000
   8 F= -.62797120E+03 E0= -.62797120E+03  d E =-.627971E+03  mag=     1.0000
   1 F= -.62797299E+03 E0= -.62797299E+03  d E =-.237720E-15  mag=     1.0000
   1 F= -.62796808E+03 E0= -.62796808E+03  d E =-.131124E-13  mag=     1.0000
   1 F= -.62797386E+03 E0= -.62797386E+03  d E =-.243173E-24  mag=     1.0000

       N       E                     dE             d eps       ncg     rms          rms(c)
...
DAV:   7    -0.627973972815E+03    0.51111E-02   -0.11127E-02   984   0.668E-01    0.870E-02
DAV:   8    -0.627973996742E+03   -0.23927E-04   -0.15596E-02   720   0.482E-01    0.132E-01
DAV:   9    -0.627973878235E+03    0.11851E-03   -0.31970E-03   688   0.203E-01    0.816E-02
DAV:  10    -0.627974276895E+03   -0.39866E-03   -0.58779E-03   672   0.200E-01    0.138E-01
DAV:  11    -0.627973881779E+03    0.39512E-03   -0.19614E-03   664   0.142E-01    0.289E-02
DAV:  12    -0.627973859497E+03    0.22282E-04   -0.31447E-04   424   0.734E-02
   1 F= -.62797386E+03 E0= -.62797386E+03  d E =-.243173E-24  mag=     1.0000

  free  energy   TOTEN  =      -627.97385950 eV
  energy  without entropy=     -627.97385950  energy(sigma->0) =     -627.97385950
```

It has 1 electron more than the nominal charges would give. It started from the perfect crystal's positions, slightly shaken. In 12 steps F fell by 1.37 eV, E0 ended at −627.9739 eV, and the largest force ended at 0.028 eV/Å. The cell's moment is 1.00 μB. The relaxation and the second sampling of k took 14 min of wall time on 16 CPU cores.

Its atoms are H 1 to 24, Li 25 to 84, N 85 to 96 and O 97 to 119. These are the relaxed atoms nearest to the defect, and any others that moved far or hold much spin, with the moments that VASP found in their spheres.

| Atom | From the defect (Å) | Offset x, y, z (Å) | Moved (Å) | Moment (μB) |
|---|---|---|---|---|
| Li80 | 1.99 | 1.14 −1.16 −1.16 | 0.09 | 0.03 |
| Li29 | 2.11 | −1.29 −1.13 1.22 | 0.24 | 0.03 |
| Li47 | 2.13 | 1.14 1.37 −1.18 | 0.18 | 0.02 |
| Li70 | 2.15 | −1.37 1.30 −1.02 | 0.28 | 0.03 |
| Li76 | 2.19 | 1.22 −1.23 1.34 | 0.26 | 0.03 |
| Li57 | 2.20 | −1.36 −1.21 −1.23 | 0.23 | 0.03 |
| Li49 | 2.38 | 1.35 1.38 1.39 | 0.39 | 0.02 |
| H5 | 3.08 | −1.48 0.31 2.68 | 0.03 | 0.00 |
| O117 | 3.11 | 2.17 0.06 −2.22 | 0.06 | 0.01 |
| O112 | 3.13 | 2.20 −2.23 0.05 | 0.04 | 0.01 |
| O109 | 3.19 | −0.11 −2.24 −2.26 | 0.03 | 0.01 |
| O104 | 3.25 | 2.10 2.48 0.01 | 0.03 | 0.01 |
| O101 | 3.28 | −0.15 2.40 −2.23 | 0.03 | 0.01 |
| N92 | 3.28 | −0.10 −2.31 2.33 | 0.06 | 0.01 |

VASP's levels round the last filled one were these, in eV.

```
 spin component 1
 k-point     1 :       0.2300   -0.3130    0.4170
  band No.  band energies     occupation
    136       0.1552      1.00000
    137       0.1873      1.00000
    138       0.2369      1.00000
    139       0.3239      1.00000
    140       0.4817      1.00000
    141       2.5325      1.00000
    142       5.0856      0.00000
    143       5.9717      0.00000
    144       6.2278      0.00000
    145       6.3267      0.00000
    146       6.4344      0.00000
    147       6.5345      0.00000
 spin component 2
 k-point     1 :       0.2300   -0.3130    0.4170
  band No.  band energies     occupation
    135       0.1119      1.00000
    136       0.1678      1.00000
    137       0.2030      1.00000
    138       0.2473      1.00000
    139       0.3367      1.00000
    140       0.4856      1.00000
    141       4.1525      0.00000
    142       5.1328      0.00000
    143       5.9964      0.00000
    144       6.3088      0.00000
    145       6.3900      0.00000
    146       6.5418      0.00000
```

The mean potential at the atoms differs from the perfect cell's so that +0.031 eV is added to each, and the perfect cell's highest filled level, 0.634 eV, is taken away. The shares are from VASP's projections on the atoms.

| Spin | Band | Level (eV) | Filling | Atoms spanned | Largest shares |
|---|---|---|---|---|---|
| up | 141 | 1.93 | 1.00 | 17 | Li29 10%, Li80 10%, Li57 8% |
| up | 142 | 4.48 | 0.00 | 28.5 | N85 7%, N91 7%, N92 6% |
| down | 140 | −0.12 | 1.00 | 4.3 | N86 46%, O108 8%, N88 8% |
| down | 141 | 3.55 | 0.00 | 16.5 | Li29 11%, Li80 10%, Li57 9% |

VASP's potentials at the atoms were these, in eV.

```
       1 -39.1470       2 -39.8490       3 -39.2459       4 -39.8002       5 -39.2658
       6 -39.7694       7 -39.1779       8 -39.8309       9 -39.2423      10 -39.7463
      11 -39.2181      12 -39.7080      13 -39.2398      14 -39.8205      15 -39.4174
      16 -39.7963      17 -39.4064      18 -39.7814      19 -39.3303      20 -39.8406
      21 -39.4559      22 -39.7245      23 -39.4168      24 -39.7777      25 -28.5243
      26 -27.5968      27 -27.7608      28 -28.1661      29 -28.5864      30 -27.6182
      31 -28.0777      32 -28.4739      33 -27.8877      34 -27.8686      35 -28.5008
      36 -28.4643      37 -27.7044      38 -28.1373      39 -27.9224      40 -27.7375
      41 -28.1475      42 -28.8178      43 -27.7575      44 -27.9866      45 -28.4114
      46 -27.5743      47 -27.9217      48 -28.0458      49 -28.0560      50 -27.5746
      51 -28.1152      52 -28.4510      53 -27.8485      54 -27.8533      55 -28.4920
      56 -27.5955      57 -28.0977      58 -28.1623      59 -28.0043      60 -27.5107
      61 -28.0917      62 -28.4331      63 -27.9041      64 -27.9108      65 -28.4960
      66 -28.4063      67 -27.8546      68 -28.1478      69 -28.1531      70 -28.1302
      71 -28.1363      72 -28.8305      73 -27.8727      74 -27.9332      75 -28.4619
      76 -28.0763      77 -27.4558      78 -28.0576      79 -27.6067      80 -28.0232
      81 -28.1075      82 -28.4925      83 -27.9218      84 -27.9078      85 -69.1875
      86 -68.5740      87 -69.3007      88 -68.5917      89 -69.2666      90 -68.6835
      91 -69.1942      92 -68.8019      93 -69.2855      94 -68.7292      95 -69.3329
      96 -68.8506      97 -75.2560      98 -75.4498      99 -75.7394     100 -75.3191
     101 -75.3624     102 -75.4771     103 -75.7478     104 -75.0646     105 -75.3474
     106 -75.4640     107 -75.7603     108 -74.8570     109 -75.4151     110 -75.4685
     111 -75.7381     112 -75.3330     113 -75.1766     114 -75.4203     115 -75.7653
     116 -74.9302     117 -75.3234     118 -75.4614     119 -75.7733
```

The point-charge model gives +0.235 eV for the images. Beyond 3.68 Å the 98 far atoms' potentials differ from the model's by +0.056 V, with a scatter of 0.042 V. So E_corr = 0.235 − (+1)(0.056) = +0.179 eV.

E_defect − E_perfect = −627.9739 − (−636.8939) = 8.920 eV.

With the second sampling of k the same atoms gave this.

```
   1 F= -.62813341E+03 E0= -.62813341E+03  d E =-.109352E-13  mag=     1.0000
```

There the difference is −628.1334 − (−637.0867) = 8.953 eV. The error bar is √(0.033² + 0.042² + 0.001²), which is rounded to 0.06 eV.

Against the pure elements, with E_F = 0, E_f = 8.920 + (0.179) + (−5.676) + (+1)(−0.054) = 3.37 ± 0.06 eV. It becomes 3.37 + (−3.32) = 0.05 eV when O-rich and 3.37 + (−5.05) = −1.68 eV when O-poor.

##### Charge 0

VASP printed this energy after each step of the relaxation, in eV, and then these last iterations.

```
   1 F= -.62229745E+03 E0= -.62229745E+03  d E =-.483626E-23
   1 F= -.62345941E+03 E0= -.62345941E+03  d E =-.623459E+03
   2 F= -.62386518E+03 E0= -.62386518E+03  d E =-.623865E+03
   3 F= -.62396266E+03 E0= -.62396266E+03  d E =-.623963E+03
   4 F= -.62399565E+03 E0= -.62399565E+03  d E =-.623996E+03
   5 F= -.62401265E+03 E0= -.62401265E+03  d E =-.624013E+03
   6 F= -.62401930E+03 E0= -.62401930E+03  d E =-.624019E+03
   7 F= -.62402888E+03 E0= -.62402888E+03  d E =-.624029E+03
   8 F= -.62403094E+03 E0= -.62403094E+03  d E =-.624031E+03
   9 F= -.62403476E+03 E0= -.62403476E+03  d E =-.624035E+03
  10 F= -.62403732E+03 E0= -.62403732E+03  d E =-.624037E+03
  11 F= -.62403902E+03 E0= -.62403902E+03  d E =-.624039E+03
  12 F= -.62404318E+03 E0= -.62404318E+03  d E =-.624043E+03
  13 F= -.62404481E+03 E0= -.62404481E+03  d E =-.624045E+03
  14 F= -.62404763E+03 E0= -.62404763E+03  d E =-.624048E+03
  15 F= -.62405146E+03 E0= -.62405146E+03  d E =-.624051E+03
  16 F= -.62405325E+03 E0= -.62405325E+03  d E =-.624053E+03
  17 F= -.62405724E+03 E0= -.62405724E+03  d E =-.624057E+03
  18 F= -.62405998E+03 E0= -.62405998E+03  d E =-.624060E+03
  19 F= -.62406330E+03 E0= -.62406330E+03  d E =-.624063E+03
  20 F= -.62406946E+03 E0= -.62406946E+03  d E =-.624069E+03
  21 F= -.62405503E+03 E0= -.62405503E+03  d E =-.624055E+03
  22 F= -.62407372E+03 E0= -.62407372E+03  d E =-.624074E+03
   1 F= -.62407643E+03 E0= -.62407643E+03  d E =-.134834E-13
   1 F= -.62406763E+03 E0= -.62406763E+03  d E =-.218066E-31
   1 F= -.62408045E+03 E0= -.62408045E+03  d E =-.116505E-12

       N       E                     dE             d eps       ncg     rms          rms(c)
...
DAV:   6    -0.624083319500E+03    0.58316E-02   -0.41074E-02   352   0.518E-01    0.231E-01
DAV:   7    -0.624081659260E+03    0.16602E-02   -0.84247E-03   400   0.338E-01    0.171E-01
DAV:   8    -0.624081524585E+03    0.13468E-03   -0.24545E-02   400   0.622E-01    0.234E-01
DAV:   9    -0.624080495257E+03    0.10293E-02   -0.54821E-03   336   0.242E-01    0.135E-01
DAV:  10    -0.624080525331E+03   -0.30074E-04   -0.69763E-03   336   0.224E-01    0.975E-02
DAV:  11    -0.624080454632E+03    0.70699E-04   -0.26059E-04   208   0.684E-02
   1 F= -.62408045E+03 E0= -.62408045E+03  d E =-.116505E-12

  free  energy   TOTEN  =      -624.08045463 eV
  energy  without entropy=     -624.08045463  energy(sigma->0) =     -624.08045463
```

It has 2 electrons more than the nominal charges would give. It started from PET-MAD's structure, slightly shaken. In 26 steps F fell by 1.78 eV, E0 ended at −624.0805 eV, and the largest force ended at 0.112 eV/Å. Its electrons are even in number, and this run had no unpaired spins. The relaxation and the second sampling of k took 14 min of wall time on 16 CPU cores.

Its atoms are H 1 to 24, Li 25 to 84, N 85 to 96 and O 97 to 119. These are the relaxed atoms nearest to the defect, and any others that moved far.

| Atom | From the defect (Å) | Offset x, y, z (Å) | Moved (Å) |
|---|---|---|---|
| Li80 | 1.92 | 1.12 −1.12 −1.10 | 0.02 |
| Li70 | 2.00 | −1.30 1.27 −0.83 | 0.09 |
| Li47 | 2.04 | 1.11 1.30 −1.12 | 0.10 |
| Li29 | 2.09 | −1.31 −1.13 1.17 | 0.22 |
| Li57 | 2.11 | −1.30 −1.16 −1.18 | 0.13 |
| Li76 | 2.13 | 1.18 −1.22 1.29 | 0.19 |
| Li49 | 2.24 | 1.25 1.30 1.32 | 0.25 |
| H5 | 2.97 | −1.50 0.31 2.54 | 0.15 |
| O117 | 3.15 | 2.21 0.06 −2.25 | 0.02 |
| O112 | 3.17 | 2.24 −2.25 0.05 | 0.02 |
| O109 | 3.22 | −0.10 −2.26 −2.29 | 0.02 |
| O104 | 3.26 | 2.13 2.47 0.00 | 0.04 |
| O101 | 3.31 | −0.13 2.42 −2.25 | 0.02 |
| O105 | 3.32 | −2.43 0.05 −2.27 | 0.03 |
| H15 | 3.49 | −0.48 −1.65 3.04 | 0.47 |
| H21 | 4.32 | 0.19 −3.09 3.01 | 0.70 |
| H3 | 5.35 | 3.76 −2.36 2.99 | 0.40 |
| H9 | 5.39 | −3.93 −2.17 2.99 | 0.39 |

VASP's levels round the last filled one were these, in eV.

```
 k-point     1 :       0.2300   -0.3130    0.4170
  band No.  band energies     occupation
    136       0.2350      2.00000
    137       0.3155      2.00000
    138       0.3411      2.00000
    139       0.4428      2.00000
    140       0.6082      2.00000
    141       3.6614      2.00000
    142       5.1119      0.00000
    143       5.9794      0.00000
    144       6.2073      0.00000
    145       6.3067      0.00000
    146       6.4418      0.00000
    147       6.5292      0.00000
```

The mean potential at the atoms differs from the perfect cell's so that +0.061 eV is added to each, and the perfect cell's highest filled level, 0.634 eV, is taken away. The shares are from VASP's projections on the atoms.

| Band | Level (eV) | Filling | Atoms spanned | Largest shares |
|---|---|---|---|---|
| 141 | 3.09 | 1.00 | 13.5 | Li29 11%, Li80 11%, Li70 10% |
| 142 | 4.54 | 0.00 | 29.7 | N85 7%, N92 6%, N91 6% |

E_defect − E_perfect = −624.0805 − (−636.8939) = 12.813 eV.

With the second sampling of k the same atoms gave this.

```
   1 F= -.62422346E+03 E0= -.62422346E+03  d E =-.559317E-24
```

There the difference is −624.2235 − (−637.0867) = 12.863 eV. The error bar is √(0.050² + 0.007²), which is rounded to 0.05 eV.

Against the pure elements, with E_F = 0, E_f = 12.813 + (−5.676) = 7.14 ± 0.05 eV. It becomes 7.14 + (−3.32) = 3.82 eV when O-rich and 7.14 + (−5.05) = 2.08 eV when O-poor.

##### Its transition levels

Its lowest states cross where E_F = (3.37 − (1.14))/1 = 2.23 eV, from +2 to +1 and E_F = (7.14 − (3.37))/1 = 3.77 eV, from +1 to 0.

#### The O interstitial, from void 4

##### Charge 0

VASP printed this energy after each step of the relaxation, in eV, and then these last iterations.

```
   1 F= -.63986816E+03 E0= -.63986667E+03  d E =-.298665E-02  mag=     2.0000
   1 F= -.64016321E+03 E0= -.64016251E+03  d E =-.640163E+03  mag=     2.0000
   2 F= -.64033506E+03 E0= -.64033506E+03  d E =-.640335E+03  mag=     2.0000
   3 F= -.64042542E+03 E0= -.64042542E+03  d E =-.640425E+03  mag=     2.0000
   4 F= -.64049920E+03 E0= -.64049920E+03  d E =-.640499E+03  mag=     2.0000
   5 F= -.64052727E+03 E0= -.64052727E+03  d E =-.640527E+03  mag=     2.0000
   6 F= -.64055156E+03 E0= -.64055156E+03  d E =-.640552E+03  mag=     2.0000
   7 F= -.64056725E+03 E0= -.64056725E+03  d E =-.640567E+03  mag=     2.0000
   8 F= -.64058166E+03 E0= -.64058166E+03  d E =-.640582E+03  mag=     2.0000
   9 F= -.64059343E+03 E0= -.64059343E+03  d E =-.640593E+03  mag=     2.0000
  10 F= -.64060128E+03 E0= -.64060128E+03  d E =-.640601E+03  mag=     2.0000
  11 F= -.64061027E+03 E0= -.64061027E+03  d E =-.640610E+03  mag=     2.0000
  12 F= -.64061255E+03 E0= -.64061255E+03  d E =-.640613E+03  mag=     2.0000
  13 F= -.64045138E+03 E0= -.64045138E+03  d E =-.640451E+03  mag=     2.0000
  14 F= -.64061009E+03 E0= -.64061009E+03  d E =-.640610E+03  mag=     2.0000
  15 F= -.64060957E+03 E0= -.64060957E+03  d E =-.640610E+03  mag=     2.0000
  16 F= -.64061576E+03 E0= -.64061576E+03  d E =-.640616E+03  mag=     2.0000
  17 F= -.64061198E+03 E0= -.64061198E+03  d E =-.640612E+03  mag=     2.0000
  18 F= -.64061845E+03 E0= -.64061845E+03  d E =-.640618E+03  mag=     2.0000
   1 F= -.64061933E+03 E0= -.64061933E+03  d E =-.882436E-11  mag=     2.0000

       N       E                     dE             d eps       ncg     rms          rms(c)
DAV:   1    -0.640619334631E+03   -0.64062E+03   -0.42883E-05   368   0.183E-02    0.734E-03
DAV:   2    -0.640619334808E+03   -0.17625E-06   -0.81034E-06   320   0.763E-03    0.890E-03
DAV:   3    -0.640619334954E+03   -0.14615E-06   -0.15591E-06   320   0.300E-03
   1 F= -.64061933E+03 E0= -.64061933E+03  d E =-.882436E-11  mag=     2.0000

  free  energy   TOTEN  =      -640.61933495 eV
  energy  without entropy=     -640.61933495  energy(sigma->0) =     -640.61933495
```

It has 2 holes more than the nominal charges would give. It started from PET-MAD's structure, slightly shaken. In 20 steps F fell by 0.75 eV, E0 ended at −640.6193 eV, and the largest force ended at 0.038 eV/Å. The cell's moment is 2.00 μB. The relaxation and the second sampling of k took 68 min of wall time on 16 CPU cores.

Its atoms are H 1 to 24, Li 25 to 84, N 85 to 96 and O 97 to 121. These are the relaxed atoms nearest to the defect, and any others that moved far or hold much spin, with the moments that VASP found in their spheres.

| Atom | From the defect (Å) | Offset x, y, z (Å) | Moved (Å) | Moment (μB) |
|---|---|---|---|---|
| O121 (the defect's) | 0.00 | 0.00 0.00 0.00 |  | 0.81 |
| Li48 | 1.95 | −1.24 −1.17 0.95 | 0.08 | −0.01 |
| Li41 | 1.95 | 1.20 −1.15 1.02 | 0.07 | −0.01 |
| Li68 | 1.95 | 1.18 1.14 1.06 | 0.05 | −0.01 |
| Li62 | 1.96 | −1.17 1.07 −1.15 | 0.08 | −0.01 |
| Li31 | 1.98 | −1.22 1.12 1.09 | 0.04 | −0.01 |
| Li65 | 1.99 | 1.20 1.09 −1.15 | 0.08 | −0.01 |
| Li42 | 2.01 | 1.17 −1.12 −1.19 | 0.09 | −0.01 |
| Li45 | 2.10 | −1.14 −1.13 −1.34 | 0.06 | −0.01 |
| O114 | 2.26 | −0.01 −0.01 2.26 | 0.14 | 0.38 |
| O111 | 2.39 | −0.03 2.38 −0.11 | 0.09 | 0.22 |
| O107 | 2.41 | −0.01 −2.41 −0.16 | 0.07 | 0.20 |
| O103 | 2.55 | −2.54 −0.04 −0.15 | 0.22 | 0.00 |
| O115 | 2.55 | 2.54 −0.04 −0.18 | 0.24 | 0.00 |

VASP's levels round the last filled one were these, in eV.

```
 spin component 1
 k-point     1 :       0.2300   -0.3130    0.4170
  band No.  band energies     occupation
    143       0.3820      1.00000
    144       0.4155      1.00000
    145       0.5007      1.00000
    146       0.5452      1.00000
    147       0.6211      1.00000
    148       0.6758      1.00000
    149       5.1581      0.00000
    150       6.0751      0.00000
    151       6.4775      0.00000
    152       6.4813      0.00000
    153       6.6464      0.00000
    154       6.7490      0.00000
 spin component 2
 k-point     1 :       0.2300   -0.3130    0.4170
  band No.  band energies     occupation
    141       0.4046      1.00000
    142       0.4206      1.00000
    143       0.5089      1.00000
    144       0.5491      1.00000
    145       0.6273      1.00000
    146       0.6782      1.00000
    147       1.1539      0.00000
    148       1.2813      0.00000
    149       5.1642      0.00000
    150       6.0808      0.00000
    151       6.4852      0.00000
    152       6.5051      0.00000
```

The mean potential at the atoms differs from the perfect cell's so that −0.054 eV is added to each, and the perfect cell's highest filled level, 0.634 eV, is taken away. The shares are from VASP's projections on the atoms.

| Spin | Band | Level (eV) | Filling | Atoms spanned | Largest shares |
|---|---|---|---|---|---|
| up | 148 | −0.01 | 1.00 | 12.1 | N86 20%, N92 13%, O104 6% |
| up | 149 | 4.47 | 0.00 | 27.1 | N85 8%, N91 8%, N92 6% |
| down | 146 | −0.01 | 1.00 | 12.4 | N86 19%, N92 14%, O104 6% |
| down | 147 | 0.47 | 0.00 | 3.2 | O121 47%, O111 22%, O107 20% |
| down | 148 | 0.59 | 0.00 | 3.1 | O121 41%, O114 39%, N93 7% |

E_defect − E_perfect = −640.6193 − (−636.8939) = −3.725 eV.

With the second sampling of k the same atoms gave this.

```
   1 F= -.64084349E+03 E0= -.64084349E+03  d E =-.173777E-24  mag=     2.0000
```

There the difference is −640.8435 − (−637.0867) = −3.757 eV. The error bar is √(0.031² + 0.001²), which is rounded to 0.03 eV.

Against the pure elements, with E_F = 0, E_f = −3.725 − (−5.676) = 1.95 ± 0.03 eV. It becomes 1.95 − (−3.32) = 5.27 eV when O-rich and 1.95 − (−5.05) = 7.00 eV when O-poor.

##### Charge −1

VASP printed this energy after each step of the relaxation, in eV, and then these last iterations.

```
   1 F= -.63906217E+03 E0= -.63906217E+03  d E =-.328773E-12  mag=     1.0000
   1 F= -.63937693E+03 E0= -.63937693E+03  d E =-.639377E+03  mag=     1.0000
   2 F= -.63958114E+03 E0= -.63958114E+03  d E =-.639581E+03  mag=     1.0000
   3 F= -.63964156E+03 E0= -.63964156E+03  d E =-.639642E+03  mag=     1.0000
   4 F= -.63969030E+03 E0= -.63969030E+03  d E =-.639690E+03  mag=     1.0000
   5 F= -.63970191E+03 E0= -.63970191E+03  d E =-.639702E+03  mag=     1.0000
   6 F= -.63971698E+03 E0= -.63971698E+03  d E =-.639717E+03  mag=     1.0000
   7 F= -.63972381E+03 E0= -.63972381E+03  d E =-.639724E+03  mag=     1.0000
   8 F= -.63973120E+03 E0= -.63973120E+03  d E =-.639731E+03  mag=     1.0000
   9 F= -.63973810E+03 E0= -.63973810E+03  d E =-.639738E+03  mag=     1.0000
  10 F= -.63974180E+03 E0= -.63974180E+03  d E =-.639742E+03  mag=     1.0000
  11 F= -.63974569E+03 E0= -.63974569E+03  d E =-.639746E+03  mag=     1.0000
  12 F= -.63974772E+03 E0= -.63974772E+03  d E =-.639748E+03  mag=     1.0000
  13 F= -.63974953E+03 E0= -.63974953E+03  d E =-.639750E+03  mag=     1.0000
  14 F= -.63975169E+03 E0= -.63975169E+03  d E =-.639752E+03  mag=     1.0000
  15 F= -.63975245E+03 E0= -.63975245E+03  d E =-.639752E+03  mag=     1.0000
  16 F= -.63975332E+03 E0= -.63975332E+03  d E =-.639753E+03  mag=     1.0000
   1 F= -.63975426E+03 E0= -.63975426E+03  d E =-.397645E-16  mag=     1.0000

       N       E                     dE             d eps       ncg     rms          rms(c)
DAV:   1    -0.639771513585E+03   -0.63977E+03   -0.97463E-01   688   0.310E+00    0.822E-01
DAV:   2    -0.639762237690E+03    0.92759E-02   -0.59981E-02   696   0.722E-01    0.472E-01
DAV:   3    -0.639754935977E+03    0.73017E-02   -0.14418E-02   704   0.487E-01    0.167E-01
DAV:   4    -0.639754669355E+03    0.26662E-03   -0.10319E-02   776   0.333E-01    0.119E-01
DAV:   5    -0.639754397311E+03    0.27204E-03   -0.18714E-03   704   0.142E-01    0.534E-02
DAV:   6    -0.639754260248E+03    0.13706E-03   -0.23203E-04   416   0.591E-02
   1 F= -.63975426E+03 E0= -.63975426E+03  d E =-.397645E-16  mag=     1.0000

  free  energy   TOTEN  =      -639.75426025 eV
  energy  without entropy=     -639.75426025  energy(sigma->0) =     -639.75426025
```

It has 1 hole more than the nominal charges would give. It started from PET-MAD's structure, with the bonds round one or two ions bent to hold the extra charge, slightly shaken. In 18 steps F fell by 0.69 eV, E0 ended at −639.7543 eV, and the largest force ended at 0.026 eV/Å. The cell's moment is 1.00 μB. The relaxation and the second sampling of k took 32 min of wall time on 16 CPU cores.

Its atoms are H 1 to 24, Li 25 to 84, N 85 to 96 and O 97 to 121. These are the relaxed atoms nearest to the defect, and any others that moved far or hold much spin, with the moments that VASP found in their spheres.

| Atom | From the defect (Å) | Offset x, y, z (Å) | Moved (Å) | Moment (μB) |
|---|---|---|---|---|
| O121 (the defect's) | 0.00 | 0.00 0.00 0.00 |  | 0.53 |
| Li62 | 1.85 | −1.26 1.11 −0.77 | 0.29 | 0.00 |
| Li65 | 1.87 | 1.16 1.03 −1.05 | 0.11 | 0.00 |
| Li42 | 1.94 | 1.21 −1.09 −1.04 | 0.16 | 0.00 |
| Li45 | 1.94 | −1.03 −1.11 −1.21 | 0.18 | 0.00 |
| Li48 | 1.97 | −1.15 −1.13 1.13 | 0.15 | 0.00 |
| Li68 | 1.99 | 1.18 1.03 1.23 | 0.06 | 0.00 |
| Li41 | 2.01 | 1.13 −1.14 1.22 | 0.14 | 0.00 |
| Li31 | 2.04 | −1.05 1.05 1.40 | 0.12 | 0.00 |
| O111 | 2.37 | 0.00 2.37 0.10 | 0.14 | 0.19 |
| O107 | 2.43 | 0.03 −2.43 0.04 | 0.03 | 0.15 |
| O103 | 2.56 | −2.56 −0.06 0.09 | 0.30 | 0.00 |
| O115 | 2.59 | 2.59 −0.08 0.03 | 0.23 | 0.00 |
| O114 | 2.59 | 0.06 −0.05 2.59 | 0.25 | 0.00 |
| N93 | 2.66 | 0.25 −0.16 −2.65 | 0.41 | 0.00 |
| H20 | 3.64 | 0.70 −0.20 −3.56 | 0.71 | 0.00 |
| H19 | 5.46 | 1.55 −0.61 −5.20 | 0.44 | 0.00 |

VASP's levels round the last filled one were these, in eV.

```
 spin component 1
 k-point     1 :       0.2300   -0.3130    0.4170
  band No.  band energies     occupation
    143       0.3760      1.00000
    144       0.4154      1.00000
    145       0.4629      1.00000
    146       0.4911      1.00000
    147       0.5405      1.00000
    148       0.5652      1.00000
    149       5.0793      0.00000
    150       6.0147      0.00000
    151       6.4214      0.00000
    152       6.5718      0.00000
    153       6.6904      0.00000
    154       6.7775      0.00000
 spin component 2
 k-point     1 :       0.2300   -0.3130    0.4170
  band No.  band energies     occupation
    142       0.3838      1.00000
    143       0.4195      1.00000
    144       0.4653      1.00000
    145       0.5193      1.00000
    146       0.6484      1.00000
    147       0.7149      1.00000
    148       1.8949      0.00000
    149       5.0810      0.00000
    150       6.0165      0.00000
    151       6.4238      0.00000
    152       6.5842      0.00000
    153       6.6942      0.00000
```

The mean potential at the atoms differs from the perfect cell's so that −0.054 eV is added to each, and the perfect cell's highest filled level, 0.634 eV, is taken away. The shares are from VASP's projections on the atoms.

| Spin | Band | Level (eV) | Filling | Atoms spanned | Largest shares |
|---|---|---|---|---|---|
| up | 148 | −0.12 | 1.00 | 13.3 | O114 19%, O121 13%, N92 9% |
| up | 149 | 4.39 | 0.00 | 26.9 | N85 8%, N86 7%, N91 7% |
| down | 147 | 0.03 | 1.00 | 4.3 | O121 37%, O103 23%, O115 20% |
| down | 148 | 1.21 | 0.00 | 2.7 | O121 55%, O111 19%, O107 15% |

VASP's potentials at the atoms were these, in eV.

```
       1 -39.3297       2 -39.7611       3 -39.3608       4 -39.9356       5 -39.4149
       6 -39.9780       7 -39.3196       8 -39.8807       9 -39.4148      10 -39.7786
      11 -39.3244      12 -39.9006      13 -39.4345      14 -39.9975      15 -39.3815
      16 -39.8527      17 -39.3692      18 -39.7577      19 -39.3501      20 -39.2806
      21 -39.3327      22 -39.3000      23 -39.3467      24 -39.6958      25 -28.5284
      26 -27.4511      27 -27.7018      28 -28.0872      29 -27.9828      30 -27.4227
      31 -28.3131      32 -28.2317      33 -27.8620      34 -27.8411      35 -28.3553
      36 -28.4631      37 -27.6145      38 -27.8656      39 -27.9656      40 -27.6771
      41 -28.3186      42 -28.5890      43 -27.5177      44 -27.9054      45 -28.7154
      46 -27.6010      47 -27.4370      48 -28.2358      49 -27.6143      50 -27.4644
      51 -28.1194      52 -28.5361      53 -27.5807      54 -27.5950      55 -28.5143
      56 -27.5544      57 -27.7035      58 -28.1045      59 -27.9541      60 -27.3990
      61 -27.9276      62 -28.2996      63 -27.8922      64 -27.8785      65 -28.6181
      66 -28.2356      67 -27.7327      68 -28.3485      69 -27.9534      70 -27.6515
      71 -27.8683      72 -28.5904      73 -27.6805      74 -27.6495      75 -28.2296
      76 -27.5753      77 -27.4597      78 -27.8836      79 -27.7038      80 -27.4203
      81 -28.0628      82 -28.4040      83 -27.8092      84 -27.7720      85 -69.3503
      86 -68.6881      87 -69.2910      88 -68.7060      89 -69.4170      90 -68.7071
      91 -69.1856      92 -68.6550      93 -68.7148      94 -68.6923      95 -69.2224
      96 -68.7167      97 -75.1618      98 -75.4243      99 -75.7062     100 -75.1265
     101 -75.1461     102 -75.3201     103 -75.2933     104 -74.8322     105 -75.0856
     106 -75.4146     107 -76.0430     108 -74.8521     109 -75.2235     110 -75.4170
     111 -76.1134     112 -75.1299     113 -75.1052     114 -75.0007     115 -75.3095
     116 -74.8367     117 -75.0990     118 -75.4159     119 -75.7065     120 -74.8258
     121 -76.0549
```

The point-charge model gives +0.235 eV for the images. Beyond 3.68 Å the 104 far atoms' potentials differ from the model's by −0.102 V, with a scatter of 0.089 V. So E_corr = 0.235 − (−1)(−0.102) = +0.133 eV.

E_defect − E_perfect = −639.7543 − (−636.8939) = −2.860 eV.

With the second sampling of k the same atoms gave this.

```
   1 F= -.63997550E+03 E0= -.63997550E+03  d E =-.610854E-25  mag=     1.0000
```

There the difference is −639.9755 − (−637.0867) = −2.889 eV. The error bar is √(0.028² + 0.089² + 0.001²), which is rounded to 0.10 eV.

Against the pure elements, with E_F = 0, E_f = −2.860 + (0.133) − (−5.676) + (−1)(−0.054) = 3.00 ± 0.10 eV. It becomes 3.00 − (−3.32) = 6.32 eV when O-rich and 3.00 − (−5.05) = 8.06 eV when O-poor.

##### Charge −2

VASP printed this energy after each step of the relaxation, in eV, and then these last iterations.

```
   1 F= -.63754148E+03 E0= -.63754148E+03  d E =-.199619E-25
   1 F= -.63784585E+03 E0= -.63784585E+03  d E =-.637846E+03
   2 F= -.63792135E+03 E0= -.63792135E+03  d E =-.637921E+03
   3 F= -.63794012E+03 E0= -.63794012E+03  d E =-.637940E+03
   4 F= -.63795995E+03 E0= -.63795995E+03  d E =-.637960E+03
   5 F= -.63797418E+03 E0= -.63797418E+03  d E =-.637974E+03
   6 F= -.63798735E+03 E0= -.63798735E+03  d E =-.637987E+03
   7 F= -.63800286E+03 E0= -.63800286E+03  d E =-.638003E+03
   8 F= -.63801269E+03 E0= -.63801269E+03  d E =-.638013E+03
   9 F= -.63801020E+03 E0= -.63801020E+03  d E =-.638010E+03
  10 F= -.63802720E+03 E0= -.63802720E+03  d E =-.638027E+03
  11 F= -.63803171E+03 E0= -.63803171E+03  d E =-.638032E+03
  12 F= -.63803837E+03 E0= -.63803837E+03  d E =-.638038E+03
  13 F= -.63804138E+03 E0= -.63804138E+03  d E =-.638041E+03
  14 F= -.63804505E+03 E0= -.63804505E+03  d E =-.638045E+03
  15 F= -.63804700E+03 E0= -.63804700E+03  d E =-.638047E+03
  16 F= -.63804821E+03 E0= -.63804821E+03  d E =-.638048E+03
   1 F= -.63804999E+03 E0= -.63804999E+03  d E =-.232584E-21

       N       E                     dE             d eps       ncg     rms          rms(c)
...
DAV:   2    -0.638079509749E+03    0.37512E-01   -0.23723E-01   344   0.141E+00    0.975E-01
DAV:   3    -0.638050072578E+03    0.29437E-01   -0.60391E-02   352   0.108E+00    0.329E-01
DAV:   4    -0.638051210167E+03   -0.11376E-02   -0.53170E-02   360   0.767E-01    0.274E-01
DAV:   5    -0.638050357668E+03    0.85250E-03   -0.56774E-03   360   0.243E-01    0.173E-01
DAV:   6    -0.638050112967E+03    0.24470E-03   -0.59204E-03   352   0.186E-01    0.101E-01
DAV:   7    -0.638049987403E+03    0.12556E-03   -0.21397E-04   208   0.689E-02
   1 F= -.63804999E+03 E0= -.63804999E+03  d E =-.232584E-21

  free  energy   TOTEN  =      -638.04998740 eV
  energy  without entropy=     -638.04998740  energy(sigma->0) =     -638.04998740
```

At this charge every ion could keep its nominal one. It started from PET-MAD's structure, slightly shaken. In 18 steps F fell by 0.51 eV, E0 ended at −638.0500 eV, and the largest force ended at 0.037 eV/Å. Its electrons are even in number, and this run had no unpaired spins. The relaxation and the second sampling of k took 11 min of wall time on 16 CPU cores.

Its atoms are H 1 to 24, Li 25 to 84, N 85 to 96 and O 97 to 121. These are the relaxed atoms nearest to the defect, and any others that moved far.

| Atom | From the defect (Å) | Offset x, y, z (Å) | Moved (Å) |
|---|---|---|---|
| O121 (the defect's) | 0.00 | 0.00 0.00 0.00 |  |
| Li62 | 1.80 | −1.17 1.22 −0.62 | 0.39 |
| Li65 | 1.82 | 1.08 1.13 −0.93 | 0.17 |
| Li45 | 1.84 | −0.92 −1.07 −1.18 | 0.24 |
| Li42 | 1.85 | 1.21 −1.01 −0.96 | 0.22 |
| Li48 | 1.89 | −1.08 −1.19 1.00 | 0.25 |
| Li68 | 1.92 | 1.05 1.09 1.19 | 0.20 |
| Li41 | 1.93 | 1.07 −1.09 1.18 | 0.24 |
| Li31 | 2.02 | −1.10 0.91 1.43 | 0.20 |
| O103 | 2.57 | −2.57 0.00 0.18 | 0.36 |
| O111 | 2.58 | 0.10 2.57 0.11 | 0.32 |
| O107 | 2.59 | 0.04 −2.59 0.11 | 0.21 |
| O115 | 2.63 | 2.63 −0.07 0.07 | 0.24 |
| O114 | 2.65 | 0.08 −0.03 2.65 | 0.28 |
| N93 | 2.71 | 0.28 −0.13 −2.69 | 0.48 |
| H20 | 3.71 | 0.61 −0.05 −3.65 | 0.89 |
| H2 | 3.72 | 1.65 −1.84 −2.78 | 0.38 |
| H13 | 4.91 | 2.39 0.45 −4.27 | 0.36 |
| H19 | 5.46 | 1.65 −0.67 −5.17 | 0.51 |

VASP's levels round the last filled one were these, in eV.

```
 k-point     1 :       0.2300   -0.3130    0.4170
  band No.  band energies     occupation
    143       0.2756      2.00000
    144       0.3062      2.00000
    145       0.3437      2.00000
    146       1.3048      2.00000
    147       1.6030      2.00000
    148       1.7100      2.00000
    149       5.0059      0.00000
    150       5.9731      0.00000
    151       6.3485      0.00000
    152       6.6136      0.00000
    153       6.6926      0.00000
    154       6.7631      0.00000
```

The mean potential at the atoms differs from the perfect cell's so that −0.052 eV is added to each, and the perfect cell's highest filled level, 0.634 eV, is taken away. The shares are from VASP's projections on the atoms.

| Band | Level (eV) | Filling | Atoms spanned | Largest shares |
|---|---|---|---|---|
| 146 | 0.62 | 1.00 | 2.8 | O121 55%, O114 23%, N93 5% |
| 147 | 0.92 | 1.00 | 3 | O121 54%, O103 16%, O115 12% |
| 148 | 1.02 | 1.00 | 3.1 | O121 53%, O111 16%, O107 15% |
| 149 | 4.32 | 0.00 | 26.1 | N85 8%, N86 8%, N91 6% |

VASP's potentials at the atoms were these, in eV.

```
       1 -39.6004       2 -39.5831       3 -39.6294       4 -39.8614       5 -39.6542
       6 -39.8887       7 -39.5831       8 -39.9453       9 -39.6295      10 -39.7887
      11 -39.5787      12 -39.9178      13 -39.6010      14 -40.0174      15 -39.6162
      16 -39.7919      17 -39.6191      18 -39.6148      19 -39.5498      20 -39.2054
      21 -39.5469      22 -39.1587      23 -39.6025      24 -39.6025      25 -27.7993
      26 -27.7578      27 -27.9238      28 -27.4455      29 -28.2498      30 -27.6864
      31 -28.0522      32 -28.0689      33 -27.9651      34 -27.8978      35 -28.2029
      36 -28.5360      37 -27.8478      38 -27.7158      39 -28.2003      40 -27.9231
      41 -27.9103      42 -28.0448      43 -27.5416      44 -27.9551      45 -28.1974
      46 -27.9051      47 -27.6864      48 -27.8162      49 -27.8783      50 -27.7152
      51 -27.7765      52 -28.1085      53 -27.6014      54 -27.6418      55 -28.4059
      56 -27.8736      57 -27.9430      58 -27.9880      59 -28.2082      60 -27.6440
      61 -27.8240      62 -27.6305      63 -27.9219      64 -27.9414      65 -28.0776
      66 -28.3259      67 -27.9600      68 -27.9156      69 -28.2099      70 -27.8932
      71 -27.7389      72 -28.4121      73 -27.7750      74 -27.6866      75 -28.1188
      76 -27.8819      77 -27.6750      78 -27.8150      79 -27.9531      80 -27.6803
      81 -27.6305      82 -27.9359      83 -27.9645      84 -27.7850      85 -69.2244
      86 -68.9283      87 -69.2739      88 -68.9440      89 -69.4083      90 -68.9328
      91 -69.0663      92 -68.8904      93 -68.5945      94 -68.8734      95 -69.0464
      96 -68.9504      97 -75.3157      98 -75.3119      99 -75.5233     100 -75.4069
     101 -75.3439     102 -75.3208     103 -75.0051     104 -75.1181     105 -75.2403
     106 -75.2396     107 -74.9505     108 -75.1275     109 -75.4079     110 -75.3434
     111 -74.8689     112 -75.4171     113 -75.2571     114 -74.8883     115 -75.0548
     116 -75.1148     117 -75.2733     118 -75.3750     119 -75.5028     120 -75.1150
     121 -73.4389
```

The point-charge model gives +0.940 eV for the images. Beyond 3.68 Å the 104 far atoms' potentials differ from the model's by −0.116 V, with a scatter of 0.141 V. So E_corr = 0.940 − (−2)(−0.116) = +0.707 eV.

E_defect − E_perfect = −638.0500 − (−636.8939) = −1.156 eV.

With the second sampling of k the same atoms gave this.

```
   1 F= -.63825733E+03 E0= -.63825733E+03  d E =-.443004E-28
```

There the difference is −638.2573 − (−637.0867) = −1.171 eV. The error bar is √(0.015² + 0.281² + 0.001²), which is rounded to 0.28 eV.

Against the pure elements, with E_F = 0, E_f = −1.156 + (0.707) − (−5.676) + (−2)(−0.054) = 5.33 ± 0.28 eV. It becomes 5.33 − (−3.32) = 8.65 eV when O-rich and 5.33 − (−5.05) = 10.39 eV when O-poor.

##### Its transition levels

Its lowest states cross where E_F = (3.00 − (1.95))/1 = 1.05 eV, from 0 to −1 and E_F = (5.33 − (3.00))/1 = 2.33 eV, from −1 to −2.

#### The O-on-N antisite, on site N4

##### Charge +1

VASP printed this energy after each step of the relaxation, in eV, and then these last iterations.

```
   1 F= -.63684619E+03 E0= -.63684619E+03  d E =-.515593E-20
   1 F= -.63752968E+03 E0= -.63752968E+03  d E =-.637530E+03
   2 F= -.63770390E+03 E0= -.63770390E+03  d E =-.637704E+03
   3 F= -.63775181E+03 E0= -.63775181E+03  d E =-.637752E+03
   4 F= -.63777230E+03 E0= -.63777230E+03  d E =-.637772E+03
   5 F= -.63778867E+03 E0= -.63778867E+03  d E =-.637789E+03
   6 F= -.63780083E+03 E0= -.63780083E+03  d E =-.637801E+03
   7 F= -.63781825E+03 E0= -.63781825E+03  d E =-.637818E+03
   8 F= -.63783823E+03 E0= -.63783823E+03  d E =-.637838E+03
   9 F= -.63785234E+03 E0= -.63785234E+03  d E =-.637852E+03
  10 F= -.63792103E+03 E0= -.63792103E+03  d E =-.637921E+03
  11 F= -.63799629E+03 E0= -.63799629E+03  d E =-.637996E+03
  12 F= -.63802997E+03 E0= -.63802997E+03  d E =-.638030E+03
  13 F= -.63800610E+03 E0= -.63800610E+03  d E =-.638006E+03
  14 F= -.63813306E+03 E0= -.63813306E+03  d E =-.638133E+03
  15 F= -.63820252E+03 E0= -.63820252E+03  d E =-.638203E+03
  16 F= -.63823619E+03 E0= -.63823619E+03  d E =-.638236E+03
  17 F= -.63830894E+03 E0= -.63830894E+03  d E =-.638309E+03
  18 F= -.63840330E+03 E0= -.63840330E+03  d E =-.638403E+03
  19 F= -.63789449E+03 E0= -.63789449E+03  d E =-.637894E+03
  20 F= -.63851577E+03 E0= -.63851577E+03  d E =-.638516E+03
  21 F= -.63859736E+03 E0= -.63859736E+03  d E =-.638597E+03
  22 F= -.63864801E+03 E0= -.63864801E+03  d E =-.638648E+03
  23 F= -.63874175E+03 E0= -.63874175E+03  d E =-.638742E+03
  24 F= -.63877862E+03 E0= -.63877862E+03  d E =-.638779E+03
  25 F= -.63881565E+03 E0= -.63881565E+03  d E =-.638816E+03
  26 F= -.63883890E+03 E0= -.63883890E+03  d E =-.638839E+03
  27 F= -.63885939E+03 E0= -.63885939E+03  d E =-.638859E+03
  28 F= -.63887107E+03 E0= -.63887107E+03  d E =-.638871E+03
  29 F= -.63887974E+03 E0= -.63887974E+03  d E =-.638880E+03
  30 F= -.63888683E+03 E0= -.63888683E+03  d E =-.638887E+03
  31 F= -.63889161E+03 E0= -.63889161E+03  d E =-.638892E+03
  32 F= -.63889475E+03 E0= -.63889475E+03  d E =-.638895E+03
  33 F= -.63889756E+03 E0= -.63889756E+03  d E =-.638898E+03
  34 F= -.63889993E+03 E0= -.63889993E+03  d E =-.638900E+03
   1 F= -.63890108E+03 E0= -.63890108E+03  d E =-.902076E-29

       N       E                     dE             d eps       ncg     rms          rms(c)
DAV:   1    -0.638919763848E+03   -0.63892E+03   -0.85307E-01   336   0.271E+00    0.769E-01
DAV:   2    -0.638908162200E+03    0.11602E-01   -0.49716E-02   324   0.640E-01    0.444E-01
DAV:   3    -0.638900908135E+03    0.72541E-02   -0.19872E-02   344   0.525E-01    0.123E-01
DAV:   4    -0.638901288380E+03   -0.38025E-03   -0.97128E-03   336   0.294E-01    0.124E-01
DAV:   5    -0.638901082084E+03    0.20630E-03   -0.99667E-04   264   0.105E-01
   1 F= -.63890108E+03 E0= -.63890108E+03  d E =-.902076E-29

  free  energy   TOTEN  =      -638.90108208 eV
  energy  without entropy=     -638.90108208  energy(sigma->0) =     -638.90108208
```

At this charge every ion could keep its nominal one. It started from the perfect crystal's positions, slightly shaken. In 36 steps F fell by 2.05 eV, E0 ended at −638.9011 eV, and the largest force ended at 0.035 eV/Å. Its electrons are even in number, and this run had no unpaired spins. The relaxation and the second sampling of k took 19 min of wall time on 16 CPU cores.

Its atoms are H 1 to 24, Li 25 to 84, N 85 to 95 and O 96 to 120. These are the relaxed atoms nearest to the defect, and any others that moved far.

| Atom | From the defect (Å) | Offset x, y, z (Å) | Moved (Å) |
|---|---|---|---|
| O108 (the defect's) | 0.00 | 0.00 0.00 0.00 | 0.32 |
| H19 | 0.97 | −0.62 0.48 0.57 | 1.17 |
| Li26 | 1.97 | 0.81 1.05 −1.45 | 0.14 |
| Li36 | 1.98 | 0.78 −1.28 1.28 | 0.07 |
| H13 | 1.99 | 1.37 1.40 0.39 | 1.72 |
| Li49 | 2.02 | 0.79 −1.36 −1.28 | 0.05 |
| Li69 | 2.05 | −1.52 0.63 −1.23 | 0.24 |
| H5 | 2.72 | −1.97 −1.88 −0.03 | 0.49 |
| H10 | 2.77 | 1.48 0.54 2.28 | 0.08 |
| H20 | 2.88 | −1.82 −0.44 2.18 | 0.08 |
| N86 | 2.93 | 1.96 2.17 0.05 | 0.21 |
| H18 | 2.96 | −0.99 1.67 2.23 | 0.07 |
| O103 | 3.11 | 1.89 −0.10 −2.47 | 0.02 |
| N95 | 3.19 | 1.92 −2.55 0.02 | 0.03 |
| H21 | 3.23 | −1.92 2.54 0.53 | 0.69 |
| H3 | 3.45 | 1.60 3.02 0.51 | 0.68 |
| H15 | 3.82 | −3.31 1.82 0.58 | 0.64 |
| H11 | 4.13 | −2.54 −3.17 0.75 | 0.33 |

VASP's levels round the last filled one were these, in eV.

```
 k-point     1 :       0.2300   -0.3130    0.4170
  band No.  band energies     occupation
    139       0.3006      2.00000
    140       0.3310      2.00000
    141       0.3714      2.00000
    142       0.4328      2.00000
    143       0.4509      2.00000
    144       0.4881      2.00000
    145       4.7936      0.00000
    146       5.7552      0.00000
    147       6.0745      0.00000
    148       6.4419      0.00000
    149       6.4836      0.00000
    150       6.5827      0.00000
```

The mean potential at the atoms differs from the perfect cell's so that +0.038 eV is added to each, and the perfect cell's highest filled level, 0.634 eV, is taken away. The shares are from VASP's projections on the atoms.

| Band | Level (eV) | Filling | Atoms spanned | Largest shares |
|---|---|---|---|---|
| 144 | −0.11 | 1.00 | 13.5 | O120 17%, O116 13%, O109 6% |
| 145 | 4.20 | 0.00 | 27.2 | N86 7%, N85 7%, N92 7% |

VASP's potentials at the atoms were these, in eV.

```
       1 -39.6166       2 -39.8733       3 -41.0829       4 -39.9300       5 -39.1528
       6 -40.0094       7 -39.6075       8 -39.9312       9 -41.1036      10 -39.9424
      11 -39.3751      12 -39.9756      13 -40.7643      14 -39.9659      15 -39.5309
      16 -39.9071      17 -39.5494      18 -39.8127      19 -40.4044      20 -39.9099
      21 -39.5270      22 -39.8402      23 -39.5642      24 -39.8601      25 -28.5127
      26 -27.9982      27 -27.5437      28 -28.0528      29 -27.9338      30 -27.3718
      31 -27.9574      32 -28.4342      33 -27.6763      34 -27.6435      35 -28.5088
      36 -28.7239      37 -27.6351      38 -28.0023      39 -28.1242      40 -27.5326
      41 -27.9855      42 -28.7505      43 -27.5502      44 -27.7127      45 -28.3800
      46 -27.9565      47 -27.3591      48 -27.9318      49 -27.9377      50 -27.3962
      51 -27.9936      52 -28.4841      53 -27.6425      54 -27.6330      55 -28.4877
      56 -27.8527      57 -27.4906      58 -28.0033      59 -28.1233      60 -27.3369
      61 -27.9533      62 -28.4627      63 -27.6471      64 -27.6192      65 -28.4545
      66 -28.4734      67 -27.5336      68 -28.0013      69 -28.1496      70 -27.5256
      71 -28.0009      72 -28.7332      73 -27.5303      74 -27.7134      75 -28.3839
      76 -27.7876      77 -27.3229      78 -27.8823      79 -27.7603      80 -27.3093
      81 -27.9726      82 -28.4905      83 -27.6399      84 -27.6107      85 -69.3457
      86 -71.4904      87 -69.3812      88 -68.9922      89 -69.4107      90 -68.7456
      91 -69.2713      92 -68.9090      93 -69.3410      94 -69.3716      95 -68.9837
      96 -75.0670      97 -75.2851      98 -75.6844      99 -75.1386     100 -74.9559
     101 -75.2450     102 -75.6806     103 -74.9116     104 -74.9488     105 -75.2681
     106 -75.7036     107 -74.8734     108 -77.2762     109 -74.9954     110 -75.2610
     111 -75.6784     112 -75.1157     113 -74.9881     114 -75.2591     115 -75.6680
     116 -74.7787     117 -74.9739     118 -75.2764     119 -75.6787     120 -74.7642
```

The point-charge model gives +0.235 eV for the images. Beyond 3.68 Å the 92 far atoms' potentials differ from the model's by +0.004 V, with a scatter of 0.110 V. So E_corr = 0.235 − (+1)(0.004) = +0.231 eV.

E_defect − E_perfect = −638.9011 − (−636.8939) = −2.007 eV.

With the second sampling of k the same atoms gave this.

```
   1 F= -.63909234E+03 E0= -.63909234E+03  d E =-.150298E-12
```

There the difference is −639.0923 − (−637.0867) = −2.006 eV. The error bar is √(0.002² + 0.110² + 0.002²), which is rounded to 0.11 eV.

Against the pure elements, with E_F = 0, E_f = −2.007 + (0.231) + (−8.919) − (−5.676) + (+1)(−0.054) = −5.07 ± 0.11 eV. It becomes −5.07 + (0.02) − (−3.32) = −1.73 eV when O-rich and −5.07 + (−0.96) − (−5.05) = −0.98 eV when O-poor.

##### Charge 0

VASP printed this energy after each step of the relaxation, in eV, and then these last iterations.

```
   1 F= -.63301012E+03 E0= -.63301012E+03  d E =-.243457E-20  mag=     0.9989
   1 F= -.63381367E+03 E0= -.63381367E+03  d E =-.633814E+03  mag=     0.9998
   2 F= -.63395293E+03 E0= -.63395293E+03  d E =-.633953E+03  mag=     1.0000
   3 F= -.63404573E+03 E0= -.63404573E+03  d E =-.634046E+03  mag=     0.9999
   4 F= -.63410863E+03 E0= -.63410863E+03  d E =-.634109E+03  mag=     1.0001
   5 F= -.63413698E+03 E0= -.63413698E+03  d E =-.634137E+03  mag=     1.0002
   6 F= -.63415382E+03 E0= -.63415382E+03  d E =-.634154E+03  mag=     1.0000
   7 F= -.63416456E+03 E0= -.63416456E+03  d E =-.634165E+03  mag=     1.0001
   8 F= -.63417381E+03 E0= -.63417381E+03  d E =-.634174E+03  mag=     1.0000
   9 F= -.63418223E+03 E0= -.63418223E+03  d E =-.634182E+03  mag=     0.9999
  10 F= -.63418842E+03 E0= -.63418842E+03  d E =-.634188E+03  mag=     0.9999
  11 F= -.63419562E+03 E0= -.63419562E+03  d E =-.634196E+03  mag=     1.0000
  12 F= -.63420602E+03 E0= -.63420602E+03  d E =-.634206E+03  mag=     1.0000
  13 F= -.63421981E+03 E0= -.63421981E+03  d E =-.634220E+03  mag=     0.9999
  14 F= -.63423531E+03 E0= -.63423531E+03  d E =-.634235E+03  mag=     0.9998
  15 F= -.63422736E+03 E0= -.63422736E+03  d E =-.634227E+03  mag=     0.9999
  16 F= -.63426851E+03 E0= -.63426851E+03  d E =-.634269E+03  mag=     0.9999
  17 F= -.63428755E+03 E0= -.63428755E+03  d E =-.634288E+03  mag=     0.9999
  18 F= -.63431096E+03 E0= -.63431096E+03  d E =-.634311E+03  mag=     1.0000
  19 F= -.63433095E+03 E0= -.63433095E+03  d E =-.634331E+03  mag=     1.0000
  20 F= -.63434707E+03 E0= -.63434707E+03  d E =-.634347E+03  mag=     0.9999
  21 F= -.63436188E+03 E0= -.63436188E+03  d E =-.634362E+03  mag=     1.0001
  22 F= -.63437003E+03 E0= -.63437003E+03  d E =-.634370E+03  mag=     1.0000
  23 F= -.63437601E+03 E0= -.63437601E+03  d E =-.634376E+03  mag=     1.0000
  24 F= -.63438075E+03 E0= -.63438075E+03  d E =-.634381E+03  mag=     1.0000
  25 F= -.63438263E+03 E0= -.63438263E+03  d E =-.634383E+03  mag=     1.0001
  26 F= -.63438616E+03 E0= -.63438616E+03  d E =-.634386E+03  mag=     0.9999
   1 F= -.63438784E+03 E0= -.63438784E+03  d E =-.404856E-16  mag=     1.0000

       N       E                     dE             d eps       ncg     rms          rms(c)
DAV:   1    -0.634402436284E+03   -0.63440E+03   -0.84340E-01   640   0.261E+00    0.813E-01
DAV:   2    -0.634393150561E+03    0.92857E-02   -0.38320E-02   704   0.540E-01    0.453E-01
DAV:   3    -0.634387439177E+03    0.57114E-02   -0.18660E-02   688   0.427E-01    0.961E-02
DAV:   4    -0.634387901975E+03   -0.46280E-03   -0.56067E-03   704   0.194E-01    0.986E-02
DAV:   5    -0.634387840089E+03    0.61886E-04   -0.33538E-04   376   0.674E-02
   1 F= -.63438784E+03 E0= -.63438784E+03  d E =-.404856E-16  mag=     1.0000

  free  energy   TOTEN  =      -634.38784009 eV
  energy  without entropy=     -634.38784009  energy(sigma->0) =     -634.38784009
```

It has 1 electron more than the nominal charges would give. It started from PET-MAD's structure, with the bonds round one or two ions bent to hold the extra charge, slightly shaken. In 28 steps F fell by 1.38 eV, E0 ended at −634.3878 eV, and the largest force ended at 0.137 eV/Å. The cell's moment is 1.00 μB. The relaxation and the second sampling of k took 26 min of wall time on 16 CPU cores.

Its atoms are H 1 to 24, Li 25 to 84, N 85 to 95 and O 96 to 120. These are the relaxed atoms nearest to the defect, and any others that moved far or hold much spin, with the moments that VASP found in their spheres.

| Atom | From the defect (Å) | Offset x, y, z (Å) | Moved (Å) | Moment (μB) |
|---|---|---|---|---|
| O108 (the defect's) | 0.00 | 0.00 0.00 0.00 | 0.32 | 0.07 |
| H19 | 1.00 | 0.05 0.73 0.69 | 1.37 | 0.02 |
| Li69 | 1.88 | −1.58 0.65 −0.80 | 0.73 | 0.00 |
| Li49 | 1.92 | 1.10 −1.07 −1.16 | 0.13 | 0.01 |
| Li36 | 1.97 | 0.95 −1.08 1.34 | 0.19 | 0.00 |
| Li26 | 1.99 | 0.85 1.28 −1.27 | 0.22 | 0.00 |
| H5 | 2.32 | −1.74 −1.51 0.23 | 0.44 | 0.00 |
| H13 | 2.70 | 1.41 2.20 0.66 | 1.79 | 0.01 |
| H20 | 2.84 | −1.59 0.08 2.35 | 0.07 | 0.00 |
| H21 | 2.88 | −1.57 2.35 0.57 | 0.20 | 0.00 |
| H10 | 3.02 | 1.63 0.79 2.41 | 0.19 | 0.01 |
| N95 | 3.13 | 2.19 −2.23 0.14 | 0.09 | 0.01 |
| O103 | 3.15 | 2.09 0.25 −2.34 | 0.04 | 0.00 |
| H18 | 3.16 | −0.49 1.94 2.44 | 0.25 | 0.01 |
| H15 | 4.10 | −3.13 2.53 0.78 | 0.33 | 0.00 |
| H3 | 4.29 | 2.29 3.58 0.56 | 1.13 | 0.00 |

VASP's levels round the last filled one were these, in eV.

```
 spin component 1
 k-point     1 :       0.2300   -0.3130    0.4170
  band No.  band energies     occupation
    140       0.3084      1.00000
    141       0.3500      1.00000
    142       0.3737      1.00000
    143       0.4084      1.00000
    144       0.4716      1.00000
    145       4.0418      1.00000
    146       5.3574      0.00000
    147       5.9736      0.00000
    148       6.3169      0.00000
    149       6.3860      0.00000
    150       6.4466      0.00000
    151       6.6538      0.00000
 spin component 2
 k-point     1 :       0.2300   -0.3130    0.4170
  band No.  band energies     occupation
    139       0.2703      1.00000
    140       0.3134      1.00000
    141       0.3573      1.00000
    142       0.3787      1.00000
    143       0.4139      1.00000
    144       0.4843      1.00000
    145       4.8171      0.00000
    146       5.7437      0.00000
    147       6.1332      0.00000
    148       6.3973      0.00000
    149       6.4312      0.00000
    150       6.5813      0.00000
```

The mean potential at the atoms differs from the perfect cell's so that +0.004 eV is added to each, and the perfect cell's highest filled level, 0.634 eV, is taken away. The shares are from VASP's projections on the atoms.

| Spin | Band | Level (eV) | Filling | Atoms spanned | Largest shares |
|---|---|---|---|---|---|
| up | 145 | 3.41 | 1.00 | 13.2 | O108 18%, N86 13%, N91 11% |
| up | 146 | 4.73 | 0.00 | 21.7 | N85 11%, N86 8%, N92 8% |
| down | 144 | −0.15 | 1.00 | 8.7 | N92 27%, O120 14%, O116 10% |
| down | 145 | 4.19 | 0.00 | 26.3 | N86 9%, O108 7%, N91 6% |

E_defect − E_perfect = −634.3878 − (−636.8939) = 2.506 eV.

With the second sampling of k the same atoms gave this.

```
   1 F= -.63446848E+03 E0= -.63446848E+03  d E =-.581120E-27  mag=     1.0000
```

There the difference is −634.4685 − (−637.0867) = 2.618 eV. The error bar is √(0.112² + 0.007²), which is rounded to 0.11 eV.

Against the pure elements, with E_F = 0, E_f = 2.506 + (−8.919) − (−5.676) = −0.74 ± 0.11 eV. It becomes −0.74 + (0.02) − (−3.32) = 2.60 eV when O-rich and −0.74 + (−0.96) − (−5.05) = 3.36 eV when O-poor.

##### Charge 0, another start, from the atoms of charge −1

VASP printed this energy after each step of the relaxation, in eV, and then these last iterations.

```
   1 F= -.63291554E+03 E0= -.63291544E+03  d E =-.208054E-03  mag=     1.0000
   1 F= -.63315188E+03 E0= -.63315188E+03  d E =-.633152E+03  mag=     1.0020
   2 F= -.63346693E+03 E0= -.63346693E+03  d E =-.633467E+03  mag=     1.0015
   3 F= -.63357319E+03 E0= -.63357319E+03  d E =-.633573E+03  mag=     1.0000
   4 F= -.63363642E+03 E0= -.63363642E+03  d E =-.633636E+03  mag=     0.9995
   5 F= -.63370388E+03 E0= -.63370388E+03  d E =-.633704E+03  mag=     0.9998
   6 F= -.63372559E+03 E0= -.63372559E+03  d E =-.633726E+03  mag=     1.0004
   7 F= -.63376863E+03 E0= -.63376863E+03  d E =-.633769E+03  mag=     0.9998
   8 F= -.63378794E+03 E0= -.63378794E+03  d E =-.633788E+03  mag=     1.0001
   9 F= -.63380256E+03 E0= -.63380256E+03  d E =-.633803E+03  mag=     0.9999
  10 F= -.63381467E+03 E0= -.63381467E+03  d E =-.633815E+03  mag=     1.0001
  11 F= -.63382354E+03 E0= -.63382354E+03  d E =-.633824E+03  mag=     1.0002
  12 F= -.63382930E+03 E0= -.63382930E+03  d E =-.633829E+03  mag=     0.9999
  13 F= -.63383648E+03 E0= -.63383648E+03  d E =-.633836E+03  mag=     0.9999
  14 F= -.63384027E+03 E0= -.63384027E+03  d E =-.633840E+03  mag=     0.9999
  15 F= -.63384345E+03 E0= -.63384345E+03  d E =-.633843E+03  mag=     1.0001
  16 F= -.63384580E+03 E0= -.63384580E+03  d E =-.633846E+03  mag=     1.0001
  17 F= -.63384823E+03 E0= -.63384823E+03  d E =-.633848E+03  mag=     1.0000
  18 F= -.63385047E+03 E0= -.63385047E+03  d E =-.633850E+03  mag=     1.0001
   1 F= -.63385204E+03 E0= -.63385204E+03  d E =-.100593E-27  mag=     1.0000

       N       E                     dE             d eps       ncg     rms          rms(c)
...
DAV:   3    -0.633853415864E+03    0.17364E-01   -0.39066E-02   704   0.714E-01    0.224E-01
DAV:   4    -0.633853434027E+03   -0.18163E-04   -0.21985E-02   728   0.433E-01    0.183E-01
DAV:   5    -0.633852882101E+03    0.55193E-03   -0.26184E-03   704   0.167E-01    0.904E-02
DAV:   6    -0.633852508469E+03    0.37363E-03   -0.84582E-04   608   0.984E-02    0.498E-02
DAV:   7    -0.633852145312E+03    0.36316E-03   -0.41136E-04   448   0.123E-01    0.380E-02
DAV:   8    -0.633852036196E+03    0.10912E-03   -0.12004E-03   600   0.128E-01
   1 F= -.63385204E+03 E0= -.63385204E+03  d E =-.100593E-27  mag=     1.0000

  free  energy   TOTEN  =      -633.85203620 eV
  energy  without entropy=     -633.85203620  energy(sigma->0) =     -633.85203620
```

It has 1 electron more than the nominal charges would give. It started from an earlier relaxed structure of charge −1, whose atoms had ended in other places. In 20 steps F fell by 0.94 eV, E0 ended at −633.8520 eV, and the largest force ended at 0.091 eV/Å. The cell's moment is 1.00 μB. The relaxation and the second sampling of k took 15 min of wall time on 16 CPU cores.

Its atoms are H 1 to 24, Li 25 to 84, N 85 to 95 and O 96 to 120. These are the relaxed atoms nearest to the defect, and any others that moved far or hold much spin, with the moments that VASP found in their spheres.

| Atom | From the defect (Å) | Offset x, y, z (Å) | Moved (Å) | Moment (μB) |
|---|---|---|---|---|
| O108 (the defect's) | 0.00 | 0.00 0.00 0.00 | 0.44 | 0.01 |
| H19 | 0.97 | −0.48 −0.70 −0.47 | 1.29 | 0.00 |
| Li36 | 1.91 | 1.17 −0.66 1.35 | 0.48 | 0.01 |
| Li26 | 1.92 | 1.08 1.25 −0.99 | 0.08 | 0.00 |
| Li69 | 1.93 | −1.27 1.13 −0.91 | 0.07 | 0.00 |
| Li49 | 2.02 | 1.35 −1.08 −1.05 | 0.28 | 0.00 |
| H5 | 2.42 | −1.58 −1.70 0.67 | 0.28 | 0.00 |
| H21 | 2.79 | −1.70 1.99 0.94 | 0.19 | 0.00 |
| H13 | 2.82 | −0.02 −0.42 2.79 | 2.20 | 0.27 |
| H3 | 2.97 | 1.40 2.48 0.84 | 0.31 | 0.00 |
| H20 | 3.03 | −1.61 −0.03 2.57 | 0.11 | 0.00 |
| O120 | 3.07 | 0.08 −2.25 −2.09 | 0.02 | 0.00 |
| O103 | 3.11 | 2.22 0.20 −2.17 | 0.08 | 0.00 |
| N95 | 3.14 | 2.23 −2.17 0.41 | 0.05 | 0.00 |
| H18 | 3.15 | −0.40 1.76 2.59 | 0.32 | 0.00 |
| H24 | 3.70 | 0.55 −2.64 2.53 | 0.32 | 0.00 |
| N94 | 3.93 | −0.14 −2.29 3.19 | 0.11 | 0.21 |

VASP's levels round the last filled one were these, in eV.

```
 spin component 1
 k-point     1 :       0.2300   -0.3130    0.4170
  band No.  band energies     occupation
    140       0.3621      1.00000
    141       0.4276      1.00000
    142       0.4769      1.00000
    143       0.5316      1.00000
    144       0.5820      1.00000
    145       0.9214      1.00000
    146       5.2299      0.00000
    147       6.0049      0.00000
    148       6.2819      0.00000
    149       6.3723      0.00000
    150       6.4677      0.00000
    151       6.7169      0.00000
 spin component 2
 k-point     1 :       0.2300   -0.3130    0.4170
  band No.  band energies     occupation
    139       0.3124      1.00000
    140       0.3630      1.00000
    141       0.4304      1.00000
    142       0.4784      1.00000
    143       0.5329      1.00000
    144       0.5848      1.00000
    145       3.1726      0.00000
    146       5.3056      0.00000
    147       6.0452      0.00000
    148       6.2938      0.00000
    149       6.4195      0.00000
    150       6.4996      0.00000
```

The mean potential at the atoms differs from the perfect cell's so that −0.006 eV is added to each, and the perfect cell's highest filled level, 0.634 eV, is taken away. The shares are from VASP's projections on the atoms.

| Spin | Band | Level (eV) | Filling | Atoms spanned | Largest shares |
|---|---|---|---|---|---|
| up | 145 | 0.28 | 1.00 | 5 | N94 34%, H13 27%, N87 7% |
| up | 146 | 4.59 | 0.00 | 27.8 | N86 8%, N85 8%, N90 6% |
| down | 144 | −0.05 | 1.00 | 11.1 | N92 20%, N86 14%, O116 9% |
| down | 145 | 2.53 | 0.00 | 4.8 | H13 34%, N94 29%, N93 7% |

E_defect − E_perfect = −633.8520 − (−636.8939) = 3.042 eV.

With the second sampling of k the same atoms gave this.

```
   1 F= -.63402563E+03 E0= -.63402563E+03  d E =-.745054E-15  mag=     1.0000
```

There the difference is −634.0256 − (−637.0867) = 3.061 eV. The error bar is √(0.019² + 0.006²), which is rounded to 0.02 eV.

Against the pure elements, with E_F = 0, E_f = 3.042 + (−8.919) − (−5.676) = −0.20 ± 0.02 eV. It becomes −0.20 + (0.02) − (−3.32) = 3.14 eV when O-rich and −0.20 + (−0.96) − (−5.05) = 3.89 eV when O-poor. The first start shown for this charge has a formation energy lower by 0.536 eV, and that one counts.

##### Charge −1

VASP printed this energy after each step of the relaxation, in eV, and then these last iterations.

```
   1 F= -.62812959E+03 E0= -.62812959E+03  d E =-.689457E-37
   1 F= -.62871225E+03 E0= -.62871225E+03  d E =-.628712E+03
   2 F= -.62893164E+03 E0= -.62893164E+03  d E =-.628932E+03
   3 F= -.62903945E+03 E0= -.62903945E+03  d E =-.629039E+03
   4 F= -.62921091E+03 E0= -.62921091E+03  d E =-.629211E+03
   5 F= -.62946335E+03 E0= -.62946335E+03  d E =-.629463E+03
   6 F= -.62962738E+03 E0= -.62962738E+03  d E =-.629627E+03
   7 F= -.62998065E+03 E0= -.62998065E+03  d E =-.629981E+03
   8 F= -.63052008E+03 E0= -.63052008E+03  d E =-.630520E+03
   9 F= -.63075344E+03 E0= -.63075344E+03  d E =-.630753E+03
  10 F= -.63118796E+03 E0= -.63118796E+03  d E =-.631188E+03
  11 F= -.63146325E+03 E0= -.63146325E+03  d E =-.631463E+03
  12 F= -.63154900E+03 E0= -.63154900E+03  d E =-.631549E+03
  13 F= -.63172094E+03 E0= -.63172094E+03  d E =-.631721E+03
  14 F= -.63181561E+03 E0= -.63181561E+03  d E =-.631816E+03
  15 F= -.63192677E+03 E0= -.63192677E+03  d E =-.631927E+03
  16 F= -.63198359E+03 E0= -.63198359E+03  d E =-.631984E+03
  17 F= -.63203245E+03 E0= -.63203245E+03  d E =-.632032E+03
  18 F= -.63206799E+03 E0= -.63206799E+03  d E =-.632068E+03
  19 F= -.63209295E+03 E0= -.63209295E+03  d E =-.632093E+03
  20 F= -.63210735E+03 E0= -.63210735E+03  d E =-.632107E+03
  21 F= -.63212534E+03 E0= -.63212534E+03  d E =-.632125E+03
  22 F= -.63213876E+03 E0= -.63213876E+03  d E =-.632139E+03
  23 F= -.63214754E+03 E0= -.63214754E+03  d E =-.632148E+03
  24 F= -.63215435E+03 E0= -.63215435E+03  d E =-.632154E+03
  25 F= -.63215962E+03 E0= -.63215962E+03  d E =-.632160E+03
  26 F= -.63216489E+03 E0= -.63216489E+03  d E =-.632165E+03
  27 F= -.63216945E+03 E0= -.63216945E+03  d E =-.632169E+03
  28 F= -.63217598E+03 E0= -.63217598E+03  d E =-.632176E+03
  29 F= -.63218142E+03 E0= -.63218142E+03  d E =-.632181E+03
  30 F= -.63218714E+03 E0= -.63218714E+03  d E =-.632187E+03
  31 F= -.63219329E+03 E0= -.63219329E+03  d E =-.632193E+03
  32 F= -.63219719E+03 E0= -.63219719E+03  d E =-.632197E+03
  33 F= -.63220029E+03 E0= -.63220029E+03  d E =-.632200E+03
  34 F= -.63220266E+03 E0= -.63220266E+03  d E =-.632203E+03
   1 F= -.63220460E+03 E0= -.63220460E+03  d E =-.285026E-27

       N       E                     dE             d eps       ncg     rms          rms(c)
DAV:   1    -0.632240002641E+03   -0.63224E+03   -0.15745E+00   336   0.374E+00    0.110E+00
DAV:   2    -0.632217056258E+03    0.22946E-01   -0.84058E-02   336   0.840E-01    0.602E-01
DAV:   3    -0.632204095181E+03    0.12961E-01   -0.39949E-02   344   0.671E-01    0.156E-01
DAV:   4    -0.632204779524E+03   -0.68434E-03   -0.14348E-02   352   0.342E-01    0.153E-01
DAV:   5    -0.632204603260E+03    0.17626E-03   -0.13399E-03   344   0.120E-01
   1 F= -.63220460E+03 E0= -.63220460E+03  d E =-.285026E-27

  free  energy   TOTEN  =      -632.20460326 eV
  energy  without entropy=     -632.20460326  energy(sigma->0) =     -632.20460326
```

It has 2 electrons more than the nominal charges would give. It started from the perfect crystal's positions, slightly shaken. In 36 steps F fell by 4.08 eV, E0 ended at −632.2046 eV, and the largest force ended at 0.095 eV/Å. Its electrons are even in number, and this run had no unpaired spins. The relaxation and the second sampling of k took 20 min of wall time on 16 CPU cores.

Its atoms are H 1 to 24, Li 25 to 84, N 85 to 95 and O 96 to 120. These are the relaxed atoms nearest to the defect, and any others that moved far.

| Atom | From the defect (Å) | Offset x, y, z (Å) | Moved (Å) |
|---|---|---|---|
| O108 (the defect's) | 0.00 | 0.00 0.00 0.00 | 0.73 |
| H19 | 0.98 | −0.32 −0.69 −0.61 | 1.71 |
| Li69 | 1.87 | −1.25 1.20 −0.68 | 0.15 |
| Li36 | 1.89 | 0.81 −0.75 1.54 | 0.53 |
| Li26 | 1.92 | 1.10 1.37 −0.76 | 0.14 |
| Li49 | 1.96 | 1.51 −0.95 −0.82 | 0.36 |
| H5 | 2.25 | −1.56 −1.43 0.76 | 0.38 |
| H13 | 2.80 | 0.15 0.36 2.77 | 1.65 |
| O120 | 2.84 | 0.14 −2.11 −1.89 | 0.04 |
| H21 | 2.89 | −1.66 2.06 1.15 | 0.29 |
| O103 | 3.04 | 2.30 0.34 −1.96 | 0.11 |
| O116 | 3.09 | −2.41 0.33 −1.90 | 0.07 |
| Li70 | 3.11 | −1.15 −0.89 −2.75 | 0.12 |
| N95 | 3.11 | 2.25 −2.06 0.62 | 0.07 |
| H3 | 3.15 | 1.46 2.57 1.08 | 0.39 |
| H10 | 3.44 | 1.79 0.56 2.89 | 0.50 |
| H18 | 3.51 | 0.03 1.95 2.92 | 0.64 |
| H23 | 3.58 | 1.87 −2.81 1.21 | 0.30 |
| H16 | 4.59 | 0.17 3.55 2.89 | 0.60 |

VASP's levels round the last filled one were these, in eV.

```
 k-point     1 :       0.2300   -0.3130    0.4170
  band No.  band energies     occupation
    140       0.2382      2.00000
    141       0.3179      2.00000
    142       0.3748      2.00000
    143       0.4248      2.00000
    144       0.5086      2.00000
    145       1.1811      2.00000
    146       5.4423      0.00000
    147       6.1814      0.00000
    148       6.3607      0.00000
    149       6.5266      0.00000
    150       6.5823      0.00000
    151       6.6730      0.00000
```

The mean potential at the atoms differs from the perfect cell's so that −0.048 eV is added to each, and the perfect cell's highest filled level, 0.634 eV, is taken away. The shares are from VASP's projections on the atoms.

| Band | Level (eV) | Filling | Atoms spanned | Largest shares |
|---|---|---|---|---|
| 145 | 0.50 | 1.00 | 5.7 | H13 37%, N94 11%, N91 9% |
| 146 | 4.76 | 0.00 | 27.8 | N85 9%, N86 7%, N88 7% |

VASP's potentials at the atoms were these, in eV.

```
       1 -39.2059       2 -39.6756       3 -39.0951       4 -39.6885       5 -39.0300
       6 -39.6757       7 -39.2096       8 -39.4825       9 -39.2447      10 -39.0514
      11 -39.2437      12 -39.6205      13 -33.5458      14 -39.7328      15 -39.2987
      16 -39.3250      17 -39.2412      18 -38.6649      19 -39.3633      20 -38.7944
      21 -39.1163      22 -39.4408      23 -39.1813      24 -39.4809      25 -28.3820
      26 -27.6060      27 -27.8404      28 -28.3549      29 -28.1728      30 -27.6548
      31 -28.2411      32 -28.6375      33 -28.1056      34 -28.1048      35 -28.3322
      36 -28.4122      37 -27.7940      38 -28.3476      39 -27.9872      40 -27.7708
      41 -28.3376      42 -29.0230      43 -28.0162      44 -28.2229      45 -28.3752
      46 -27.7862      47 -27.7398      48 -28.2235      49 -27.6903      50 -27.6279
      51 -28.3041      52 -28.5682      53 -28.0484      54 -28.0517      55 -28.2108
      56 -27.6489      57 -27.9116      58 -28.2802      59 -27.9910      60 -27.6130
      61 -28.2850      62 -28.4247      63 -28.1179      64 -28.0835      65 -28.4826
      66 -28.3389      67 -27.8976      68 -28.2905      69 -27.8821      70 -27.9764
      71 -28.3128      72 -28.5115      73 -27.9783      74 -28.1092      75 -28.6332
      76 -27.7163      77 -27.6122      78 -28.2123      79 -27.7260      80 -27.6636
      81 -28.2751      82 -28.3670      83 -28.1191      84 -28.0425      85 -69.0722
      86 -68.5964      87 -68.7241      88 -68.6175      89 -69.1448      90 -68.5915
      91 -68.4916      92 -68.6144      93 -68.7480      94 -69.0045      95 -68.6474
      96 -75.4269      97 -75.7102      98 -75.8435      99 -75.2589     100 -75.4086
     101 -75.6669     102 -75.8697     103 -74.9745     104 -75.3772     105 -75.6707
     106 -75.9016     107 -74.9526     108 -76.3688     109 -75.4476     110 -75.6618
     111 -75.8158     112 -75.1868     113 -75.3703     114 -75.6466     115 -75.7540
     116 -74.9092     117 -75.3975     118 -75.6916     119 -75.7643     120 -75.1338
```

The point-charge model gives +0.235 eV for the images. Beyond 3.68 Å the 90 far atoms' potentials differ from the model's by −0.111 V, with a scatter of 0.301 V. So E_corr = 0.235 − (−1)(−0.111) = +0.124 eV.

E_defect − E_perfect = −632.2046 − (−636.8939) = 4.689 eV.

With the second sampling of k the same atoms gave this.

```
   1 F= -.63233371E+03 E0= -.63233371E+03  d E =-.999425E-26
```

There the difference is −632.3337 − (−637.0867) = 4.753 eV. The error bar is √(0.064² + 0.301² + 0.007²), which is rounded to 0.31 eV.

Against the pure elements, with E_F = 0, E_f = 4.689 + (0.124) + (−8.919) − (−5.676) + (−1)(−0.054) = 1.62 ± 0.31 eV. It becomes 1.62 + (0.02) − (−3.32) = 4.96 eV when O-rich and 1.62 + (−0.96) − (−5.05) = 5.72 eV when O-poor.

##### Charge −1, another start, from the atoms of charge 0

VASP printed this energy after each step of the relaxation, in eV, and then these last iterations.

```
   1 F= -.62940525E+03 E0= -.62940525E+03  d E =-.988676E-33
   1 F= -.62957593E+03 E0= -.62957593E+03  d E =-.629576E+03
   2 F= -.62962594E+03 E0= -.62962594E+03  d E =-.629626E+03
   3 F= -.62963397E+03 E0= -.62963397E+03  d E =-.629634E+03
   4 F= -.62964519E+03 E0= -.62964519E+03  d E =-.629645E+03
   5 F= -.62964777E+03 E0= -.62964777E+03  d E =-.629648E+03
   6 F= -.62965441E+03 E0= -.62965441E+03  d E =-.629654E+03
   7 F= -.62965832E+03 E0= -.62965832E+03  d E =-.629658E+03
   8 F= -.62966424E+03 E0= -.62966424E+03  d E =-.629664E+03
   9 F= -.62966779E+03 E0= -.62966779E+03  d E =-.629668E+03
  10 F= -.62967299E+03 E0= -.62967299E+03  d E =-.629673E+03
  11 F= -.62967484E+03 E0= -.62967484E+03  d E =-.629675E+03
  12 F= -.62967848E+03 E0= -.62967848E+03  d E =-.629678E+03
  13 F= -.62968069E+03 E0= -.62968069E+03  d E =-.629681E+03
  14 F= -.62968219E+03 E0= -.62968219E+03  d E =-.629682E+03
  15 F= -.62968324E+03 E0= -.62968324E+03  d E =-.629683E+03
  16 F= -.62968412E+03 E0= -.62968412E+03  d E =-.629684E+03
  17 F= -.62968477E+03 E0= -.62968477E+03  d E =-.629685E+03
  18 F= -.62968523E+03 E0= -.62968523E+03  d E =-.629685E+03
   1 F= -.62968558E+03 E0= -.62968558E+03  d E =-.155005E-26

       N       E                     dE             d eps       ncg     rms          rms(c)
DAV:   1    -0.629694470670E+03   -0.62969E+03   -0.45765E-01   336   0.204E+00    0.578E-01
DAV:   2    -0.629688973614E+03    0.54971E-02   -0.24502E-02   352   0.451E-01    0.325E-01
DAV:   3    -0.629685499928E+03    0.34737E-02   -0.95907E-03   352   0.335E-01    0.874E-02
DAV:   4    -0.629685640097E+03   -0.14017E-03   -0.38854E-03   352   0.182E-01    0.790E-02
DAV:   5    -0.629685576275E+03    0.63822E-04   -0.35442E-04   192   0.622E-02
   1 F= -.62968558E+03 E0= -.62968558E+03  d E =-.155005E-26

  free  energy   TOTEN  =      -629.68557628 eV
  energy  without entropy=     -629.68557628  energy(sigma->0) =     -629.68557628
```

It has 2 electrons more than the nominal charges would give. It started from an earlier relaxed structure of charge 0, whose atoms had ended in other places. In 20 steps F fell by 0.28 eV, E0 ended at −629.6856 eV, and the largest force ended at 0.023 eV/Å. Its electrons are even in number, and this run had no unpaired spins. The relaxation and the second sampling of k took 8 min of wall time on 16 CPU cores.

Its atoms are H 1 to 24, Li 25 to 84, N 85 to 95 and O 96 to 120. These are the relaxed atoms nearest to the defect, and any others that moved far.

| Atom | From the defect (Å) | Offset x, y, z (Å) | Moved (Å) |
|---|---|---|---|
| O108 (the defect's) | 0.00 | 0.00 0.00 0.00 | 0.51 |
| H19 | 1.02 | 0.12 0.68 0.75 | 1.25 |
| Li69 | 1.84 | −1.59 0.71 −0.61 | 0.85 |
| Li49 | 1.89 | 1.20 −0.98 −1.07 | 0.20 |
| Li26 | 1.97 | 0.88 1.36 −1.13 | 0.30 |
| Li36 | 1.98 | 0.99 −0.99 1.40 | 0.29 |
| H5 | 2.16 | −1.64 −1.36 0.39 | 0.44 |
| H13 | 2.77 | 1.54 2.16 0.80 | 1.72 |
| H21 | 2.94 | −1.51 2.42 0.71 | 0.16 |
| H20 | 2.96 | −1.48 0.33 2.54 | 0.18 |
| Li29 | 3.08 | −0.95 −2.81 −0.83 | 0.33 |
| O120 | 3.09 | 0.10 −2.13 −2.23 | 0.10 |
| N95 | 3.12 | 2.26 −2.14 0.24 | 0.16 |
| H2 | 3.14 | −0.83 −1.71 2.50 | 0.08 |
| H10 | 3.17 | 1.69 0.76 2.57 | 0.35 |
| H18 | 3.31 | −0.06 2.05 2.60 | 0.60 |
| H15 | 4.15 | −3.06 2.66 0.87 | 0.31 |
| H3 | 4.35 | 2.22 3.66 0.73 | 0.98 |
| H16 | 4.49 | 0.16 3.56 2.73 | 0.58 |

VASP's levels round the last filled one were these, in eV.

```
 k-point     1 :       0.2300   -0.3130    0.4170
  band No.  band energies     occupation
    140       0.2564      2.00000
    141       0.3032      2.00000
    142       0.3195      2.00000
    143       0.4190      2.00000
    144       0.5022      2.00000
    145       4.4914      2.00000
    146       5.5205      0.00000
    147       6.0672      0.00000
    148       6.3197      0.00000
    149       6.3949      0.00000
    150       6.4587      0.00000
    151       6.6515      0.00000
```

The mean potential at the atoms differs from the perfect cell's so that −0.026 eV is added to each, and the perfect cell's highest filled level, 0.634 eV, is taken away. The shares are from VASP's projections on the atoms.

| Band | Level (eV) | Filling | Atoms spanned | Largest shares |
|---|---|---|---|---|
| 145 | 3.83 | 1.00 | 17.3 | O108 14%, N86 11%, N91 9% |
| 146 | 4.86 | 0.00 | 22.5 | N85 10%, N86 8%, N92 7% |

VASP's potentials at the atoms were these, in eV.

```
       1 -39.1738       2 -39.6892       3 -40.3079       4 -39.6655       5 -38.7615
       6 -39.6094       7 -39.1516       8 -39.4036       9 -40.2453      10 -38.6252
      11 -39.1006      12 -39.7324      13 -38.7960      14 -39.7193      15 -38.9567
      16 -39.1285      17 -39.0376      18 -38.0931      19 -38.0981      20 -39.0855
      21 -38.5513      22 -39.5127      23 -38.8246      24 -39.5166      25 -28.5900
      26 -28.0049      27 -27.6530      28 -28.3684      29 -28.0239      30 -27.4534
      31 -28.2452      32 -28.4077      33 -28.0576      34 -28.0205      35 -28.4572
      36 -28.5150      37 -27.7778      38 -28.3379      39 -28.1435      40 -27.8370
      41 -28.3542      42 -28.9568      43 -27.9032      44 -28.1160      45 -28.4641
      46 -27.9549      47 -27.5483      48 -28.2670      49 -27.3120      50 -27.5427
      51 -28.3129      52 -28.6205      53 -28.0124      54 -28.0129      55 -28.2775
      56 -27.6102      57 -27.6487      58 -28.3018      59 -27.9255      60 -27.5376
      61 -28.3167      62 -28.5558      63 -28.0767      64 -27.9764      65 -28.3513
      66 -28.4622      67 -27.8228      68 -28.3500      69 -27.7888      70 -27.9052
      71 -28.3402      72 -28.6661      73 -27.8963      74 -28.0691      75 -28.4001
      76 -27.6513      77 -27.4694      78 -28.2296      79 -27.6522      80 -27.3983
      81 -28.3149      82 -28.4314      83 -28.0882      84 -28.0032      85 -69.0925
      86 -70.6086      87 -68.7128      88 -68.6591      89 -69.2212      90 -68.5160
      91 -68.2801      92 -68.3286      93 -68.9872      94 -69.1792      95 -68.4458
      96 -75.3881      97 -75.6838      98 -75.8596      99 -75.1668     100 -75.2699
     101 -75.6573     102 -75.9141     103 -74.9497     104 -75.2751     105 -75.6847
     106 -75.9717     107 -74.9733     108 -76.0769     109 -75.3231     110 -75.6552
     111 -75.8772     112 -75.0113     113 -75.3248     114 -75.6608     115 -75.8479
     116 -74.8905     117 -75.3178     118 -75.6830     119 -75.8498     120 -74.7977
```

N86, 3.6 Å away, lies 2.4 V from the far atoms' median. So the alignment leaves out H3 and H9. H18, 3.3 Å away, lies 1.6 V from the far atoms' median. So the alignment leaves out N91.

The point-charge model gives +0.235 eV for the images. Beyond 3.68 Å the 90 remaining far atoms' potentials differ from the model's by −0.113 V, with a scatter of 0.249 V. So E_corr = 0.235 − (−1)(−0.113) = +0.122 eV.

E_defect − E_perfect = −629.6856 − (−636.8939) = 7.208 eV.

With the second sampling of k the same atoms gave this.

```
   1 F= -.62952363E+03 E0= -.62952363E+03  d E =-.972720E-25
```

There the difference is −629.5236 − (−637.0867) = 7.563 eV. The error bar is √(0.355² + 0.249² + 0.003²), which is rounded to 0.44 eV.

Against the pure elements, with E_F = 0, E_f = 7.208 + (0.122) + (−8.919) − (−5.676) + (−1)(−0.054) = 4.14 ± 0.44 eV. It becomes 4.14 + (0.02) − (−3.32) = 7.48 eV when O-rich and 4.14 + (−0.96) − (−5.05) = 8.24 eV when O-poor. The first start shown for this charge has a formation energy lower by 2.518 eV, and that one counts.

##### Its transition levels

Its lowest states cross where E_F = (1.62 − (−5.07))/2 = 3.35 eV, from +1 to −1.

### Self-trapping

A carrier can trap itself in the perfect crystal, if the ions' relaxation pays for its confinement. To test that, it's added to the perfect supercell and started on one ion of the kind that makes up its band's edge, which needn't be the best site.

#### An added hole

VASP printed this energy after each step of the relaxation, in eV, and then these last iterations.

```
   1 F= -.63689167E+03 E0= -.63689156E+03  d E =-.224717E-03  mag=     0.9994
   1 F= -.63738573E+03 E0= -.63738571E+03  d E =-.637386E+03  mag=     1.0000
   2 F= -.63743170E+03 E0= -.63743169E+03  d E =-.637432E+03  mag=     1.0000
   3 F= -.63745121E+03 E0= -.63745120E+03  d E =-.637451E+03  mag=     1.0000
   4 F= -.63745676E+03 E0= -.63745675E+03  d E =-.637457E+03  mag=     1.0000
   5 F= -.63745944E+03 E0= -.63745942E+03  d E =-.637459E+03  mag=     1.0000
   6 F= -.63746213E+03 E0= -.63746212E+03  d E =-.637462E+03  mag=     1.0000
   7 F= -.63746318E+03 E0= -.63746316E+03  d E =-.637463E+03  mag=     1.0000
   8 F= -.63746469E+03 E0= -.63746467E+03  d E =-.637465E+03  mag=     1.0000
   9 F= -.63746575E+03 E0= -.63746572E+03  d E =-.637466E+03  mag=     1.0000
  10 F= -.63746638E+03 E0= -.63746634E+03  d E =-.637466E+03  mag=     1.0000
  11 F= -.63746706E+03 E0= -.63746701E+03  d E =-.637467E+03  mag=     1.0000
  12 F= -.63746765E+03 E0= -.63746758E+03  d E =-.637468E+03  mag=     1.0000
  13 F= -.63746789E+03 E0= -.63746780E+03  d E =-.637468E+03  mag=     1.0000
   1 F= -.63746812E+03 E0= -.63746802E+03  d E =-.200552E-03  mag=     1.0000

       N       E                     dE             d eps       ncg     rms          rms(c)
DAV:   1    -0.637474713455E+03   -0.63747E+03   -0.17533E-01   672   0.126E+00    0.453E-01
DAV:   2    -0.637471081729E+03    0.36317E-02   -0.30370E-02   696   0.459E-01    0.385E-01
DAV:   3    -0.637470152004E+03    0.92973E-03   -0.18076E-02   744   0.249E-01    0.450E-01
DAV:   4    -0.637468579585E+03    0.15724E-02   -0.87164E-03   680   0.200E-01    0.109E-01
DAV:   5    -0.637468162475E+03    0.41711E-03   -0.29668E-03   632   0.186E-01    0.102E-01
DAV:   6    -0.637468117617E+03    0.44858E-04   -0.13755E-03   512   0.920E-02
   1 F= -.63746812E+03 E0= -.63746802E+03  d E =-.200552E-03  mag=     1.0000

  free  energy   TOTEN  =      -637.46811762 eV
  energy  without entropy=     -637.46791706  energy(sigma->0) =     -637.46801734
```

It started from the perfect crystal's positions, with the bonds round one or two ions bent to hold the extra charge, slightly shaken. In 15 steps F fell by 0.58 eV, E0 ended at −637.4680 eV, and the largest force ended at 0.022 eV/Å. The cell's moment is 1.00 μB. The relaxation and the second sampling of k took 12 min of wall time on 16 CPU cores.

Its atoms are H 1 to 24, Li 25 to 84, N 85 to 96 and O 97 to 120. None ended more than 0.14 Å from its place in the perfect crystal.

VASP's levels round the last filled one were these, in eV.

```
 spin component 1
 k-point     1 :       0.2300   -0.3130    0.4170
  band No.  band energies     occupation
    139       0.1756      1.00000
    140       0.1874      1.00000
    141       0.1978      1.00000
    142       0.2818      1.00000
    143       0.3096      1.00000
    144       0.3368      1.00000
    145       4.9766      0.00000
    146       5.8900      0.00000
    147       6.2902      0.00000
    148       6.4407      0.00000
    149       6.5356      0.00000
    150       6.6718      0.00000
 spin component 2
 k-point     1 :       0.2300   -0.3130    0.4170
  band No.  band energies     occupation
    138       0.2188      1.00000
    139       0.2737      1.00000
    140       0.2775      1.00000
    141       0.3481      1.00000
    142       0.3665      1.00000
    143       0.4456      0.99774
    144       0.5259      0.00226
    145       4.9965      0.00000
    146       5.9115      0.00000
    147       6.3022      0.00000
    148       6.4422      0.00000
    149       6.5481      0.00000
```

The mean potential at the atoms differs from the perfect cell's so that +0.017 eV is added to each, and the perfect cell's highest filled level, 0.634 eV, is taken away. The shares are from VASP's projections on the atoms.

| Spin | Band | Level (eV) | Filling | Atoms spanned | Largest shares |
|---|---|---|---|---|---|
| up | 144 | −0.28 | 1.00 | 21.7 | O104 7%, O108 7%, O120 7% |
| up | 145 | 4.36 | 0.00 | 27 | N85 7%, N91 7%, N92 7% |
| down | 143 | −0.17 | 1.00 | 12.4 | N86 17%, N92 16%, N94 6% |
| down | 144 | −0.09 | 0.00 | 17.6 | N92 11%, N86 10%, O116 6% |

The orbital that holds the hole, or part of it, spans 17.6 atoms and lies near the valence band's edge, so the hole has gone to the band. It didn't trap itself from this one start, though another start might find a trapped state.

#### An added electron

VASP printed this energy after each step of the relaxation, in eV, and then these last iterations.

```
   1 F= -.63124155E+03 E0= -.63124155E+03  d E =-.915943E-15  mag=     1.0001
   1 F= -.63181726E+03 E0= -.63181726E+03  d E =-.631817E+03  mag=     1.0094
   2 F= -.63187543E+03 E0= -.63187543E+03  d E =-.631875E+03  mag=     0.9979
   3 F= -.63190171E+03 E0= -.63190171E+03  d E =-.631902E+03  mag=     0.9985
   4 F= -.63190911E+03 E0= -.63190911E+03  d E =-.631909E+03  mag=     0.9994
   5 F= -.63191665E+03 E0= -.63191665E+03  d E =-.631917E+03  mag=     0.9987
   6 F= -.63191998E+03 E0= -.63191998E+03  d E =-.631920E+03  mag=     0.9997
   7 F= -.63192548E+03 E0= -.63192548E+03  d E =-.631925E+03  mag=     1.0051
   8 F= -.63192865E+03 E0= -.63192865E+03  d E =-.631929E+03  mag=     1.0043
   9 F= -.63193029E+03 E0= -.63193029E+03  d E =-.631930E+03  mag=     0.9977
  10 F= -.63193152E+03 E0= -.63193152E+03  d E =-.631932E+03  mag=     0.9993
   1 F= -.63193214E+03 E0= -.63193214E+03  d E =-.286338E-11  mag=     1.0000

       N       E                     dE             d eps       ncg     rms          rms(c)
...
DAV:   4    -0.631935781209E+03    0.56864E-02   -0.20962E-02   712   0.571E-01    0.133E-01
DAV:   5    -0.631934373113E+03    0.14081E-02   -0.53922E-03   704   0.250E-01    0.809E-02
DAV:   6    -0.631932759973E+03    0.16131E-02   -0.15375E-03   624   0.188E-01    0.552E-02
DAV:   7    -0.631932047243E+03    0.71273E-03   -0.21901E-03   712   0.219E-01    0.524E-02
DAV:   8    -0.631932162072E+03   -0.11483E-03   -0.32465E-03   608   0.180E-01    0.748E-02
DAV:   9    -0.631932137211E+03    0.24860E-04   -0.29151E-04   392   0.464E-02
   1 F= -.63193214E+03 E0= -.63193214E+03  d E =-.286338E-11  mag=     1.0000

  free  energy   TOTEN  =      -631.93213721 eV
  energy  without entropy=     -631.93213721  energy(sigma->0) =     -631.93213721
```

It started from the perfect crystal's positions, with the bonds round one or two ions bent to hold the extra charge, slightly shaken. In 12 steps F fell by 0.69 eV, E0 ended at −631.9321 eV, and the largest force ended at 0.022 eV/Å. The cell's moment is 1.00 μB. The relaxation and the second sampling of k took 10 min of wall time on 16 CPU cores.

Its atoms are H 1 to 24, Li 25 to 84, N 85 to 96 and O 97 to 120. None ended more than 0.20 Å from its place in the perfect crystal.

VASP's levels round the last filled one were these, in eV.

```
 spin component 1
 k-point     1 :       0.2300   -0.3130    0.4170
  band No.  band energies     occupation
    140       0.3323      1.00000
    141       0.4297      1.00000
    142       0.4434      1.00000
    143       0.7255      1.00000
    144       0.7580      1.00000
    145       4.8763      1.00000
    146       5.7195      0.00000
    147       6.1942      0.00000
    148       6.2543      0.00000
    149       6.4438      0.00000
    150       6.5637      0.00000
    151       6.6254      0.00000
 spin component 2
 k-point     1 :       0.2300   -0.3130    0.4170
  band No.  band energies     occupation
    139       0.3110      1.00000
    140       0.3420      1.00000
    141       0.4408      1.00000
    142       0.4611      1.00000
    143       0.7522      1.00000
    144       0.7902      1.00000
    145       5.1702      0.00000
    146       6.0447      0.00000
    147       6.2110      0.00000
    148       6.4210      0.00000
    149       6.4935      0.00000
    150       6.6048      0.00000
```

The mean potential at the atoms differs from the perfect cell's so that −0.034 eV is added to each, and the perfect cell's highest filled level, 0.634 eV, is taken away. The shares are from VASP's projections on the atoms.

| Spin | Band | Level (eV) | Filling | Atoms spanned | Largest shares |
|---|---|---|---|---|---|
| up | 145 | 4.21 | 1.00 | 25.8 | N85 8%, N91 8%, N92 7% |
| up | 146 | 5.05 | 0.00 | 21.2 | N85 10%, N91 10%, N92 9% |
| down | 144 | 0.12 | 1.00 | 7 | N92 25%, N86 25%, N94 6% |
| down | 145 | 4.50 | 0.00 | 28.3 | N85 7%, N91 7%, N92 6% |

The orbital that holds the electron, or part of it, spans 25.8 atoms and lies near the conduction band's edge, so the electron has gone to the band. It didn't trap itself from this one start, though another start might find a trapped state.

### All the formation energies

| Defect | Charge | O-rich (eV) | O-poor (eV) | Error bar (eV) |
|---|---|---|---|---|
| Li vacancy | −1 | 2.31 | 3.18 | 0.07 |
| Li interstitial | +1 | −2.67 | −3.54 | 0.18 |
| Li-on-H antisite | 0 | 0.47 | −0.34 | 0.01 |
| H vacancy | 0 | 1.81 | 1.87 | 0.01 |
| H vacancy | −1 | 3.45 | 3.51 | 0.09 |
| H interstitial | +1 | −0.69 | −0.74 | 0.04 |
| H interstitial | 0 | 2.78 | 2.72 | 0.01 |
| H interstitial | −1 | 4.83 | 4.78 | 0.07 |
| H-on-Li antisite | 0 | 0.17 | 0.98 | 0.03 |
| H-on-Li antisite | −1 | 5.24 | 6.05 | 0.27 |
| H-on-Li antisite | −2 | 8.34 | 9.15 | 0.24 |
| N vacancy | +1 | −0.66 | −1.64 | 0.13 |
| N vacancy | 0 | 3.12 | 2.14 | 0.07 |
| N vacancy | −1 | 6.37 | 5.39 | 0.14 |
| N interstitial | +1 | 1.33 | 2.31 | 0.08 |
| N interstitial | 0 | 3.67 | 4.65 | 0.01 |
| N interstitial | −1 | 7.06 | 8.04 | 0.11 |
| N interstitial | −2 | 12.22 | 13.20 | 0.78 |
| N interstitial | −3 | 17.66 | 18.64 | 1.22 |
| N-on-O antisite | 0 | 2.45 | 1.69 | 0.01 |
| N-on-O antisite | −1 | 4.53 | 3.78 | 0.05 |
| O vacancy | +2 | −2.17 | −3.91 | 0.17 |
| O vacancy | +1 | 0.05 | −1.68 | 0.06 |
| O vacancy | 0 | 3.82 | 2.08 | 0.05 |
| O interstitial | 0 | 5.27 | 7.00 | 0.03 |
| O interstitial | −1 | 6.32 | 8.06 | 0.10 |
| O interstitial | −2 | 8.65 | 10.39 | 0.28 |
| O-on-N antisite | +1 | −1.73 | −0.98 | 0.11 |
| O-on-N antisite | 0 | 2.60 | 3.36 | 0.11 |
| O-on-N antisite | −1 | 4.96 | 5.72 | 0.31 |

These are for a Fermi level at the valence band's top, and each grows by its charge times the Fermi level.

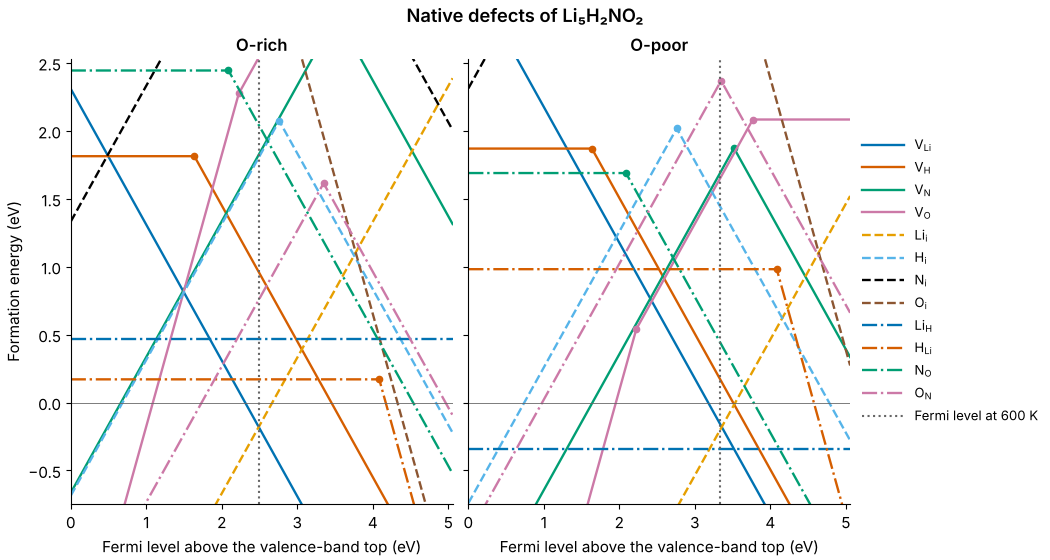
Each defect's formation energy against the Fermi level, in the lowest of the charge states that gave an energy, under O-rich and O-poor conditions. A line's slope is the charge, and a dot is a transition level. Vacancies (V) are solid, interstitials (i) dashed and antisites dash-dotted. The dotted line is the Fermi level at which the undoped crystal is neutral at 600 K. Lines above 2.5 eV or below −0.7 eV are cut off.

| Defect | Transition levels (eV above the valence band's top) |
|---|---|
| Li vacancy | −1 throughout, of the charges tried |
| Li interstitial | +1 throughout, of the charges tried |
| Li-on-H antisite | 0 throughout, of the charges tried |
| H vacancy | (0/−1) at 1.64 ± 0.08 |
| H interstitial | (+1/−1) at 2.76 ± 0.04 |
| H-on-Li antisite | (0/−2) at 4.09 ± 0.12 |
| N vacancy | (+1/−1) at 3.52 ± 0.09 |
| N interstitial | (+1/0) at 2.34 ± 0.08; (0/−1) at 3.39 ± 0.11 |
| N-on-O antisite | (0/−1) at 2.09 ± 0.05 |
| O vacancy | (+2/+1) at 2.23 ± 0.17; (+1/0) at 3.77 ± 0.05 |
| O interstitial | (0/−1) at 1.05 ± 0.09; (−1/−2) at 2.33 ± 0.30 |
| O-on-N antisite | (+1/−1) at 3.35 ± 0.16 |

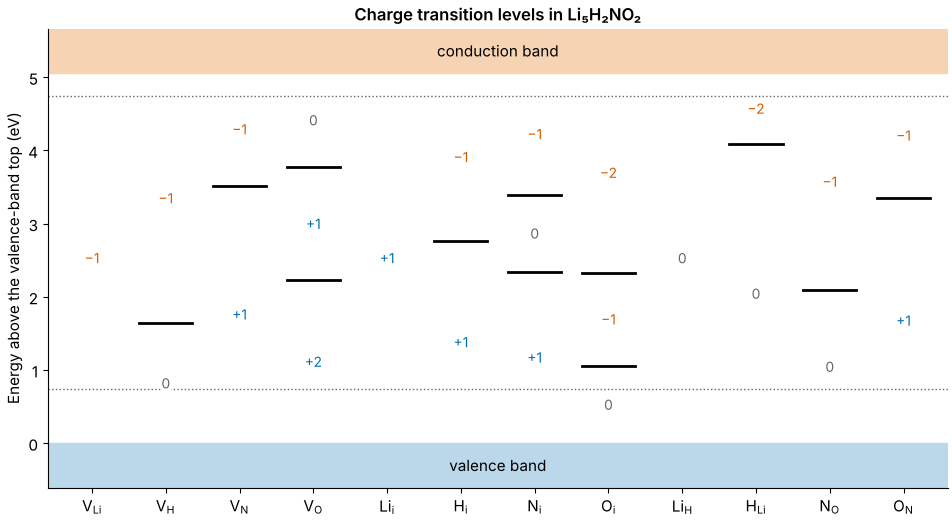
Each defect's transition levels in the gap, as black bars, with the charge that it takes for a Fermi level between them. Only some charges were tried, so a level can be missing, most of all for a dear defect. A defect without a bar keeps one of those charges across the gap, and a range too narrow for a label has none. The band edges are HSE06's, and the dotted lines are those of r²SCAN+rVV10.

### Disorder that keeps the composition

A set of defects that changes neither the composition nor the charge has an energy that depends on no chemical potential or band edge. Its members are far apart, and take the cheapest of their calculated charges that cancel, one for each kind. Where a charge gave no energy, that can force unlikely ones, and the sum is only an upper bound. In its error bar their changes with k add with their signs. A set whose energy is negative means that this ordering isn't the lowest, so the equilibrium below is only formal.

| Set | Defects | Their E_f against the pure elements (eV) | Sum (eV) | For each defect (eV) |
|---|---|---|---|---|
| Li Frenkel pair | Li vacancy at −1, Li interstitial at +1 | (3.68) + (−4.04) | −0.36 ± 0.19 | −0.18 |
| Li–H exchange | Li-on-H antisite at 0, H-on-Li antisite at 0 | (−0.43) + (1.07) | 0.64 ± 0.02 | 0.32 |
| Schottky set | 2 × H vacancy at 0, 5 × Li vacancy at −1, N vacancy at +1, 2 × O vacancy at +2 | 2 × (2.28) + 5 × (3.68) + (−0.69) + 2 × (1.14), with 10 atoms returned to the crystal at −1.439 each | 10.16 ± 0.50 | 1.02 |
| H Frenkel pair | H vacancy at −1, H interstitial at +1 | (3.92) + (−1.15) | 2.77 ± 0.10 | 1.38 |
| N–O exchange | N-on-O antisite at −1, O-on-N antisite at +1 | (7.87) + (−5.07) | 2.80 ± 0.12 | 1.40 |
| O Frenkel pair | O vacancy at +1, O interstitial at −1 | (3.37) + (3.00) | 6.37 ± 0.10 | 3.19 |
| N Frenkel pair | N vacancy at +1, N interstitial at −1 | (−0.69) + (7.09) | 6.40 ± 0.18 | 3.20 |

### A larger supercell

The error bars leave out the supercell's size, so the leading defects were relaxed again in 180 atoms, a cell with edges of 9.81, 9.86 and 14.80 Å. Only the directions in which it grew are tested. Each started from the smaller cell's displacements, with the k-point (0.230, 0.270, 0.292).

The perfect supercell's runs took 2 min of wall time on 16 CPU cores. VASP's last iterations for it, and its energy in eV, were these.

```
       N       E                     dE             d eps       ncg     rms          rms(c)
...
DAV:   5    -0.955619501821E+03    0.66264E-02   -0.11670E-01   480   0.896E-01    0.445E-01
DAV:   6    -0.955613343125E+03    0.61587E-02   -0.44358E-02   480   0.461E-01    0.193E-01
DAV:   7    -0.955611184300E+03    0.21588E-02   -0.78163E-03   608   0.320E-01    0.119E-01
DAV:   8    -0.955610430870E+03    0.75343E-03   -0.10117E-02   560   0.419E-01    0.161E-01
DAV:   9    -0.955609931666E+03    0.49920E-03   -0.39907E-03   504   0.165E-01    0.751E-02
DAV:  10    -0.955609914885E+03    0.16780E-04   -0.74422E-04   256   0.605E-02
   1 F= -.95560991E+03 E0= -.95560991E+03  d E =-.456039E-30

  free  energy   TOTEN  =      -955.60991489 eV
  energy  without entropy=     -955.60991489  energy(sigma->0) =     -955.60991489
```

It printed this electrostatic potential at each atom, as an electron's energy in eV. Its atoms are H 1 to 36, Li 37 to 126, N 127 to 144 and O 145 to 180.

```
       1 -39.2036       2 -39.9878       3 -39.2556       4 -39.9549       5 -39.1942
       6 -39.9541       7 -39.1935       8 -39.9852       9 -39.2537      10 -39.8944
      11 -39.2007      12 -39.9071      13 -39.2040      14 -39.9882      15 -39.2560
      16 -39.9545      17 -39.1930      18 -39.9556      19 -39.1944      20 -39.9853
      21 -39.2537      22 -39.8952      23 -39.2009      24 -39.9083      25 -39.2043
      26 -39.9883      27 -39.2562      28 -39.9549      29 -39.1943      30 -39.9542
      31 -39.1942      32 -39.9853      33 -39.2540      34 -39.8942      35 -39.2013
      36 -39.9069      37 -28.7154      38 -27.3936      39 -27.5898      40 -28.3090
      41 -27.8446      42 -27.3143      43 -28.2255      44 -28.6540      45 -27.8357
      46 -27.8487      47 -28.7048      48 -28.4317      49 -27.6017      50 -28.2896
      51 -27.8411      52 -27.5474      53 -28.2780      54 -29.0419      55 -27.7359
      56 -27.9274      57 -28.6372      58 -27.3873      59 -27.3214      60 -28.1952
      61 -27.5299      62 -27.3103      63 -28.2455      64 -28.6883      65 -27.8178
      66 -27.8154      67 -28.7151      68 -27.3922      69 -27.5898      70 -28.3073
      71 -27.8447      72 -27.3150      73 -28.2256      74 -28.6536      75 -27.8345
      76 -27.8482      77 -28.7065      78 -28.4306      79 -27.6011      80 -28.2906
      81 -27.8403      82 -27.5464      83 -28.2770      84 -29.0411      85 -27.7353
      86 -27.9278      87 -28.6380      88 -27.3883      89 -27.3214      90 -28.1950
      91 -27.5293      92 -27.3106      93 -28.2469      94 -28.6880      95 -27.8169
      96 -27.8145      97 -28.7140      98 -27.3924      99 -27.5894     100 -28.3083
     101 -27.8446     102 -27.3136     103 -28.2268     104 -28.6543     105 -27.8345
     106 -27.8476     107 -28.7054     108 -28.4313     109 -27.6024     110 -28.2893
     111 -27.8419     112 -27.5473     113 -28.2775     114 -29.0423     115 -27.7354
     116 -27.9285     117 -28.6367     118 -27.3870     119 -27.3205     120 -28.1964
     121 -27.5297     122 -27.3096     123 -28.2466     124 -28.6885     125 -27.8184
     126 -27.8148     127 -69.3702     128 -68.5744     129 -69.4686     130 -68.6136
     131 -69.4784     132 -68.6143     133 -69.3702     134 -68.5737     135 -69.4685
     136 -68.6140     137 -69.4783     138 -68.6140     139 -69.3699     140 -68.5741
     141 -69.4687     142 -68.6143     143 -69.4791     144 -68.6142     145 -75.1554
     146 -75.5338     147 -75.9363     148 -74.9759     149 -75.0897     150 -75.5140
     151 -75.9509     152 -74.6847     153 -75.0764     154 -75.5339     155 -75.9636
     156 -74.6812     157 -75.1549     158 -75.5333     159 -75.9366     160 -74.9759
     161 -75.0895     162 -75.5140     163 -75.9515     164 -74.6843     165 -75.0765
     166 -75.5335     167 -75.9635     168 -74.6815     169 -75.1553     170 -75.5328
     171 -75.9363     172 -74.9762     173 -75.0894     174 -75.5134     175 -75.9510
     176 -74.6841     177 -75.0767     178 -75.5333     179 -75.9637     180 -74.6816
```

#### The Li vacancy at −1

VASP's energies, step by step, were these.

```
   1 F= -.94970475E+03 E0= -.94970475E+03  d E =-.234610E-30
   1 F= -.94985341E+03 E0= -.94985341E+03  d E =-.949853E+03
   2 F= -.94991767E+03 E0= -.94991767E+03  d E =-.949918E+03
   3 F= -.94992872E+03 E0= -.94992872E+03  d E =-.949929E+03
   4 F= -.94993719E+03 E0= -.94993719E+03  d E =-.949937E+03
   5 F= -.94994012E+03 E0= -.94994012E+03  d E =-.949940E+03
   6 F= -.94994209E+03 E0= -.94994209E+03  d E =-.949942E+03
   1 F= -.94994282E+03 E0= -.94994282E+03  d E =-.713569E-19

  free  energy   TOTEN  =      -949.94282044 eV
  energy  without entropy=     -949.94282044  energy(sigma->0) =     -949.94282044
```

Its potentials at the atoms were these. Its atoms are H 1 to 36, Li 37 to 125, N 126 to 143 and O 144 to 179.

```
       1 -39.3218       2 -40.0233       3 -39.4250       4 -39.9095       5 -39.3539
       6 -39.9075       7 -39.3521       8 -40.0180       9 -39.4298      10 -39.9422
      11 -39.3219      12 -39.4332      13 -39.2577      14 -39.9493      15 -39.4447
      16 -39.9006      17 -39.3837      18 -39.8642      19 -39.2426      20 -39.5566
      21 -39.4348      22 -39.4286      23 -39.3780      24 -39.9572      25 -39.3697
      26 -39.5616      27 -39.4354      28 -39.8610      29 -39.2262      30 -39.8983
      31 -39.3787      32 -39.9469      33 -39.4323      34 -39.8388      35 -39.2398
      36 -39.8493      37 -28.6642      38 -27.6098      39 -27.7922      40 -28.3211
      41 -28.0394      42 -27.5088      43 -28.0502      44 -28.5830      45 -27.9504
      46 -27.9905      47 -28.6520      48 -28.5984      49 -27.8118      50 -28.2972
      51 -28.0257      52 -27.7383      53 -28.3215      54 -28.9522      55 -27.8464
      56 -28.0700      57 -28.4233      58 -27.6020      59 -27.5362      60 -27.9902
      61 -27.7624      62 -27.5280      63 -28.0788      64 -28.3310      65 -27.9455
      66 -27.9213      67 -28.6883      68 -27.6110      69 -27.7875      70 -28.3142
      71 -28.0556      72 -27.5315      73 -27.9772      74 -28.3061      75 -27.9559
      76 -27.9176      77 -28.4890      78 -28.3649      79 -27.8070      80 -28.0933
      81 -28.0355      82 -27.7717      83 -28.3168      84 -28.9550      85 -27.8584
      86 -28.0275      87 -28.5838      88 -27.6177      89 -27.5141      90 -28.2847
      91 -27.7007      92 -27.5392      93 -28.3189      94 -28.6148      95 -27.9468
      96 -27.9929      97 -28.4916      98 -27.5869      99 -27.7906     100 -28.1185
     101 -28.0183     102 -27.5308     103 -28.2965     104 -28.3427     105 -27.9718
     106 -27.9503     107 -28.6836     108 -28.3613     109 -27.8059     110 -28.2976
     111 -28.0546     112 -27.7739     113 -28.0054     114 -27.8579     115 -28.0052
     116 -28.4119     117 -27.5458     118 -27.5229     119 -27.9903     120 -27.7168
     121 -27.4703     122 -28.0051     123 -28.3764     124 -27.8372     125 -27.9248
     126 -69.2344     127 -68.7377     128 -69.4863     129 -68.7305     130 -68.9714
     131 -68.7346     132 -69.2804     133 -68.7495     134 -68.9624     135 -68.6587
     136 -69.4970     137 -68.7971     138 -69.2792     139 -68.7263     140 -69.3781
     141 -68.7903     142 -69.3832     143 -68.6453     144 -75.3208     145 -75.5636
     146 -75.8050     147 -75.1897     148 -75.2571     149 -75.6203     150 -75.7791
     151 -74.9016     152 -75.2591     153 -75.6409     154 -75.8011     155 -74.8915
     156 -75.3299     157 -75.5480     158 -75.8001     159 -75.1878     160 -75.2537
     161 -75.4019     162 -75.4118     163 -74.8930     164 -75.2501     165 -75.5480
     166 -75.9625     167 -74.9120     168 -75.2888     169 -75.5568     170 -75.8402
     171 -75.1687     172 -75.2527     173 -75.5284     174 -75.9529     175 -74.9009
     176 -75.2028     177 -75.4305     178 -75.4239     179 -74.8766
```

The difference from the perfect cell is −949.9428 − (−955.6099) = 5.667 eV, and E_corr = 0.231 − (−1)(0.039) = +0.270 eV. So the formation energy changes by (5.937) − (5.945) = −0.01 eV. The relaxation took 8 min of wall time on 16 CPU cores.

#### The Li interstitial at +1

VASP's energies, step by step, were these.

```
   1 F= -.96106569E+03 E0= -.96106569E+03  d E =-.178827E-16
   1 F= -.96178300E+03 E0= -.96178300E+03  d E =-.961783E+03
   2 F= -.96200391E+03 E0= -.96200391E+03  d E =-.962004E+03
   3 F= -.96204331E+03 E0= -.96204331E+03  d E =-.962043E+03
   4 F= -.96207835E+03 E0= -.96207835E+03  d E =-.962078E+03
   5 F= -.96209340E+03 E0= -.96209340E+03  d E =-.962093E+03
   6 F= -.96210624E+03 E0= -.96210624E+03  d E =-.962106E+03
   7 F= -.96211210E+03 E0= -.96211210E+03  d E =-.962112E+03
   8 F= -.96211637E+03 E0= -.96211637E+03  d E =-.962116E+03
   9 F= -.96211999E+03 E0= -.96211999E+03  d E =-.962120E+03
  10 F= -.96212155E+03 E0= -.96212155E+03  d E =-.962122E+03
  11 F= -.96212302E+03 E0= -.96212302E+03  d E =-.962123E+03
  12 F= -.96212407E+03 E0= -.96212407E+03  d E =-.962124E+03
  13 F= -.96212512E+03 E0= -.96212512E+03  d E =-.962125E+03
  14 F= -.96212545E+03 E0= -.96212545E+03  d E =-.962125E+03
   1 F= -.96212601E+03 E0= -.96212601E+03  d E =-.185942E-18

  free  energy   TOTEN  =      -962.12601470 eV
  energy  without entropy=     -962.12601470  energy(sigma->0) =     -962.12601470
```

Its potentials at the atoms were these. Its atoms are H 1 to 36, Li 37 to 127, N 128 to 145 and O 146 to 181.

```
       1 -39.1738       2 -40.0222       3 -39.2826       4 -39.7745       5 -39.5803
       6 -39.7832       7 -39.1547       8 -39.8524       9 -39.2836      10 -39.7850
      11 -39.4228      12 -39.7872      13 -39.2226      14 -39.8089      15 -39.2776
      16 -39.7411      17 -39.2753      18 -39.7434      19 -39.2771      20 -39.8066
      21 -39.3065      22 -39.7062      23 -39.2233      24 -39.8028      25 -39.4203
      26 -39.8474      27 -39.3091      28 -39.7912      29 -39.1539      30 -39.7814
      31 -39.5909      32 -40.0185      33 -39.2745      34 -39.7900      35 -39.1765
      36 -39.7169      37 -28.5391      38 -27.6421      39 -27.5650      40 -28.1280
      41 -28.0179      42 -27.4896      43 -28.0247      44 -28.4806      45 -27.7725
      46 -27.7200      47 -28.5358      48 -28.5046      49 -27.5704      50 -28.0869
      51 -27.9130      52 -27.4909      53 -28.1323      54 -28.8669      55 -27.6451
      56 -27.8194      57 -28.4516      58 -27.6358      59 -27.5096      60 -28.0137
      61 -27.8060      62 -27.4885      63 -28.0826      64 -28.4878      65 -27.7608
      66 -27.6962      67 -28.4841      68 -27.4711      69 -27.7337      70 -28.1102
      71 -27.8458      72 -27.2491      73 -28.0346      74 -28.4544      75 -27.7459
      76 -27.8029      77 -28.4798      78 -28.3284      79 -27.5690      80 -28.1161
      81 -27.8411      82 -27.4924      83 -28.0899      84 -28.8221      85 -27.6511
      86 -27.7712      87 -28.4524      88 -27.7381      89 -27.2368      90 -28.0014
      91 -27.5132      92 -27.5975      93 -28.0630      94 -28.4766      95 -27.7345
      96 -27.7316      97 -28.5412      98 -27.7452      99 -27.5614     100 -28.1088
     101 -27.9148     102 -27.5992     103 -28.0908     104 -28.4430     105 -27.7465
     106 -27.7477     107 -28.5305     108 -28.5087     109 -27.7483     110 -28.0922
     111 -28.0209     112 -28.3055     113 -28.0841     114 -28.8210     115 -27.7544
     116 -27.8220     117 -28.3953     118 -27.4693     119 -27.5145     120 -28.0150
     121 -27.8094     122 -27.2475     123 -28.0481     124 -28.4789     125 -27.7380
     126 -27.7717     127 -27.7827     128 -69.2008     129 -68.7100     130 -69.3356
     131 -68.5859     132 -69.3352     133 -68.9889     134 -69.1695     135 -68.6468
     136 -69.2742     137 -68.6902     138 -69.4015     139 -68.6916     140 -69.2050
     141 -68.6464     142 -69.3921     143 -68.9906     144 -69.2822     145 -68.5860
     146 -75.1290     147 -75.3753     148 -75.7531     149 -75.1030     150 -75.1745
     151 -75.3878     152 -75.7411     153 -74.8372     154 -75.1692     155 -75.3859
     156 -75.7862     157 -74.8366     158 -75.1255     159 -75.3712     160 -75.7300
     161 -75.0813     162 -74.9978     163 -75.3513     164 -75.7444     165 -74.6666
     166 -75.0623     167 -75.3834     168 -75.7555     169 -75.1776     170 -75.1244
     171 -75.4006     172 -75.7262     173 -75.1046     174 -75.0707     175 -75.3635
     176 -75.7794     177 -75.1827     178 -74.9953     179 -75.3810     180 -75.7519
     181 -74.6655
```

The difference from the perfect cell is −962.1260 − (−955.6099) = −6.516 eV, and E_corr = 0.231 − (+1)(−0.012) = +0.243 eV. So the formation energy changes by (−6.273) − (−6.304) = +0.03 eV. The relaxation took 13 min of wall time on 16 CPU cores.

#### The Li-on-H antisite at 0

VASP's energies, step by step, were these.

```
   1 F= -.95462150E+03 E0= -.95462150E+03  d E =-.791904E-13
   1 F= -.95482800E+03 E0= -.95482800E+03  d E =-.954828E+03
   2 F= -.95490150E+03 E0= -.95490150E+03  d E =-.954901E+03
   3 F= -.95492799E+03 E0= -.95492799E+03  d E =-.954928E+03
   4 F= -.95494357E+03 E0= -.95494357E+03  d E =-.954944E+03
   5 F= -.95495563E+03 E0= -.95495563E+03  d E =-.954956E+03
   6 F= -.95496391E+03 E0= -.95496391E+03  d E =-.954964E+03
   7 F= -.95497157E+03 E0= -.95497157E+03  d E =-.954972E+03
   8 F= -.95497750E+03 E0= -.95497750E+03  d E =-.954978E+03
   9 F= -.95498340E+03 E0= -.95498340E+03  d E =-.954983E+03
  10 F= -.95498763E+03 E0= -.95498763E+03  d E =-.954988E+03
  11 F= -.95498997E+03 E0= -.95498997E+03  d E =-.954990E+03
  12 F= -.95499178E+03 E0= -.95499178E+03  d E =-.954992E+03
  13 F= -.95499357E+03 E0= -.95499357E+03  d E =-.954994E+03
  14 F= -.95499493E+03 E0= -.95499493E+03  d E =-.954995E+03
  15 F= -.95499598E+03 E0= -.95499598E+03  d E =-.954996E+03
  16 F= -.95499672E+03 E0= -.95499672E+03  d E =-.954997E+03
   1 F= -.95499759E+03 E0= -.95499759E+03  d E =-.648158E-16

  free  energy   TOTEN  =      -954.99759499 eV
  energy  without entropy=     -954.99759499  energy(sigma->0) =     -954.99759499
```

The difference from the perfect cell is −954.9976 − (−955.6099) = 0.612 eV. So the formation energy changes by (0.612) − (0.657) = −0.04 eV. The relaxation took 8 min of wall time on 16 CPU cores.

The tables and diagrams keep the smaller cell's energies, so that all the defects are treated alike.

### Equilibrium

A charge state's concentration is its sites per cm³ times exp(−E_f/kT), held below the number of sites, which a defect's charges share, and the Fermi level is where all charges cancel. Different defects don't compete for a site. Only the chosen site and its equivalents are counted. The entropy of vibrations and of spins is left out, as are clusters of defects. Free carriers follow Boltzmann's statistics in one parabolic valley, whose mass comes from the curvatures along x, y and z at the band's very edge. Those are taken from the calculation that relaxed the crystal. In a band this undercounts the states, and so the carriers, if there are several valleys, other bands near the edge, or a heavy direction between the axes. For holes the inverse masses along x, y and z are 0.420, 0.304 and 0.021, so the mass is (1² × 2.38 × 3.29 × 47.62)^(1/3) = 7.20, where the first factor is the edge's degeneracy. For electrons the inverse masses along x, y and z are 1.449, 1.606 and 0.241, so the mass is (1² × 0.69 × 0.62 × 4.15)^(1/3) = 1.21, where the first factor is the edge's degeneracy. A band then offers 2(2πmkT/h²)^(3/2) states, which at 600 K is 1.4×10²¹ cm⁻³ for holes and 9.5×10¹⁹ cm⁻³ for electrons. The temperatures are chosen to show the trend, and aren't a recipe for growth. The crystal may not survive the higher ones.

#### O-rich

|  | 450 K | 600 K | 750 K | 900 K | E_f at 600 K (eV) |
|---|---|---|---|---|---|
| Fermi level (eV) | 2.49 | 2.49 | 2.49 | 2.49 |  |
| Li vacancy at −1 (cm⁻³) | 2.1×10²¹ | 2.1×10²¹ | 2.0×10²¹ | 2.0×10²¹ | −0.18 |
| Li interstitial at +1 (cm⁻³) | 2.1×10²¹ | 2.1×10²¹ | 2.0×10²¹ | 2.0×10²¹ | −0.18 |
| H-on-Li antisite at 0 (cm⁻³) | 2.6×10¹⁹ | 7.6×10¹⁹ | 1.4×10²⁰ | 2.1×10²⁰ | 0.17 |
| Li-on-H antisite at 0 (cm⁻³) | 1.2×10¹⁶ | 2.5×10¹⁷ | 1.6×10¹⁸ | 5.2×10¹⁸ | 0.47 |
| O-on-N antisite at +1 (cm⁻³) | 7.3×10¹² | 9.6×10¹⁴ | 1.8×10¹⁶ | 1.3×10¹⁷ | 0.76 |
| H vacancy at −1 (cm⁻³) | 3.6×10¹⁰ | 1.8×10¹³ | 7.4×10¹⁴ | 8.8×10¹⁵ | 0.96 |
| H interstitial at +1 (cm⁻³) | 1.3×10¹ | 1.5×10⁶ | 1.6×10⁹ | 1.7×10¹¹ | 1.80 |
| H vacancy at 0 (cm⁻³) | 1.0×10¹ | 1.2×10⁶ | 1.4×10⁹ | 1.5×10¹¹ | 1.81 |
| N vacancy at +1 (cm⁻³) | 7.9×10⁰ | 1.0×10⁶ | 1.2×10⁹ | 1.3×10¹¹ | 1.82 |
| N-on-O antisite at −1 (cm⁻³) | under 1 | 1.4×10⁴ | 3.9×10⁷ | 7.7×10⁹ | 2.04 |
| H interstitial at −1 (cm⁻³) | under 1 | 4.3×10¹ | 3.7×10⁵ | 1.6×10⁸ | 2.35 |
| N-on-O antisite at 0 (cm⁻³) | under 1 | 6.2×10⁰ | 8.0×10⁴ | 4.4×10⁷ | 2.45 |
| O-on-N antisite at −1 (cm⁻³) | under 1 | 3.5×10⁰ | 5.1×10⁴ | 3.0×10⁷ | 2.47 |
| O vacancy at +1 (cm⁻³) | under 1 | under 1 | 1.8×10⁴ | 1.3×10⁷ | 2.54 |
| Free holes (cm⁻³) | under 1 | 1.7×10⁰ | 3.6×10⁴ | 2.9×10⁷ |  |
| Free electrons (cm⁻³) | under 1 | under 1 | 7.3×10² | 7.3×10⁵ |  |
| Fermi level after cooling to 300 K (eV) | 2.21 | 2.06 | 1.98 | 1.92 |  |
| Free holes after cooling (cm⁻³) | under 1 | under 1 | under 1 | under 1 |  |
| Free electrons after cooling (cm⁻³) | under 1 | under 1 | under 1 | under 1 |  |

The neutrality was solved again 300 times, with each formation energy drawn independently from its error bar. The middle 68% of those put the Fermi level at 600 K at 2.38 to 2.60 eV and the Li vacancy at −1 at 1.8×10²¹ to 2.1×10²¹ cm⁻³, and after cooling gave under 1 free holes and under 1 free electrons per cm³.

When O-rich, the Li vacancy at −1 fills 97% of the sites equivalent to its own at 600 K, which is beyond the dilute limit, so the figures only show that such disorder is easy.

#### O-poor

|  | 450 K | 600 K | 750 K | 900 K | E_f at 600 K (eV) |
|---|---|---|---|---|---|
| Fermi level (eV) | 3.33 | 3.33 | 3.32 | 3.32 |  |
| Li-on-H antisite at 0 (cm⁻³) | 2.1×10²¹ | 2.1×10²¹ | 2.1×10²¹ | 2.1×10²¹ | −0.34 |
| Li interstitial at +1 (cm⁻³) | 2.1×10²¹ | 2.1×10²¹ | 2.1×10²¹ | 2.0×10²¹ | −0.21 |
| Li vacancy at −1 (cm⁻³) | 2.1×10²¹ | 2.0×10²¹ | 1.9×10²¹ | 1.8×10²¹ | −0.15 |
| H vacancy at −1 (cm⁻³) | 2.5×10¹⁹ | 6.7×10¹⁹ | 1.2×10²⁰ | 1.7×10²⁰ | 0.18 |
| N-on-O antisite at −1 (cm⁻³) | 2.3×10¹⁶ | 3.7×10¹⁷ | 1.9×10¹⁸ | 5.7×10¹⁸ | 0.45 |
| H-on-Li antisite at 0 (cm⁻³) | 2.1×10¹⁰ | 1.2×10¹³ | 5.4×10¹⁴ | 6.8×10¹⁵ | 0.98 |
| H interstitial at −1 (cm⁻³) | 1.4×10⁵ | 1.4×10⁹ | 3.6×10¹¹ | 1.4×10¹³ | 1.45 |
| O vacancy at +1 (cm⁻³) | 7.0×10² | 3.2×10⁷ | 2.0×10¹⁰ | 1.5×10¹² | 1.65 |
| N vacancy at +1 (cm⁻³) | 2.5×10² | 1.5×10⁷ | 1.1×10¹⁰ | 9.1×10¹¹ | 1.69 |
| N-on-O antisite at 0 (cm⁻³) | 2.5×10² | 1.4×10⁷ | 9.4×10⁹ | 7.4×10¹¹ | 1.69 |
| H vacancy at 0 (cm⁻³) | 2.4×10⁰ | 4.1×10⁵ | 5.5×10⁸ | 6.6×10¹⁰ | 1.87 |
| N vacancy at −1 (cm⁻³) | under 1 | 1.0×10⁴ | 2.7×10⁷ | 5.2×10⁹ | 2.06 |
| O vacancy at 0 (cm⁻³) | under 1 | 6.7×10³ | 2.1×10⁷ | 4.6×10⁹ | 2.08 |
| N vacancy at 0 (cm⁻³) | under 1 | 2.4×10³ | 9.3×10⁶ | 2.3×10⁹ | 2.14 |
| Free holes (cm⁻³) | under 1 | under 1 | under 1 | 6.6×10² |  |
| Free electrons (cm⁻³) | 3.1×10⁰ | 2.9×10⁵ | 3.0×10⁸ | 3.2×10¹⁰ |  |
| Fermi level after cooling to 300 K (eV) | 2.92 | 2.83 | 2.82 | 2.81 |  |
| Free holes after cooling (cm⁻³) | under 1 | under 1 | under 1 | under 1 |  |
| Free electrons after cooling (cm⁻³) | under 1 | under 1 | under 1 | under 1 |  |

The neutrality was solved again 300 times, with each formation energy drawn independently from its error bar. The middle 68% of those put the Fermi level at 600 K at 3.24 to 3.37 eV and the Li-on-H antisite at 0 at 2.1×10²¹ cm⁻³, and after cooling gave under 1 free holes and under 1 free electrons per cm³.

When O-poor, the Li-on-H antisite at 0 fills 100% of the sites equivalent to its own at 600 K, which is beyond the dilute limit, so the figures only show that such disorder is easy.

In cooling, each kind of defect keeps the number that it had when hot, and only its charge changes.

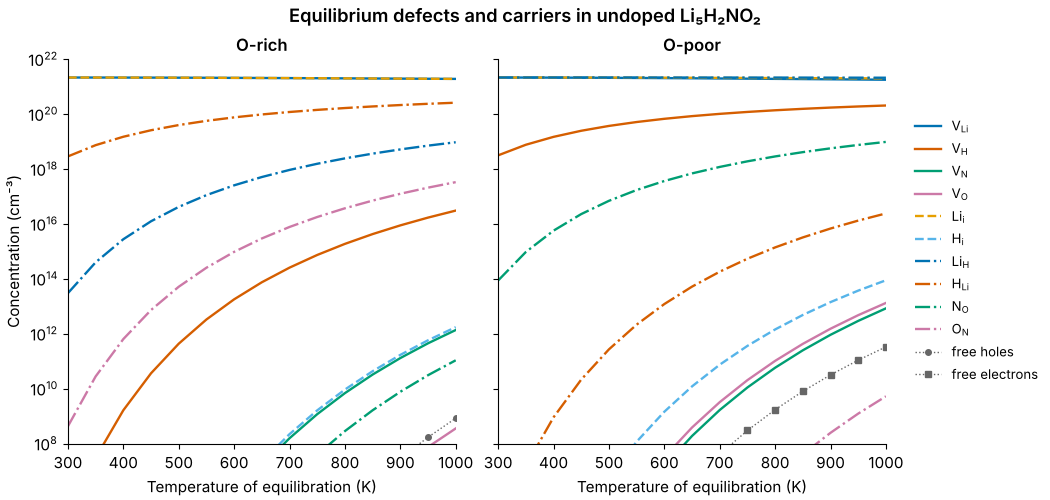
The concentrations of defects, summed over their charge states, and of carriers, if the crystal reaches equilibrium at each temperature. The formation energies and chemical potentials are those at 0 K. Two defects that compensate each other have nearly the same curve, so one can hide the other. What stays below the axis is left out.

#### With the masses of the whole bands

The calculation of the carriers' transport fitted the whole of its own r²SCAN bands, and gave density-of-states masses at 300 K of 5.76 for holes and 1.29 for electrons. Such masses change with the temperature, but held at those values they make 2(2πmkT/h²)^(3/2) at 600 K 9.8×10²⁰ and 1.0×10²⁰ cm⁻³. Solving the neutrality again with them shows how much the masses matter.

| Condition | Fermi level at 600 K (eV) | Free holes (cm⁻³) | Free electrons (cm⁻³) | Holes after cooling (cm⁻³) | Electrons after cooling (cm⁻³) |
|---|---|---|---|---|---|
| O-rich | 2.49 | 1.2×10⁰ | under 1 | under 1 | under 1 |
| O-poor | 3.33 | under 1 | 3.2×10⁵ | under 1 | under 1 |

Everything else here keeps the masses at the edges.

#### Every corner

The two conditions needn't be the extremes for the carriers, so here is the equilibrium at 600 K at each corner of the chemical potentials, in the order of their table.

| Δμ (eV) | Fermi level (eV) | Commonest defect (cm⁻³) | Holes after cooling (cm⁻³) | Electrons after cooling (cm⁻³) |
|---|---|---|---|---|
| −1.37 −0.47 0.02 −3.32 | 2.49 | Li vacancy at −1, 2.1×10²¹ | under 1 | under 1 |
| −0.83 −0.74 0.02 −4.40 | 3.00 | Li-on-H antisite at 0, 2.1×10²¹ | under 1 | under 1 |
| −0.91 −0.01 −1.36 −4.24 | 2.95 | Li vacancy at −1, 2.1×10²¹ | under 1 | under 1 |
| −0.50 −0.41 −0.96 −5.05 | 3.33 | Li-on-H antisite at 0, 2.1×10²¹ | under 1 | under 1 |

### Limits on doping

Doping moves the Fermi level towards a band, which makes the defects of opposite sign cheaper, and it stops where one of them costs nothing. Each limit is taken at the point of the chemical potentials' region that favours it most, which a linear programme finds, and which can lie between corners. For p-type doping that is Δμ = −1.37 eV for Li, −0.47 eV for H, 0.02 eV for N and −3.32 eV for O. For n-type doping that is Δμ = −0.50 eV for Li, −0.41 eV for H, −0.96 eV for N and −5.05 eV for O. Even under the best conditions for p-type doping, the Li interstitial at +1 costs nothing once the Fermi level falls to 2.67 eV, which is 2.67 eV short of the valence band. Even under the best conditions for n-type doping, the Li vacancy at −1 costs nothing once the Fermi level rises to 3.18 eV, which is 1.88 eV short of the conduction band. This says nothing of whether a suitable dopant exists.

### Limits

The supercell has 120 atoms. In 180 atoms the energy changed by −0.01 eV for the Li vacancy at −1, +0.03 eV for the Li interstitial at +1 and −0.04 eV for the Li-on-H antisite at 0. Each kind was calculated on one site, from one start for each charge, except for the few that were started again, where the lowest corrected formation energy counts. Clusters and impurities are left out, so the commonest defect is only that among defects of single atoms. The crystal has covalent N–H bonds, so a defect of a whole bonded group, which wasn't tried, could be cheaper. In 7 of the states that count the energy had nearly stopped falling, but a force of over 0.1 eV/Å was left. The error bars cover the k-points, the charge correction and the unfinished relaxation, and leave out the cell's size, the functional and any lower minimum that no start found. The two functionals put the valence and conduction edges 0.74 and 0.31 eV apart. A level's distance from an edge depends on the functional by at least that much, and by more for any that gives a wider gap than HSE06. A level outside the semilocal gap is in the gap only by that shift, and may really be shallow. Charges beyond those listed weren't tried. Semilocal DFT tends to bind holes too weakly.

## Optical transitions of the defects in polymorph S26 of Li₅H₂NO₂

Light moves an electron faster than the atoms can follow. So a defect absorbs at its level's distance from a band plus the energy by which its new charge then relaxes, and emits at that distance less the relaxation of its old one. Each of those relaxation energies needs one charge calculated with the atoms where the other charge had left them.

The supercell of 120 atoms, the settings of VASP's r²SCAN+rVV10, the formation energy and the crystal's chemical potentials are those of the native point defects. There the perfect cell's energy was −636.8939 eV, and HSE06's band edges gave E_v = −0.054 eV and a gap of 5.06 eV.

In such a cell the atoms screen the old charge q′, and only the electrons screen the new one, q. A unit charge's images cost 0.6535 eV with the electronic permittivity (as DFT gave it for the dielectric response, with principal values of 2.72, 2.76 and 2.77) and 0.2350 eV with the static one, so the relaxed atoms hold a charge p = −q′(1 − 0.2350/0.6535). After Gake, Kumagai, Freysoldt and Oba, the correction is then the old charge's own, less 0.6535(q′ + p)², plus 0.6535(q + p)², less (q + p)C + (q − q′)C′. C is the constant by which the sudden change of potential at the far atoms differs from a point charge's, and C′ is the old charge's such constant, from its table. That point charge is put on the atom with the largest share of the orbital, if that is over a quarter, and otherwise on the defect. A transition's error bar has those two constants' scatter and the two states' change with k. Levels in the gap were taken with common defects first. The list needn't be complete, and some of its defects may be rare.

### The H-on-Li antisite (−1/−2)

Among the native defects, the two relaxed states gave these values.

| State | E_defect − E_perfect (eV) | Far atoms' constant (V) | E_corr (eV) | E_f against the pure elements, at E_F = 0 (eV) |
|---|---|---|---|---|
| H-on-Li antisite at −1 | 4.774 | −0.016 | 0.219 | 6.14 |
| H-on-Li antisite at −2 | 7.148 | −0.022 | 0.897 | 9.24 |

At charge −1, with the atoms of charge −2, VASP ended with these iterations and levels, in eV.

```
       N       E                     dE             d eps       ncg     rms          rms(c)
DAV:   1    -0.630570401470E+03   -0.63057E+03   -0.44893E-03   456   0.150E-01    0.130E+00
DAV:   2    -0.630571490965E+03   -0.10895E-02   -0.69859E-03   536   0.193E-01    0.171E+00
DAV:   3    -0.630567484461E+03    0.40065E-02   -0.12523E-03   432   0.864E-02    0.146E+00
DAV:   4    -0.630566848159E+03    0.63630E-03   -0.36105E-04   424   0.596E-02
   1 F= -.63056685E+03 E0= -.63056243E+03  d E =-.883087E-02  mag=     1.0000

  free  energy   TOTEN  =      -630.56684816 eV
  energy  without entropy=     -630.55801729  energy(sigma->0) =     -630.56243272

 spin component 1
 k-point     1 :       0.2300   -0.3130    0.4170
  band No.  band energies     occupation
    140       0.1593      1.00000
    141       0.1898      1.00000
    142       0.2369      1.00000
    143       0.2560      1.00000
    144       0.2939      1.00000
    145       0.3456      1.00000
    146       5.2687      0.00000
    147       6.1240      0.00000
    148       6.3475      0.00000
    149       6.4360      0.00000
    150       6.5244      0.00000
    151       6.7385      0.00000
 spin component 2
 k-point     1 :       0.2300   -0.3130    0.4170
  band No.  band energies     occupation
    139       0.1849      1.00000
    140       0.2130      1.00000
    141       0.2901      1.00000
    142       0.3172      1.00000
    143       0.3779      1.00000
    144       0.5270      0.75809
    145       0.5468      0.24191
    146       5.3070      0.00000
    147       6.1582      0.00000
    148       6.3597      0.00000
    149       6.4929      0.00000
    150       6.5451      0.00000
```

This single point took 11 min of wall time on 16 CPU cores. Its potentials at the atoms were these, and are compared with those of the old charge's relaxed cell. Its atoms are H 1 to 25, Li 26 to 84, N 85 to 96 and O 97 to 120.

```
       1 -39.4891       2 -39.7359       3 -39.3519       4 -39.5771       5 -39.4570
       6 -39.5868       7 -39.6426       8 -39.7775       9 -39.1836      10 -39.7066
      11 -39.2292      12 -39.6352      13 -39.2475      14 -39.8695      15 -39.3814
      16 -39.7187      17 -39.5976      18 -39.6369      19 -39.4370      20 -39.6949
      21 -39.5092      22 -39.6789      23 -39.3899      24 -39.8025      25 -35.7833
      26 -28.9346      27 -27.7274      28 -27.6948      29 -28.1643      30 -28.1669
      31 -27.4221      32 -28.1151      33 -28.4235      34 -27.8345      35 -27.8516
      36 -28.2962      37 -28.4633      38 -27.8145      39 -28.1042      40 -28.2364
      41 -27.8542      42 -28.1200      43 -29.4157      44 -27.7771      45 -27.8965
      46 -29.1323      47 -27.6956      48 -27.5392      49 -28.1924      50 -27.8658
      51 -27.5358      52 -28.1051      53 -29.1049      54 -27.8444      55 -27.8193
      56 -28.4521      57 -27.8766      58 -27.8332      59 -28.1465      60 -28.1365
      61 -27.5423      62 -28.1187      63 -28.3418      64 -27.8819      65 -27.8824
      66 -28.4832      67 -27.7447      68 -28.1739      69 -28.2260      70 -27.9377
      71 -28.1933      72 -28.5618      73 -27.7568      74 -27.9754      75 -28.4485
      76 -27.7150      77 -27.5978      78 -28.0616      79 -27.8333      80 -27.4598
      81 -28.1182      82 -28.4740      83 -27.8529      84 -27.8513      85 -69.0121
      86 -68.7124      87 -69.2193      88 -69.2321      89 -69.1621      90 -69.1054
      91 -69.0898      92 -68.8913      93 -69.1474      94 -68.7411      95 -69.2687
      96 -68.8501      97 -75.2391      98 -75.4675      99 -75.7442     100 -75.3709
     101 -75.1780     102 -75.4622     103 -75.8013     104 -74.9714     105 -75.2308
     106 -75.4853     107 -76.0301     108 -75.0691     109 -75.2862     110 -75.4876
     111 -75.7890     112 -75.1497     113 -75.2436     114 -75.4627     115 -75.7862
     116 -75.1233     117 -75.1728     118 -75.4807     119 -75.7976     120 -75.0399
```

Here p = 1.281, and C = 0.138 V with a scatter of 0.215 V, so the correction is 0.897 − 0.6535 × (−0.719)² + 0.6535 × (0.281)² − (0.281)(0.138) − (+1)(−0.022) = +0.593 eV. Charge −1 then relaxes by (−630.5624 + (0.593)) − (−632.1200 + (0.219)) = 1.93 eV.

At charge −2, with the atoms of charge −1, VASP ended with these iterations and levels, in eV.

```
       N       E                     dE             d eps       ncg     rms          rms(c)
...
DAV:   2    -0.626789438281E+03    0.87066E-01   -0.53868E-01   368   0.189E+00    0.112E+00
DAV:   3    -0.626773992936E+03    0.15445E-01   -0.16269E-01   344   0.124E+00    0.710E-01
DAV:   4    -0.626771041233E+03    0.29517E-02   -0.33190E-02   360   0.536E-01    0.353E-01
DAV:   5    -0.626769128574E+03    0.19127E-02   -0.18130E-02   352   0.333E-01    0.175E-01
DAV:   6    -0.626768682744E+03    0.44583E-03   -0.28110E-03   336   0.152E-01    0.855E-02
DAV:   7    -0.626768497227E+03    0.18552E-03   -0.12533E-03   304   0.135E-01
   1 F= -.62676850E+03 E0= -.62676850E+03  d E =-.684314E-16

  free  energy   TOTEN  =      -626.76849723 eV
  energy  without entropy=     -626.76849723  energy(sigma->0) =     -626.76849723

 k-point     1 :       0.2300   -0.3130    0.4170
  band No.  band energies     occupation
    140       0.6296      2.00000
    141       0.6815      2.00000
    142       0.8416      2.00000
    143       0.9721      2.00000
    144       1.0152      2.00000
    145       5.3355      2.00000
    146       6.0440      0.00000
    147       6.1907      0.00000
    148       6.2665      0.00000
    149       6.5036      0.00000
    150       6.5793      0.00000
    151       6.6534      0.00000
```

This single point took 59 s of wall time on 16 CPU cores. Its potentials at the atoms were these, and are compared with those of the old charge's relaxed cell. Its atoms are H 1 to 25, Li 26 to 84, N 85 to 96 and O 97 to 120.

```
       1 -38.2903       2 -38.1092       3 -38.5761       4 -37.7905       5 -39.4956
       6 -38.4829       7 -38.5839       8 -39.2164       9 -38.3962      10 -39.1494
      11 -39.2993      12 -38.1353      13 -38.5386      14 -38.8127      15 -38.3426
      16 -39.0573      17 -38.7161      18 -38.9821      19 -38.4955      20 -38.1435
      21 -38.6624      22 -38.5555      23 -38.6970      24 -38.8418      25 -38.4122
      26 -28.1653      27 -27.7190      28 -28.2399      29 -28.6869      30 -28.1206
      31 -28.0697      32 -28.5885      33 -28.4203      34 -28.6152      35 -28.5858
      36 -28.1424      37 -27.8855      38 -28.3496      39 -28.5796      40 -27.9421
      41 -28.2412      42 -28.6735      43 -28.5498      44 -28.5840      45 -28.7324
      46 -28.1232      47 -27.5949      48 -28.0750      49 -28.6215      50 -27.7335
      51 -28.0386      52 -28.6285      53 -28.1356      54 -28.6446      55 -28.6592
      56 -28.3287      57 -27.6084      58 -28.3066      59 -28.6920      60 -28.0552
      61 -28.0096      62 -28.6323      63 -27.9322      64 -28.6752      65 -28.6621
      66 -28.2928      67 -28.2931      68 -28.7201      69 -27.9885      70 -28.2801
      71 -28.6686      72 -28.4411      73 -28.5371      74 -28.7663      75 -28.2336
      76 -27.6969      77 -28.1759      78 -28.6124      79 -27.8059      80 -28.0617
      81 -28.6477      82 -28.2914      83 -28.6397      84 -28.6196      85 -67.8537
      86 -68.0256      87 -68.7374      88 -67.9365      89 -68.1448      90 -69.7452
      91 -68.5422      92 -68.0408      93 -68.0581      94 -68.0724      95 -68.2515
      96 -68.1894      97 -75.9627      98 -76.1370      99 -75.9543     100 -75.4680
     101 -75.9147     102 -76.1582     103 -75.9063     104 -75.2127     105 -75.9256
     106 -76.1698     107 -75.8357     108 -75.2662     109 -75.9739     110 -76.1964
     111 -75.9217     112 -75.4730     113 -75.9240     114 -76.1715     115 -76.0171
     116 -75.2009     117 -75.9222     118 -76.1710     119 -76.0164     120 -75.2013
```

Here p = 0.640, and C = −0.131 V with a scatter of 0.171 V, so the correction is 0.219 − 0.6535 × (−0.360)² + 0.6535 × (−1.360)² − (−1.360)(−0.131) − (−1)(−0.016) = +1.150 eV. Charge −2 then relaxes by (−626.7685 + (1.150)) − (−629.7463 + (0.897)) = 3.23 eV. At these atoms the electron is spread widely enough to count as a band's, so the defect's own relaxation energy may be larger than this.

The level is the difference of the two formation energies, 9.24 − (6.14) = 3.10 eV above the valence band. A sudden run had partly filled orbitals, so its energies are doubtful, and there is no band shape. Charge −1 is never the lowest, so it is metastable. No band shape: the two structures differ by up to 2.1 Å, by a rebuilding or a change of site, so absorption and emission needn't belong to one cycle. A carrier spread out at the other charge's atoms, so the marked energies may be only bounds, with no band shape.

| The carrier comes from or goes to the | Zero-phonon line (eV) | Absorption (eV) | Emission (eV) | Width at 300 K (eV) |
|---|---|---|---|---|
| conduction band | 5.06 − 3.10 = 1.95 | 1.95 + 1.93 = 3.88 ± 0.14 | 1.95 − 3.23 = −1.28 ± 0.36 or less (so no light) |  |
| valence band | 3.10 | 3.10 + 3.23 = 6.34 ± 0.36 or more | 3.10 − 1.93 = 1.17 ± 0.14 |  |

### The H vacancy (0/−1)

Among the native defects, the two relaxed states gave these values.

| State | E_defect − E_perfect (eV) | Far atoms' constant (V) | E_corr (eV) | E_f against the pure elements, at E_F = 0 (eV) |
|---|---|---|---|---|
| H vacancy at 0 | 5.693 | 0.000 | 0.000 | 2.28 |
| H vacancy at −1 | 7.021 | 0.020 | 0.255 | 3.92 |

At charge 0, with the atoms of charge −1, VASP ended with these iterations and levels, in eV.

```
       N       E                     dE             d eps       ncg     rms          rms(c)
DAV:   1    -0.630701112464E+03   -0.63070E+03   -0.64001E-03   408   0.171E-01    0.217E-01
DAV:   2    -0.630701059260E+03    0.53205E-04   -0.13101E-03   384   0.675E-02    0.134E-01
DAV:   3    -0.630701125414E+03   -0.66154E-04   -0.36347E-04   384   0.319E-02
   1 F= -.63070113E+03 E0= -.63070095E+03  d E =-.342575E-03  mag=     1.0000

  free  energy   TOTEN  =      -630.70112541 eV
  energy  without entropy=     -630.70078284  energy(sigma->0) =     -630.70095413

 spin component 1
 k-point     1 :       0.2300   -0.3130    0.4170
  band No.  band energies     occupation
    139       0.2930      1.00000
    140       0.3199      1.00000
    141       0.3785      1.00000
    142       0.3942      1.00000
    143       0.4232      1.00000
    144       0.4813      1.00000
    145       4.9315      0.00000
    146       5.8490      0.00000
    147       6.1739      0.00000
    148       6.3274      0.00000
    149       6.4577      0.00000
    150       6.6227      0.00000
 spin component 2
 k-point     1 :       0.2300   -0.3130    0.4170
  band No.  band energies     occupation
    138       0.3193      1.00000
    139       0.3503      1.00000
    140       0.3994      1.00000
    141       0.4350      1.00000
    142       0.4540      1.00000
    143       0.5107      0.99590
    144       0.5855      0.00410
    145       4.9667      0.00000
    146       5.8725      0.00000
    147       6.2044      0.00000
    148       6.3404      0.00000
    149       6.4821      0.00000
```

This single point took 14 min of wall time on 16 CPU cores. Its potentials at the atoms were these, and are compared with those of the old charge's relaxed cell. Its atoms are H 1 to 23, Li 24 to 83, N 84 to 95 and O 96 to 119.

```
       1 -39.5512       2 -39.9977       3 -39.4134       4 -40.1213       5 -39.5380
       6 -40.1032       7 -39.5322       8 -40.0588       9 -39.4447      10 -39.9006
      11 -39.5666      12 -39.9004      13 -39.3009      14 -39.9926      15 -39.5455
      16 -39.9590      17 -39.3541      18 -40.0038      19 -39.3909      20 -39.4797
      21 -39.8500      22 -39.3385      23 -39.9322      24 -28.7563      25 -27.6020
      26 -27.5618      27 -28.1684      28 -28.0933      29 -27.3105      30 -28.0703
      31 -28.5415      32 -27.7300      33 -27.7143      34 -28.6651      35 -28.5826
      36 -27.6532      37 -28.1016      38 -28.0769      39 -27.5724      40 -28.1250
      41 -29.0271      42 -27.6045      43 -27.7955      44 -28.7500      45 -27.6170
      46 -27.3428      47 -28.0923      48 -27.6635      49 -27.3661      50 -28.0788
      51 -28.6249      52 -27.7271      53 -27.7037      54 -28.5643      55 -27.6757
      56 -27.6378      57 -28.0710      58 -27.8879      59 -27.3770      60 -28.0722
      61 -28.8178      62 -27.7217      63 -27.7181      64 -28.7790      65 -28.8749
      66 -27.5781      67 -28.1952      68 -28.0001      69 -27.6371      70 -28.1543
      71 -28.8864      72 -27.6289      73 -27.8003      74 -28.5861      75 -27.5372
      76 -27.3318      77 -28.0559      78 -27.7203      79 -27.3393      80 -28.0829
      81 -28.6031      82 -27.7046      83 -27.7045      84 -69.5314      85 -68.7718
      86 -69.4547      87 -69.0285      88 -69.4642      89 -69.0928      90 -69.3541
      91 -68.8885      92 -69.1064      93 -68.7547      94 -69.4910      95 -68.7383
      96 -75.1085      97 -75.3743      98 -75.7832      99 -75.2538     100 -75.0421
     101 -75.3873     102 -75.9244     103 -74.8265     104 -75.0616     105 -75.3926
     106 -75.9155     107 -74.8194     108 -75.1228     109 -75.3707     110 -75.8652
     111 -75.0131     112 -75.0642     113 -75.3567     114 -75.9081     115 -74.8690
     116 -75.0259     117 -75.3820     118 -75.7990     119 -74.8831
```

Here p = 0.640, and C = 0.110 V with a scatter of 0.218 V, so the correction is 0.255 − 0.6535 × (−0.360)² + 0.6535 × (0.640)² − (0.640)(0.110) − (+1)(0.020) = +0.348 eV. Charge 0 then relaxes by (−630.7010 + (0.348)) − (−631.2010 + (0.000)) = 0.85 eV.

At charge −1, with the atoms of charge 0, VASP ended with these iterations and levels, in eV.

```
       N       E                     dE             d eps       ncg     rms          rms(c)
...
DAV:   4    -0.629161388708E+03    0.28776E-01   -0.11457E-01   416   0.168E+00    0.344E-01
DAV:   5    -0.629156535998E+03    0.48527E-02   -0.43688E-02   336   0.683E-01    0.276E-01
DAV:   6    -0.629153924982E+03    0.26110E-02   -0.14865E-02   336   0.327E-01    0.125E-01
DAV:   7    -0.629152967469E+03    0.95751E-03   -0.35298E-03   424   0.278E-01    0.926E-02
DAV:   8    -0.629152206776E+03    0.76069E-03   -0.26863E-03   376   0.303E-01    0.687E-02
DAV:   9    -0.629152142582E+03    0.64194E-04   -0.13961E-03   296   0.110E-01
   1 F= -.62915214E+03 E0= -.62915214E+03  d E =-.585627E-23

  free  energy   TOTEN  =      -629.15214258 eV
  energy  without entropy=     -629.15214258  energy(sigma->0) =     -629.15214258

 k-point     1 :       0.2300   -0.3130    0.4170
  band No.  band energies     occupation
    139       0.3382      2.00000
    140       0.3507      2.00000
    141       0.4886      2.00000
    142       0.7218      2.00000
    143       2.4233      2.00000
    144       2.7679      2.00000
    145       5.4260      0.00000
    146       6.2464      0.00000
    147       6.3724      0.00000
    148       6.4024      0.00000
    149       6.5406      0.00000
    150       6.5937      0.00000
```

This single point took 1 min of wall time on 16 CPU cores. Its potentials at the atoms were these, and are compared with those of the old charge's relaxed cell. Its atoms are H 1 to 23, Li 24 to 83, N 84 to 95 and O 96 to 119.

```
       1 -38.9085       2 -38.8243       3 -39.3044       4 -39.2455       5 -38.8222
       6 -39.3619       7 -39.1347       8 -39.7238       9 -39.2830      10 -39.6821
      11 -38.8471      12 -39.4970      13 -38.9025      14 -39.6474      15 -39.0766
      16 -39.5443      17 -39.3194      18 -39.1687      19 -38.6764      20 -39.0326
      21 -36.7937      22 -39.3228      23 -39.2221      24 -28.2711      25 -27.6828
      26 -28.2042      27 -28.4266      28 -27.9666      29 -27.9174      30 -28.3736
      31 -28.4512      32 -28.4178      33 -28.4122      34 -28.4339      35 -28.1811
      36 -28.2302      37 -28.4767      38 -28.1648      39 -28.1634      40 -28.3965
      41 -27.6851      42 -28.3136      43 -28.5130      44 -27.4946      45 -27.5956
      46 -27.9358      47 -28.2942      48 -27.8287      49 -27.9131      50 -28.4729
      51 -28.4124      52 -28.3757      53 -28.3979      54 -28.5651      55 -27.6962
      56 -28.1667      57 -28.6195      58 -28.2052      59 -27.9017      60 -28.4862
      61 -27.0893      62 -28.4177      63 -28.4303      64 -27.6307      65 -27.3754
      66 -28.1773      67 -28.4468      68 -27.9866      69 -28.1215      70 -28.4962
      71 -28.8741      72 -28.3428      73 -28.4924      74 -28.3750      75 -27.7270
      76 -27.9134      77 -28.4388      78 -27.7367      79 -27.9112      80 -28.4447
      81 -28.4145      82 -28.4191      83 -28.3922      84 -68.6183      85 -68.6174
      86 -69.2033      87 -68.4506      88 -69.0081      89 -68.2546      90 -68.8347
      91 -68.4036      92 -65.7475      93 -68.2722      94 -68.6768      95 -68.7150
      96 -75.7727      97 -75.9235      98 -75.9707      99 -75.4127     100 -75.7054
     101 -75.9355     102 -75.6441     103 -75.1798     104 -75.6861     105 -75.9169
     106 -75.6737     107 -75.1665     108 -75.7662     109 -75.9567     110 -75.6418
     111 -75.4275     112 -75.7012     113 -75.8663     114 -75.6823     115 -75.1178
     116 -75.7043     117 -75.9558     118 -75.9973     119 -75.1385
```

Here p = 0.000, and C = −0.007 V with a scatter of 0.048 V, so the correction is 0.000 − 0.6535 × (0.000)² + 0.6535 × (−1.000)² − (−1.000)(−0.007) − (−1)(0.000) = +0.646 eV. Charge −1 then relaxes by (−629.1521 + (0.646)) − (−629.8732 + (0.255)) = 1.11 eV.

The level is the difference of the two formation energies, 3.92 − (2.28) = 1.64 eV above the valence band. Between the two relaxed structures the atoms move by ΔQ = √(Σ m Δr²) = 1.47 amu^½ Å, and the furthest by 0.21 Å. ΔQ counts only the supercell's atoms, so the frequency takes the relaxation energies E′ before any correction, 0.500 eV at charge 0 and 0.721 eV at −1. Taking that one coordinate as harmonic, ħω = ħ√(2E′)/ΔQ is then 43.9 and 52.7 meV. The Huang–Rhys factors, the corrected energies over those, are 19.3 and 21.1. An emission band's width is √(8 ln 2) S_g ħω_g √(coth(ħω_e/2kT)/S_e), where g is the state that it ends in and e the one that it starts from.

| The carrier comes from or goes to the | Zero-phonon line (eV) | Absorption (eV) | Emission (eV) | Width at 300 K (eV) |
|---|---|---|---|---|
| conduction band | 5.06 − 1.64 = 3.42 | 3.42 + 0.85 = 4.27 ± 0.17 | 3.42 − 1.11 = 2.31 ± 0.06 | 0.72 |
| valence band | 1.64 | 1.64 + 1.11 = 2.75 ± 0.06 | 1.64 − 0.85 = 0.79 ± 0.17 | 0.50 |

### The N-on-O antisite (0/−1)

Among the native defects, the two relaxed states gave these values.

| State | E_defect − E_perfect (eV) | Far atoms' constant (V) | E_corr (eV) | E_f against the pure elements, at E_F = 0 (eV) |
|---|---|---|---|---|
| N-on-O antisite at 0 | 2.542 | 0.000 | 0.000 | 5.78 |
| N-on-O antisite at −1 | 4.329 | 0.013 | 0.248 | 7.87 |

At charge 0, with the atoms of charge −1, VASP ended with these iterations and levels, in eV.

```
       N       E                     dE             d eps       ncg     rms          rms(c)
...
DAV:  20    -0.633760461281E+03    0.69742E-04   -0.53953E-03   752   0.242E-01    0.522E-01
DAV:  21    -0.633757446616E+03    0.30147E-02   -0.55364E-03   768   0.231E-01    0.395E-01
DAV:  22    -0.633757126318E+03    0.32030E-03   -0.14904E-03   600   0.119E-01    0.389E-01
DAV:  23    -0.633756353046E+03    0.77327E-03   -0.10227E-03   496   0.136E-01    0.337E-01
DAV:  24    -0.633755711607E+03    0.64144E-03   -0.12545E-03   624   0.107E-01    0.291E-01
DAV:  25    -0.633755564979E+03    0.14663E-03   -0.35383E-04   456   0.509E-02
   1 F= -.63375556E+03 E0= -.63375538E+03  d E =-.372768E-03  mag=     1.0000

  free  energy   TOTEN  =      -633.75556498 eV
  energy  without entropy=     -633.75519221  energy(sigma->0) =     -633.75537860

 spin component 1
 k-point     1 :       0.2300   -0.3130    0.4170
  band No.  band energies     occupation
    139       0.4993      1.00000
    140       0.5525      1.00000
    141       0.6019      1.00000
    142       0.6436      1.00000
    143       0.6914      1.00000
    144       0.7292      1.00000
    145       5.0000      0.00000
    146       5.8687      0.00000
    147       6.1071      0.00000
    148       6.2512      0.00000
    149       6.4138      0.00000
    150       6.6318      0.00000
 spin component 2
 k-point     1 :       0.2300   -0.3130    0.4170
  band No.  band energies     occupation
    138       0.5008      1.00000
    139       0.5621      1.00000
    140       0.6146      1.00000
    141       0.6708      1.00000
    142       0.7065      1.00000
    143       0.7518      0.99549
    144       0.8256      0.00451
    145       5.0175      0.00000
    146       5.8844      0.00000
    147       6.1437      0.00000
    148       6.2474      0.00000
    149       6.4260      0.00000
```

This single point took 2 min of wall time on 16 CPU cores. Its potentials at the atoms were these, and are compared with those of the old charge's relaxed cell. Its atoms are H 1 to 24, Li 25 to 84, N 85 to 97 and O 98 to 120.

```
       1 -39.0981       2 -40.1011       3 -39.3030       4 -40.1125       5 -39.1756
       6 -40.0528       7 -39.0781       8 -39.8737       9 -39.2998      10 -39.8424
      11 -39.1675      12 -39.8510      13 -39.1757      14 -39.8765      15 -39.2560
      16 -40.0440      17 -39.0787      18 -40.1086      19 -39.1866      20 -40.1103
      21 -39.2535      22 -40.0829      23 -39.0992      24 -40.0769      25 -29.0534
      26 -27.2716      27 -27.4143      28 -28.7261      29 -27.6957      30 -27.1563
      31 -28.5946      32 -28.6764      33 -27.7663      34 -27.8832      35 -28.6805
      36 -28.3557      37 -27.4404      38 -28.3124      39 -27.6726      40 -27.3572
      41 -28.4713      42 -29.1303      43 -27.7317      44 -27.8314      45 -28.6857
      46 -27.2612      47 -27.1374      48 -28.2662      49 -27.3810      50 -27.1649
      51 -28.3246      52 -28.7073      53 -27.8079      54 -27.7342      55 -28.6820
      56 -27.2504      57 -27.4161      58 -28.3490      59 -27.6749      60 -27.1638
      61 -28.3070      62 -29.0318      63 -27.8871      64 -27.7631      65 -29.0464
      66 -28.3572      67 -27.4253      68 -28.7071      69 -27.7043      70 -27.3645
      71 -28.2061      72 -28.8852      73 -27.6496      74 -27.9630      75 -28.6795
      76 -27.2504      77 -27.1514      78 -28.2650      79 -27.3721      80 -27.1315
      81 -28.6880      82 -29.0099      83 -27.6944      84 -27.7398      85 -69.5257
      86 -68.5930      87 -69.3621      88 -68.4827      89 -69.3690      90 -68.5626
      91 -69.5151      92 -68.5547      93 -69.6558      94 -68.5724      95 -69.6426
      96 -68.4880      97 -68.3618      98 -75.0537      99 -75.6937     100 -75.9380
     101 -74.8200     102 -74.9893     103 -75.4479     104 -76.0271     105 -74.5430
     106 -74.9857     107 -75.7519     108 -76.0982     109 -74.5175     110 -75.0184
     111 -75.7345     112 -74.8285     113 -75.0091     114 -75.7057     115 -76.0865
     116 -74.5359     117 -74.9316     118 -75.4706     119 -76.0443     120 -74.5259
```

Here p = 0.640, and C = 0.066 V with a scatter of 0.126 V, so the correction is 0.248 − 0.6535 × (−0.360)² + 0.6535 × (0.640)² − (0.640)(0.066) − (+1)(0.013) = +0.376 eV. Charge 0 then relaxes by (−633.7554 + (0.376)) − (−634.3520 + (0.000)) = 0.97 eV.

At charge −1, with the atoms of charge 0, VASP ended with these iterations and levels, in eV.

```
       N       E                     dE             d eps       ncg     rms          rms(c)
...
DAV:   5    -0.631918610827E+03    0.28256E-02   -0.80603E-02   336   0.876E-01    0.389E-01
DAV:   6    -0.631914622009E+03    0.39888E-02   -0.29626E-02   344   0.464E-01    0.153E-01
DAV:   7    -0.631913627755E+03    0.99425E-03   -0.41533E-03   408   0.287E-01    0.109E-01
DAV:   8    -0.631913467989E+03    0.15977E-03   -0.68331E-03   368   0.365E-01    0.159E-01
DAV:   9    -0.631912770289E+03    0.69770E-03   -0.26949E-03   344   0.165E-01    0.681E-02
DAV:  10    -0.631912753128E+03    0.17161E-04   -0.77927E-04   240   0.811E-02
   1 F= -.63191275E+03 E0= -.63191275E+03  d E =-.152347E-23

  free  energy   TOTEN  =      -631.91275313 eV
  energy  without entropy=     -631.91275313  energy(sigma->0) =     -631.91275313

 k-point     1 :       0.2300   -0.3130    0.4170
  band No.  band energies     occupation
    139       0.1399      2.00000
    140       0.1641      2.00000
    141       0.2148      2.00000
    142       2.8341      2.00000
    143       2.8846      2.00000
    144       3.0513      2.00000
    145       4.9578      0.00000
    146       5.8862      0.00000
    147       6.2378      0.00000
    148       6.5019      0.00000
    149       6.6255      0.00000
    150       6.6560      0.00000
```

This single point took 1 min of wall time on 16 CPU cores. Its potentials at the atoms were these, and are compared with those of the old charge's relaxed cell. Its atoms are H 1 to 24, Li 25 to 84, N 85 to 97 and O 98 to 120.

```
       1 -39.5555       2 -39.6822       3 -39.6581       4 -39.7073       5 -39.5684
       6 -39.7319       7 -39.6354       8 -40.0487       9 -39.6521      10 -39.9552
      11 -39.5213      12 -39.9723      13 -39.5234      14 -40.0569      15 -39.6087
      16 -39.7386      17 -39.6356      18 -39.7119      19 -39.5744      20 -39.6779
      21 -39.6049      22 -39.5850      23 -39.5578      24 -39.6042      25 -27.1975
      26 -27.9139      27 -28.0988      28 -26.9388      29 -28.3815      30 -27.8118
      31 -26.8891      32 -28.4860      33 -27.9686      34 -27.8593      35 -28.5204
      36 -28.6284      37 -28.0758      38 -28.1401      39 -28.3882      40 -28.0676
      41 -27.9345      42 -28.6639      43 -27.8018      44 -28.0673      45 -28.3603
      46 -27.9043      47 -27.8387      48 -27.9090      49 -28.0877      50 -27.8011
      51 -28.0978      52 -28.5212      53 -27.8112      54 -27.9382      55 -28.5282
      56 -27.9073      57 -28.0925      58 -28.1605      59 -28.3949      60 -27.7972
      61 -28.0763      62 -27.1644      63 -27.8570      64 -27.9799      65 -27.1927
      66 -28.6299      67 -28.1105      68 -26.9138      69 -28.3830      70 -28.0764
      71 -28.0602      72 -28.7795      73 -27.8904      74 -27.9398      75 -28.3541
      76 -27.9140      77 -27.7974      78 -27.9087      79 -28.0803      80 -27.8255
      81 -26.8800      82 -27.2124      83 -28.0738      84 -27.9369      85 -69.0566
      86 -68.9632      87 -69.4671      88 -69.0010      89 -69.4796      90 -68.9567
      91 -69.0607      92 -68.9217      93 -69.0528      94 -68.9581      95 -69.0625
      96 -69.0049      97 -64.6589      98 -75.4541      99 -75.1716     100 -75.7906
     101 -75.5126     102 -75.4285     103 -75.5330     104 -75.5142     105 -75.2328
     106 -75.3828     107 -75.1075     108 -75.4792     109 -75.2278     110 -75.4973
     111 -75.1585     112 -75.5265     113 -75.3343     114 -75.0940     115 -75.4633
     116 -75.2260     117 -75.4305     118 -75.5511     119 -75.5265     120 -75.2365
```

Here p = 0.000, and C = −0.024 V with a scatter of 0.071 V, so the correction is 0.000 − 0.6535 × (0.000)² + 0.6535 × (−1.000)² − (−1.000)(−0.024) − (−1)(0.000) = +0.629 eV. Charge −1 then relaxes by (−631.9127 + (0.629)) − (−632.5652 + (0.248)) = 1.03 eV.

The level is the difference of the two formation energies, 7.87 − (5.78) = 2.09 eV above the valence band. Between the two relaxed structures the atoms move by ΔQ = √(Σ m Δr²) = 1.07 amu^½ Å, and the furthest by 0.10 Å. ΔQ counts only the supercell's atoms, so the frequency takes the relaxation energies E′ before any correction, 0.597 eV at charge 0 and 0.652 eV at −1. Taking that one coordinate as harmonic, ħω = ħ√(2E′)/ΔQ is then 65.9 and 68.9 meV. The Huang–Rhys factors, the corrected energies over those, are 14.8 and 15.0. An emission band's width is √(8 ln 2) S_g ħω_g √(coth(ħω_e/2kT)/S_e), where g is the state that it ends in and e the one that it starts from.

| The carrier comes from or goes to the | Zero-phonon line (eV) | Absorption (eV) | Emission (eV) | Width at 300 K (eV) |
|---|---|---|---|---|
| conduction band | 5.06 − 2.09 = 2.97 | 2.97 + 0.97 = 3.94 ± 0.10 | 2.97 − 1.03 = 1.93 ± 0.08 | 0.69 |
| valence band | 2.09 | 2.09 + 1.03 = 3.12 ± 0.08 | 2.09 − 0.97 = 1.12 ± 0.10 | 0.63 |

### The O-on-N antisite (+1/0)

Among the native defects, the two relaxed states gave these values.

| State | E_defect − E_perfect (eV) | Far atoms' constant (V) | E_corr (eV) | E_f against the pure elements, at E_F = 0 (eV) |
|---|---|---|---|---|
| O-on-N antisite at +1 | −2.007 | 0.004 | 0.231 | −5.07 |
| O-on-N antisite at 0 | 2.506 | 0.000 | 0.000 | −0.74 |

At charge +1, with the atoms of charge 0, VASP ended with these iterations and levels, in eV.

```
       N       E                     dE             d eps       ncg     rms          rms(c)
...
DAV:   4    -0.638161756515E+03    0.67880E-01   -0.22083E-01   368   0.215E+00    0.395E-01
DAV:   5    -0.638155937691E+03    0.58188E-02   -0.86959E-02   336   0.839E-01    0.375E-01
DAV:   6    -0.638151933856E+03    0.40038E-02   -0.41430E-02   336   0.557E-01    0.232E-01
DAV:   7    -0.638149814978E+03    0.21189E-02   -0.60756E-03   408   0.329E-01    0.123E-01
DAV:   8    -0.638149183907E+03    0.63107E-03   -0.95140E-03   408   0.419E-01    0.123E-01
DAV:   9    -0.638148993320E+03    0.19059E-03   -0.22593E-03   304   0.141E-01
   1 F= -.63814899E+03 E0= -.63814899E+03  d E =-.656119E-36

  free  energy   TOTEN  =      -638.14899332 eV
  energy  without entropy=     -638.14899332  energy(sigma->0) =     -638.14899332

 k-point     1 :       0.2300   -0.3130    0.4170
  band No.  band energies     occupation
    139       0.5291      2.00000
    140       0.5742      2.00000
    141       0.6476      2.00000
    142       0.6715      2.00000
    143       0.7060      2.00000
    144       0.7322      2.00000
    145       3.5225      0.00000
    146       4.9350      0.00000
    147       5.5102      0.00000
    148       5.8657      0.00000
    149       6.0158      0.00000
    150       6.2372      0.00000
```

This single point took 1 min of wall time on 16 CPU cores. Its potentials at the atoms were these, and are compared with those of the old charge's relaxed cell. Its atoms are H 1 to 24, Li 25 to 84, N 85 to 95 and O 96 to 120.

```
       1 -39.8375       2 -40.1516       3 -41.7456       4 -40.1493       5 -39.5284
       6 -40.1861       7 -39.8526       8 -40.3342       9 -41.6585      10 -40.4465
      11 -39.7630      12 -40.2900      13 -41.6991      14 -40.2376      15 -39.6999
      16 -40.4205      17 -39.7665      18 -40.3912      19 -41.3470      20 -40.1932
      21 -39.8582      22 -40.0829      23 -39.7951      24 -40.0197      25 -28.5086
      26 -28.5551      27 -27.1918      28 -27.7420      29 -28.1589      30 -27.0350
      31 -27.6383      32 -28.5758      33 -27.2673      34 -27.2165      35 -28.5569
      36 -29.4302      37 -27.3223      38 -27.6949      39 -28.2102      40 -27.3309
      41 -27.7089      42 -28.8440      43 -27.1061      44 -27.3072      45 -28.4519
      46 -28.0896      47 -27.0569      48 -27.6428      49 -27.8639      50 -27.0632
      51 -27.6833      52 -28.5029      53 -27.2165      54 -27.2075      55 -28.6251
      56 -27.6947      57 -27.1729      58 -27.7231      59 -28.0984      60 -27.0374
      61 -27.7045      62 -28.5170      63 -27.2623      64 -27.1900      65 -28.6193
      66 -28.8877      67 -27.3387      68 -27.7451      69 -28.4762      70 -27.3769
      71 -27.7206      72 -28.8313      73 -27.1146      74 -27.2818      75 -28.5065
      76 -27.8387      77 -26.9546      78 -27.6054      79 -27.7346      80 -26.9780
      81 -27.7036      82 -28.5505      83 -27.2597      84 -27.2053      85 -69.5300
      86 -72.3151      87 -69.8337      88 -69.2571      89 -69.6954      90 -69.1304
      91 -69.7794      92 -69.1713      93 -69.6363      94 -69.6050      95 -69.2213
      96 -74.7086      97 -74.9317      98 -75.5805      99 -75.0149     100 -74.5965
     101 -74.9136     102 -75.5745     103 -74.8264     104 -74.5816     105 -74.9318
     106 -75.5696     107 -74.7426     108 -78.1336     109 -74.6399     110 -74.9325
     111 -75.5665     112 -74.9935     113 -74.6258     114 -74.9120     115 -75.5908
     116 -74.6969     117 -74.6215     118 -74.9344     119 -75.6045     120 -74.6580
```

Here p = 0.000, and C = 0.112 V with a scatter of 0.262 V, so the correction is 0.000 − 0.6535 × (0.000)² + 0.6535 × (1.000)² − (1.000)(0.112) − (+1)(0.000) = +0.542 eV. Charge +1 then relaxes by (−638.1490 + (0.542)) − (−638.9011 + (0.231)) = 1.06 eV.

At charge 0, with the atoms of charge +1, VASP ended with these iterations and levels, in eV.

```
       N       E                     dE             d eps       ncg     rms          rms(c)
...
DAV:  12    -0.633922047090E+03   -0.10187E-01   -0.78649E-02   720   0.922E-01    0.429E-01
DAV:  13    -0.633913824021E+03    0.82231E-02   -0.27992E-02   832   0.709E-01    0.256E-01
DAV:  14    -0.633911396989E+03    0.24270E-02   -0.18217E-02   704   0.465E-01    0.151E-01
DAV:  15    -0.633909450453E+03    0.19465E-02   -0.43645E-03   712   0.334E-01    0.930E-02
DAV:  16    -0.633908927841E+03    0.52261E-03   -0.23009E-03   696   0.188E-01    0.799E-02
DAV:  17    -0.633908725751E+03    0.20209E-03   -0.13649E-03   616   0.125E-01
   1 F= -.63390873E+03 E0= -.63390873E+03  d E =-.182975E-18  mag=     1.0000

  free  energy   TOTEN  =      -633.90872575 eV
  energy  without entropy=     -633.90872575  energy(sigma->0) =     -633.90872575

 spin component 1
 k-point     1 :       0.2300   -0.3130    0.4170
  band No.  band energies     occupation
    140       0.2538      1.00000
    141       0.2892      1.00000
    142       0.3326      1.00000
    143       0.4627      1.00000
    144       0.7672      1.00000
    145       5.1947      1.00000
    146       6.1797      0.00000
    147       6.3076      0.00000
    148       6.4108      0.00000
    149       6.5007      0.00000
    150       6.5838      0.00000
    151       6.7485      0.00000
 spin component 2
 k-point     1 :       0.2300   -0.3130    0.4170
  band No.  band energies     occupation
    139       0.2241      1.00000
    140       0.2819      1.00000
    141       0.3175      1.00000
    142       0.3590      1.00000
    143       0.4982      1.00000
    144       0.8089      1.00000
    145       5.4234      0.00000
    146       6.3165      0.00000
    147       6.3881      0.00000
    148       6.5049      0.00000
    149       6.5688      0.00000
    150       6.6381      0.00000
```

This single point took 3 min of wall time on 16 CPU cores. Its potentials at the atoms were these, and are compared with those of the old charge's relaxed cell. Its atoms are H 1 to 24, Li 25 to 84, N 85 to 95 and O 96 to 120.

```
       1 -38.8606       2 -39.2758       3 -40.2566       4 -39.1526       5 -38.5204
       6 -39.2566       7 -38.9365       8 -39.3605       9 -40.2014      10 -39.3500
      11 -38.6449      12 -39.3603      13 -39.9882      14 -39.3618      15 -38.7367
      16 -39.1909      17 -38.8776      18 -39.0786      19 -39.6342      20 -39.2516
      21 -38.7880      22 -39.2109      23 -38.8480      24 -39.2547      25 -28.3589
      26 -27.8701      27 -27.9260      28 -28.4324      29 -27.7506      30 -27.7486
      31 -28.3410      32 -28.3078      33 -28.2374      34 -28.2055      35 -28.3694
      36 -28.1553      37 -28.0194      38 -28.3872      39 -28.0187      40 -27.8845
      41 -28.3734      42 -28.6477      43 -28.1123      44 -28.2744      45 -28.2332
      46 -27.8091      47 -27.7359      48 -28.3102      49 -27.7753      50 -27.7698
      51 -28.3740      52 -28.3338      53 -28.2062      54 -28.1965      55 -28.3515
      56 -27.6917      57 -27.8652      58 -28.3907      59 -28.0131      60 -27.7067
      61 -28.3452      62 -28.3049      63 -28.2098      64 -28.1816      65 -28.3111
      66 -27.9316      67 -27.9064      68 -28.3868      69 -27.9420      70 -27.8664
      71 -28.3899      72 -28.6362      73 -28.0941      74 -28.2770      75 -28.2574
      76 -27.6307      77 -27.6992      78 -28.2678      79 -27.6058      80 -27.6798
      81 -28.3553      82 -28.3496      83 -28.2030      84 -28.1751      85 -68.6791
      86 -70.7078      87 -68.8760      88 -68.3474      89 -68.8869      90 -68.1416
      91 -68.6476      92 -68.2307      93 -68.7959      94 -68.8482      95 -68.3607
      96 -75.5682      97 -75.7856      98 -75.8151      99 -75.2519     100 -75.4571
     101 -75.7538     102 -75.8174     103 -75.0411     104 -75.4506     105 -75.7748
     106 -75.8396     107 -75.0037     108 -76.6610     109 -75.4957     110 -75.7657
     111 -75.8027     112 -75.2397     113 -75.4883     114 -75.7662     115 -75.8112
     116 -74.9127     117 -75.4753     118 -75.7825     119 -75.8236     120 -74.8951
```

Here p = −0.640, and C = −0.143 V with a scatter of 0.273 V, so the correction is 0.231 − 0.6535 × (0.360)² + 0.6535 × (−0.640)² − (−0.640)(−0.143) − (−1)(0.004) = +0.327 eV. Charge 0 then relaxes by (−633.9087 + (0.327)) − (−634.3878 + (0.000)) = 0.81 eV. At these atoms the electron is spread widely enough to count as a band's, so the defect's own relaxation energy may be larger than this.

The level is the difference of the two formation energies, −0.74 − (−5.07) = 4.34 eV above the valence band. Charge 0 is never the lowest, so it is metastable. A carrier spread out at the other charge's atoms, so the marked energies may be only bounds, with no band shape.

| The carrier comes from or goes to the | Zero-phonon line (eV) | Absorption (eV) | Emission (eV) | Width at 300 K (eV) |
|---|---|---|---|---|
| conduction band | 5.06 − 4.34 = 0.72 | 0.72 + 1.06 = 1.78 ± 0.29 | 0.72 − 0.81 = −0.08 ± 0.24 or less (so no light) |  |
| valence band | 4.34 | 4.34 + 0.81 = 5.14 ± 0.24 or more | 4.34 − 1.06 = 3.27 ± 0.29 |  |

### The O-on-N antisite (0/−1)

Among the native defects, the two relaxed states gave these values.

| State | E_defect − E_perfect (eV) | Far atoms' constant (V) | E_corr (eV) | E_f against the pure elements, at E_F = 0 (eV) |
|---|---|---|---|---|
| O-on-N antisite at 0 | 2.506 | 0.000 | 0.000 | −0.74 |
| O-on-N antisite at −1 | 4.689 | −0.111 | 0.124 | 1.62 |

At charge 0, with the atoms of charge −1, VASP ended with these iterations and levels, in eV.

```
       N       E                     dE             d eps       ncg     rms          rms(c)
...
DAV:  19    -0.632913397267E+03   -0.69671E-02   -0.11475E-02   720   0.390E-01    0.340E-01
DAV:  20    -0.632914550009E+03   -0.11527E-02   -0.44603E-03   680   0.180E-01    0.192E-01
DAV:  21    -0.632915226353E+03   -0.67634E-03   -0.11954E-03   608   0.976E-02    0.131E-01
DAV:  22    -0.632915732741E+03   -0.50639E-03   -0.23310E-03   680   0.190E-01    0.215E-01
DAV:  23    -0.632915490768E+03    0.24197E-03   -0.12186E-03   632   0.118E-01    0.633E-02
DAV:  24    -0.632915636173E+03   -0.14540E-03   -0.76883E-04   472   0.824E-02
   1 F= -.63291564E+03 E0= -.63291556E+03  d E =-.151300E-03  mag=     1.0000

  free  energy   TOTEN  =      -632.91563617 eV
  energy  without entropy=     -632.91548487  energy(sigma->0) =     -632.91556052

 spin component 1
 k-point     1 :       0.2300   -0.3130    0.4170
  band No.  band energies     occupation
    140       0.2269      1.00000
    141       0.2454      1.00000
    142       0.2820      1.00000
    143       0.3442      1.00000
    144       0.3798      1.00000
    145       0.4044      1.00000
    146       5.1951      0.00000
    147       5.7979      0.00000
    148       6.2460      0.00000
    149       6.4279      0.00000
    150       6.4480      0.00000
    151       6.6666      0.00000
 spin component 2
 k-point     1 :       0.2300   -0.3130    0.4170
  band No.  band energies     occupation
    139       0.2582      1.00000
    140       0.2842      1.00000
    141       0.3445      1.00000
    142       0.3775      1.00000
    143       0.4066      1.00000
    144       0.4408      0.99834
    145       0.5239      0.00166
    146       5.2287      0.00000
    147       5.8448      0.00000
    148       6.2861      0.00000
    149       6.4365      0.00000
    150       6.4772      0.00000
```

This single point took 5 min of wall time on 16 CPU cores. Its potentials at the atoms were these, and are compared with those of the old charge's relaxed cell. Its atoms are H 1 to 24, Li 25 to 84, N 85 to 95 and O 96 to 120.

```
       1 -39.3267       2 -40.3304       3 -39.4427       4 -39.8603       5 -39.1885
       6 -39.8248       7 -39.3488       8 -39.9066       9 -39.5279      10 -39.9007
      11 -39.3660      12 -39.7404      13 -36.3789      14 -39.8790      15 -39.4315
      16 -39.8528      17 -39.5087      18 -39.5962      19 -39.5541      20 -39.6732
      21 -39.3164      22 -39.8542      23 -39.4648      24 -40.0892      25 -28.5165
      26 -27.6779      27 -27.6228      28 -28.1021      29 -28.1494      30 -27.4225
      31 -27.9875      32 -28.9430      33 -27.7358      34 -27.7437      35 -28.3887
      36 -29.1862      37 -27.5538      38 -28.0687      39 -28.0018      40 -27.5746
      41 -28.1614      42 -29.3094      43 -27.6677      44 -27.8633      45 -28.4387
      46 -27.8207      47 -27.5160      48 -27.9622      49 -27.7474      50 -27.4031
      51 -28.0299      52 -28.5153      53 -27.7010      54 -27.6997      55 -28.2951
      56 -27.6090      57 -27.6816      58 -28.0307      59 -28.0831      60 -27.3701
      61 -28.0963      62 -28.4821      63 -27.7749      64 -27.7283      65 -28.7877
      66 -28.5106      67 -27.6628      68 -28.1318      69 -27.8985      70 -27.7575
      71 -28.0578      72 -28.5668      73 -27.6296      74 -27.7642      75 -29.1242
      76 -27.7371      77 -27.3902      78 -28.0575      79 -27.6902      80 -27.4622
      81 -28.0474      82 -28.6094      83 -27.7651      84 -27.6906      85 -69.2111
      86 -69.0160      87 -69.3038      88 -68.7887      89 -69.2828      90 -68.7531
      91 -69.1657      92 -68.7815      93 -69.3271      94 -69.7805      95 -69.0124
      96 -75.1380      97 -75.3794      98 -75.7289      99 -75.1939     100 -75.1203
     101 -75.3667     102 -75.7612     103 -74.9335     104 -75.1053     105 -75.3823
     106 -75.8166     107 -74.9623     108 -76.6859     109 -75.1684     110 -75.3743
     111 -75.7784     112 -75.1606     113 -75.1046     114 -75.3695     115 -75.9894
     116 -74.8247     117 -75.1405     118 -75.3707     119 -75.7436     120 -75.1378
```

Here p = 0.640, and C = 0.132 V with a scatter of 0.157 V, so the correction is 0.124 − 0.6535 × (−0.360)² + 0.6535 × (0.640)² − (0.640)(0.132) − (+1)(−0.111) = +0.334 eV. Charge 0 then relaxes by (−632.9156 + (0.334)) − (−634.3878 + (0.000)) = 1.81 eV. At these atoms the hole is spread widely enough to count as a band's, so the defect's own relaxation energy may be larger than this.

At charge −1, with the atoms of charge 0, VASP ended with these iterations and levels, in eV.

```
       N       E                     dE             d eps       ncg     rms          rms(c)
...
DAV:   3    -0.629416718469E+03    0.20134E-01   -0.22543E-01   352   0.149E+00    0.758E-01
DAV:   4    -0.629411161979E+03    0.55565E-02   -0.44186E-02   360   0.666E-01    0.380E-01
DAV:   5    -0.629406286757E+03    0.48752E-02   -0.24486E-02   352   0.507E-01    0.170E-01
DAV:   6    -0.629405842535E+03    0.44422E-03   -0.60918E-03   328   0.224E-01    0.109E-01
DAV:   7    -0.629405487686E+03    0.35485E-03   -0.10937E-03   304   0.109E-01    0.506E-02
DAV:   8    -0.629405253062E+03    0.23462E-03   -0.63359E-04   240   0.120E-01
   1 F= -.62940525E+03 E0= -.62940525E+03  d E =-.988676E-33

  free  energy   TOTEN  =      -629.40525306 eV
  energy  without entropy=     -629.40525306  energy(sigma->0) =     -629.40525306

 k-point     1 :       0.2300   -0.3130    0.4170
  band No.  band energies     occupation
    140       0.2621      2.00000
    141       0.4409      2.00000
    142       0.4798      2.00000
    143       0.5939      2.00000
    144       0.8306      2.00000
    145       5.0321      2.00000
    146       6.0170      0.00000
    147       6.1934      0.00000
    148       6.3933      0.00000
    149       6.4130      0.00000
    150       6.5459      0.00000
    151       6.7290      0.00000
```

This single point took 1 min of wall time on 16 CPU cores. Its potentials at the atoms were these, and are compared with those of the old charge's relaxed cell. Its atoms are H 1 to 24, Li 25 to 84, N 85 to 95 and O 96 to 120.

```
       1 -38.8444       2 -39.3373       3 -39.9658       4 -39.3174       5 -38.4628
       6 -39.2769       7 -38.8413       8 -39.1910       9 -39.8849      10 -38.6529
      11 -38.7537      12 -39.4396      13 -38.8038      14 -39.3973      15 -38.4895
      16 -38.7595      17 -38.6400      18 -38.2221      19 -38.1182      20 -38.9788
      21 -38.1596      22 -39.2203      23 -38.3196      24 -39.1719      25 -28.5095
      26 -27.8066      27 -27.8671      28 -28.6015      29 -27.8197      30 -27.6727
      31 -28.4887      32 -28.2305      33 -28.3798      34 -28.3392      35 -28.4309
      36 -28.0552      37 -28.0298      38 -28.5323      39 -27.9827      40 -27.9708
      41 -28.5498      42 -28.8237      43 -28.2257      44 -28.4139      45 -28.3914
      46 -27.7860      47 -27.7284      48 -28.4987      49 -27.2731      50 -27.7970
      51 -28.5355      52 -28.5145      53 -28.3405      54 -28.3246      55 -28.3675
      56 -27.4738      57 -27.8710      58 -28.5470      59 -27.7669      60 -27.7583
      61 -28.5199      62 -28.4787      63 -28.3764      64 -28.2950      65 -28.3483
      66 -28.1326      67 -27.9706      68 -28.5627      69 -27.6724      70 -28.0026
      71 -28.5467      72 -28.6806      73 -28.2236      74 -28.4052      75 -28.2997
      76 -27.4647      77 -27.6855      78 -28.3977      79 -27.5820      80 -27.6107
      81 -28.5181      82 -28.2720      83 -28.3691      84 -28.3245      85 -68.7890
      86 -70.2858      87 -68.6029      88 -68.3437      89 -68.9662      90 -68.2196
      91 -68.1421      92 -67.9324      93 -68.7798      94 -68.8701      95 -68.0307
      96 -75.6707      97 -75.9556      98 -75.9351      99 -75.2539     100 -75.5413
     101 -75.9213     102 -75.9785     103 -74.9879     104 -75.5649     105 -75.9531
     106 -76.0360     107 -75.0202     108 -75.9100     109 -75.5949     110 -75.9336
     111 -75.9450     112 -75.0359     113 -75.6045     114 -75.9401     115 -75.9068
     116 -74.9616     117 -75.5729     118 -75.9577     119 -75.9268     120 -74.8477
```

Here p = 0.000, and C = −0.165 V with a scatter of 0.261 V, so the correction is 0.000 − 0.6535 × (0.000)² + 0.6535 × (−1.000)² − (−1.000)(−0.165) − (−1)(0.000) = +0.489 eV. Charge −1 then relaxes by (−629.4053 + (0.489)) − (−632.2046 + (0.124)) = 3.16 eV. At these atoms the electron is spread widely enough to count as a band's, so the defect's own relaxation energy may be larger than this.

The level is the difference of the two formation energies, 1.62 − (−0.74) = 2.36 eV above the valence band. Charge 0 is never the lowest, so it is metastable. No band shape: the two structures differ by up to 2.9 Å, by a rebuilding or a change of site, so absorption and emission needn't belong to one cycle. A carrier spread out at the other charge's atoms, so the marked energies may be only bounds, with no band shape.

| The carrier comes from or goes to the | Zero-phonon line (eV) | Absorption (eV) | Emission (eV) | Width at 300 K (eV) |
|---|---|---|---|---|
| conduction band | 5.06 − 2.36 = 2.70 | 2.70 + 1.81 = 4.50 ± 0.33 or more | 2.70 − 3.16 = −0.47 ± 0.27 or less (so no light) |  |
| valence band | 2.36 | 2.36 + 3.16 = 5.53 ± 0.27 or more | 2.36 − 1.81 = 0.55 ± 0.33 or less |  |

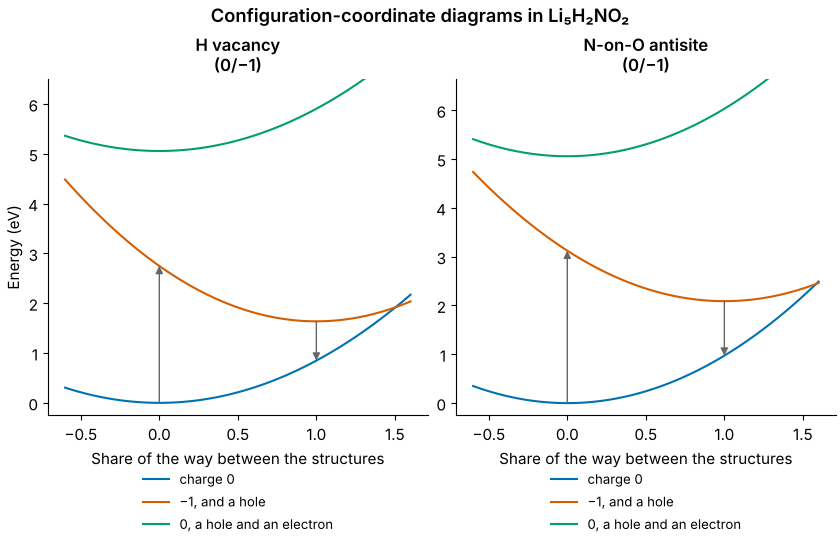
For two transitions that have a band shape, each charge state's energy along the straight line between the two relaxed structures, drawn as a parabola through its two calculated points. The arrow up is absorption of an electron from the valence band into the defect, and any arrow down is emission as a hole is caught. The green curve is the blue one raised by the gap.

### Limits

Only two points fix each parabola, so a large change of structure is described roughly. No transition's strength was calculated, nor the rate at which it would pass without light, so these are where bands would lie and not how bright they would be. An absorption above the gap would be hidden by the crystal's own. The error bars leave out the cell's size and the functional.
